# Simulated properties of SrSn3PbTe9, polymorph F3

The nominal charges in SrSn3PbTe9 are Sr +2, Sn +4, Pb +4 and Te -2. A structure search gave the polymorphs and their orderings their names. “The learned potential” is the interatomic potential of that search. These logs supplement a report on the compound, whose other calculations supply the inputs that aren't derived here.

F3-1, one ordering of polymorph F3, as partly relaxed in r²SCAN+rVV10 with no U, in fractional coordinates:
P1; a 4.437, b 13.582, c 23.220, α 101.0, β 90.4, γ 90.0
Sr 0.297 0.302 0.835
Sr 0.307 0.634 0.831
Sr 0.309 0.966 0.831
Sn 0.813 0.189 0.000
Sn 0.322 0.166 0.428
Sn 0.321 0.401 0.141
Sn 0.813 0.523 0.001
Sn 0.327 0.499 0.425
Sn 0.321 0.739 0.141
Sn 0.813 0.855 0.999
Sn 0.327 0.830 0.426
Sn 0.321 0.069 0.139
Te 0.375 0.204 0.555
Te 0.803 0.483 0.875
Te 0.824 0.330 0.420
Te 0.820 0.239 0.148
Te 0.310 0.360 0.006
Te 0.311 0.455 0.281
Te 0.813 0.283 0.287
Te 0.773 0.262 0.716
Te 0.330 0.427 0.716
Te 0.373 0.533 0.552
Te 0.808 0.814 0.874
Te 0.833 0.665 0.426
Te 0.824 0.572 0.144
Te 0.310 0.692 0.006
Te 0.310 0.779 0.282
Te 0.875 0.617 0.281
Te 0.820 0.597 0.712
Te 0.272 0.760 0.711
Te 0.373 0.875 0.553
Te 0.805 0.147 0.874
Te 0.824 0.996 0.421
Te 0.820 0.907 0.148
Te 0.312 0.026 0.006
Te 0.379 0.117 0.283
Te 0.814 0.955 0.287
Te 0.825 0.924 0.713
Te 0.327 0.098 0.717
Pb 0.933 0.381 0.597
Pb 0.924 0.710 0.582
Pb 0.931 0.049 0.598
Sr has 8 or 9 Te at 3.28–3.90 Å (uncounted ones from 3.98); Sn has 6 Te at 2.86–3.39 Å; Pb has 7 Te at 3.11–3.69 Å; Te–Te contacts of 2.93–3.19 Å.
By those neighbours, the Sr polyhedra share corners and faces with one another and form sheets; the Sn polyhedra share corners and edges with one another and form sheets; the Pb polyhedra share corners, edges and faces with one another and form sheets. All the bonds between cations and anions together form isolated groups and a three-dimensional network.

F3-48, an ordering of polymorph F3, as partly relaxed in r²SCAN+rVV10 with no U, in fractional coordinates:
P1; a 4.474, b 13.603, c 23.174, α 101.3, β 90.7, γ 90.0
Sr 0.284 0.302 0.837
Sr 0.298 0.634 0.830
Sr 0.298 0.965 0.831
Sn 0.805 0.198 0.999
Sn 0.317 0.399 0.140
Sn 0.806 0.535 0.002
Sn 0.328 0.500 0.426
Sn 0.317 0.733 0.141
Sn 0.806 0.866 0.998
Sn 0.326 0.829 0.427
Sn 0.955 0.711 0.571
Sn 0.989 0.052 0.599
Te 0.390 0.206 0.561
Te 0.792 0.484 0.876
Te 0.824 0.336 0.421
Te 0.818 0.239 0.149
Te 0.304 0.358 0.004
Te 0.316 0.455 0.281
Te 0.821 0.282 0.287
Te 0.755 0.263 0.717
Te 0.320 0.426 0.718
Te 0.382 0.538 0.554
Te 0.798 0.813 0.872
Te 0.836 0.666 0.430
Te 0.820 0.565 0.141
Te 0.305 0.690 0.006
Te 0.317 0.776 0.283
Te 0.889 0.615 0.280
Te 0.812 0.598 0.713
Te 0.246 0.759 0.707
Te 0.386 0.876 0.555
Te 0.794 0.147 0.873
Te 0.824 0.990 0.421
Te 0.817 0.896 0.149
Te 0.306 0.022 0.001
Te 0.399 0.116 0.284
Te 0.821 0.953 0.288
Te 0.815 0.923 0.712
Te 0.320 0.098 0.716
Pb 0.316 0.166 0.430
Pb 0.316 0.065 0.139
Pb 0.954 0.383 0.597
Sr has 8 or 9 Te at 3.28–3.88 Å; Sn has 5 or 6 Te at 2.86–3.60 Å (uncounted ones from 3.44); Pb has 6 or 7 Te at 2.98–3.62 Å; Te–Te contacts of 2.90–3.18 Å.
By those neighbours, the Sr polyhedra share corners and faces with one another and form sheets; the Sn polyhedra share corners and edges with one another and form sheets; the Pb polyhedra share corners and edges with one another and form chains. All the bonds between cations and anions together form isolated groups and a three-dimensional network.

A calculation below may use another cell or other axes, or relax the structure again.

## Charges and bonding of SrSn3PbTe9 in polymorph F3

Values are weighted means over 3 orderings of this polymorph, ordering F3-1 (P1) (72%), ordering F3-48 (P1) (27%) and ordering F3-301 (P1) (1%), which together stand for 100% of its weight at 300 K. Each one's share includes the orderings that it stands for, which have no DFT of their own.

Bader's analysis divides space at the surfaces across which the electron density has no gradient, so that each nucleus has a basin. The basins were found in the density of all electrons, rebuilt from the projector-augmented waves, with the weights of Yu and Trinkle in critic2. The smooth valence density was then added up in them, since a grid can't resolve the cusps at the nuclei.

### Ordering F3-1 (P1)

The cell has 42 atoms, and these vectors in Å, which fix the axes x, y and z and all fractional coordinates: a₁ = (4.4373, 0.0000, 0.0000); a₂ = (-0.0037, 13.5822, 0.0000); a₃ = (-0.1632, -4.4307, 22.7924). The density is that of r²SCAN+rVV10 in VASP at 600 eV, on an 8×3×2 mesh of k-points, and is tabulated on a grid of 64×200×360 points.

```
       N       E                     dE             d eps       ncg     rms          rms(c)
DAV:   1    -0.117193140586E+04   -0.11719E+04   -0.64796E+01 20408   0.723E+01    0.287E+01
DAV:   2    -0.129603605529E+04   -0.12410E+03   -0.17983E+02 20336   0.772E+01    0.388E+01
DAV:   3    -0.113950920581E+04    0.15653E+03   -0.15816E+02 21984   0.540E+01    0.224E+01
DAV:   4    -0.114509987752E+04   -0.55907E+01   -0.34900E+01 21880   0.183E+01    0.181E+01
DAV:   5    -0.114560087865E+04   -0.50100E+00   -0.58441E+00 22648   0.115E+01    0.135E+01
DAV:   6    -0.114564548485E+04   -0.44606E-01   -0.61864E+00 21968   0.139E+01    0.693E+00
DAV:   7    -0.114532348086E+04    0.32200E+00   -0.16003E+00 20984   0.761E+00    0.234E+00
DAV:   8    -0.114530862300E+04    0.14858E-01   -0.66318E-01 21832   0.366E+00    0.149E+00
DAV:   9    -0.114532509459E+04   -0.16472E-01   -0.17602E-01 22320   0.193E+00    0.135E+00
DAV:  10    -0.114532513762E+04   -0.43034E-04   -0.16252E-02 22512   0.861E-01    0.126E+00
DAV:  11    -0.114532456009E+04    0.57753E-03   -0.36265E-03 21880   0.434E-01    0.101E+00
DAV:  12    -0.114531931386E+04    0.52462E-02   -0.21120E-02 19760   0.534E-01    0.937E-01
DAV:  13    -0.114531992752E+04   -0.61366E-03   -0.93026E-03 21176   0.391E-01    0.895E-01
DAV:  14    -0.114531958980E+04    0.33772E-03   -0.57062E-04 17512   0.156E-01    0.861E-01
DAV:  15    -0.114531934756E+04    0.24224E-03   -0.19281E-04 16712   0.735E-02    0.779E-01
DAV:  16    -0.114531857072E+04    0.77684E-03   -0.12972E-03 20480   0.173E-01    0.408E-01
DAV:  17    -0.114531855051E+04    0.20211E-04   -0.16819E-03 20464   0.143E-01    0.238E-01
DAV:  18    -0.114531849331E+04    0.57197E-04   -0.39153E-04 16448   0.103E-01    0.226E-01
DAV:  19    -0.114531848976E+04    0.35562E-05   -0.15084E-05  8880   0.369E-02
   1 F= -.11453185E+04 E0= -.11452884E+04  d E =-.602644E-01
```

This is critic2's table, with the atoms in order of atomic number. Volumes are in bohr³, each of 0.14818 Å³. The last column has the valence electrons in each basin, and the columns cp, ncp and mult, which label the sites, aren't used. Nor are Pop and Lap, the sums of the whole density and its Laplacian, which the cusps spoil.

```
* Integrated atomic properties
# Integrable properties 1 to 4
# Id   cp   ncp   Name  Z   mult     Volume            Pop             Lap          electrons
  1    1    1      Sr   38  --   1.34265206E+02  3.51044049E+01 -1.51031342E+00  8.54690617E+00
  2    2    2      Sr   38  --   1.34835726E+02  3.63745156E+01 -7.39228533E-01  8.54554485E+00
  3    3    3      Sr   38  --   1.34729470E+02  3.56614213E+01  4.18997575E+00  8.54535995E+00
  4    4    4      Sn   50  --   1.73840992E+02  5.06573993E+01 -2.39605468E+00  1.33015153E+01
  5    5    5      Sn   50  --   1.74528763E+02  4.78559356E+01 -6.77167868E-02  1.33175017E+01
  6    6    6      Sn   50  --   1.75393462E+02  4.74108408E+01  3.19181167E-01  1.33175159E+01
  7    7    7      Sn   50  --   1.71361056E+02  4.77677167E+01 -1.09931686E-02  1.32974304E+01
  8    8    8      Sn   50  --   1.73100544E+02  5.26163696E+01  1.94247223E-01  1.33154522E+01
  9    9    9      Sn   50  --   1.75368348E+02  4.74028349E+01  2.65544195E-01  1.33182045E+01
  10   10   10     Sn   50  --   1.74214622E+02  5.90861456E+01  2.45362576E+00  1.33002112E+01
  11   11   11     Sn   50  --   1.73556420E+02  5.10116534E+01  1.66634552E+00  1.33160539E+01
  12   12   12     Sn   50  --   1.76381378E+02  4.76480672E+01 -2.46973809E+00  1.33192697E+01
  13   13   13     Te   52  --   2.71769439E+02  5.45519192E+01 -2.80679085E+00  6.68628870E+00
  14   14   14     Te   52  --   3.00193242E+02  5.11509679E+01 -5.84877071E-01  7.08953137E+00
  15   15   15     Te   52  --   2.57528897E+02  5.12394400E+01  1.03370197E+00  6.49869941E+00
  16   16   16     Te   52  --   2.50407647E+02  5.06252712E+01  8.39748579E-01  6.54028709E+00
  17   17   17     Te   52  --   2.68856974E+02  5.97766978E+01  3.78111004E+00  6.68472209E+00
  18   18   18     Te   52  --   2.32826083E+02  5.32536447E+01  9.33004092E-01  6.22840909E+00
  19   19   19     Te   52  --   2.10317733E+02  5.03987985E+01  2.48684324E-01  5.89045907E+00
  20   20   20     Te   52  --   2.27974563E+02  4.99429662E+01  6.70024574E-01  6.32457170E+00
  21   21   21     Te   52  --   2.30273056E+02  5.11299755E+01  2.45098826E+00  6.38044529E+00
  22   22   22     Te   52  --   2.67126371E+02  5.12558422E+01 -1.58203136E+00  6.67405157E+00
  23   23   23     Te   52  --   3.02150959E+02  5.14013563E+01 -2.74607702E+00  7.11258380E+00
  24   24   24     Te   52  --   2.57502872E+02  5.10208899E+01  2.15140393E-01  6.57288707E+00
  25   25   25     Te   52  --   2.46663716E+02  5.08620555E+01 -5.68912794E-01  6.48857300E+00
  26   26   26     Te   52  --   2.68686289E+02  5.09981700E+01 -5.72889005E+00  6.67403719E+00
  27   27   27     Te   52  --   2.32799191E+02  5.09484648E+01  1.75503504E-01  6.22611871E+00
  28   28   28     Te   52  --   2.06591141E+02  5.04431795E+01 -2.41307153E-01  5.84505978E+00
  29   29   29     Te   52  --   2.36562256E+02  4.99662176E+01  2.96894945E-01  6.39671903E+00
  30   30   30     Te   52  --   2.30039387E+02  5.07494574E+01  1.08500382E+00  6.30173847E+00
  31   31   31     Te   52  --   2.67083443E+02  7.00954429E+01 -2.70598271E+00  6.67468285E+00
  32   32   32     Te   52  --   2.99854129E+02  5.08994196E+01 -1.11141197E+00  7.10576438E+00
  33   33   33     Te   52  --   2.57886118E+02  5.07201256E+01  1.74550568E-02  6.49625672E+00
  34   34   34     Te   52  --   2.50906384E+02  5.02875040E+01 -5.74128221E-01  6.54410753E+00
  35   35   35     Te   52  --   2.68775106E+02  7.63381205E+01  8.09295701E+00  6.67852249E+00
  36   36   36     Te   52  --   2.25817609E+02  5.04364020E+01  7.84064179E-01  6.14365720E+00
  37   37   37     Te   52  --   2.10191588E+02  5.15085452E+01  1.79873169E-01  5.88944711E+00
  38   38   38     Te   52  --   2.35353229E+02  5.16131709E+01  1.88123101E+00  6.39438702E+00
  39   39   39     Te   52  --   2.29995933E+02  5.11455932E+01 -6.51305287E+00  6.38233576E+00
  40   40   40     Pb   82  --   1.84672636E+02  7.87891294E+01  4.08708658E-02  1.52130038E+01
  41   41   41     Pb   82  --   1.85023616E+02  8.10460537E+01  3.22864583E-01  1.52087716E+01
  42   42   42     Pb   82  --   1.84526555E+02  7.72516726E+01  2.19466766E-01  1.52129180E+01
------------------------------------------------------------------------------------------------
  Sum                            9.26993215E+03  2.22844380E+03 -1.35614492E-10  3.66000003E+02
```

critic2 took 18.4 s, reading the grids included, with 16 threads (AMD EPYC).

The basins hold 366.000 of the cell's 366 valence electrons, and fill 1373.66 of its 1373.66 Å³. An atom's charge is the valence count that the calculation gives it, less the electrons N in its basin. Its radius is that of a sphere of the basin's volume.

| Site | Atoms | Fractional position | Valence | N | Charge (e) | Volume (Å³) | Radius (Å) |
| --- | --- | --- | --- | --- | --- | --- | --- |
| Sr1 | 1 | 0.297 0.302 0.835 | 10 | 8.547 | +1.453 | 19.90 | 1.68 |
| Sr2 | 1 | 0.307 0.634 0.831 | 10 | 8.546 | +1.454 | 19.98 | 1.68 |
| Sr3 | 1 | 0.309 0.966 0.831 | 10 | 8.545 | +1.455 | 19.96 | 1.68 |
| Sn1 | 1 | 0.813 0.189 0.000 | 14 | 13.302 | +0.698 | 25.76 | 1.83 |
| Sn2 | 1 | 0.322 0.166 0.428 | 14 | 13.318 | +0.682 | 25.86 | 1.83 |
| Sn3 | 1 | 0.321 0.401 0.141 | 14 | 13.318 | +0.682 | 25.99 | 1.84 |
| Sn4 | 1 | 0.813 0.523 0.001 | 14 | 13.297 | +0.703 | 25.39 | 1.82 |
| Sn5 | 1 | 0.327 0.499 0.425 | 14 | 13.316 | +0.684 | 25.65 | 1.83 |
| Sn6 | 1 | 0.321 0.739 0.141 | 14 | 13.318 | +0.682 | 25.99 | 1.84 |
| Sn7 | 1 | 0.813 0.855 0.999 | 14 | 13.300 | +0.700 | 25.82 | 1.83 |
| Sn8 | 1 | 0.327 0.830 0.426 | 14 | 13.316 | +0.684 | 25.72 | 1.83 |
| Sn9 | 1 | 0.321 0.069 0.139 | 14 | 13.319 | +0.681 | 26.14 | 1.84 |
| Te1 | 1 | 0.375 0.204 0.555 | 6 | 6.686 | -0.686 | 40.27 | 2.13 |
| Te2 | 1 | 0.803 0.483 0.875 | 6 | 7.090 | -1.090 | 44.48 | 2.20 |
| Te3 | 1 | 0.824 0.330 0.420 | 6 | 6.499 | -0.499 | 38.16 | 2.09 |
| Te4 | 1 | 0.820 0.239 0.148 | 6 | 6.540 | -0.540 | 37.11 | 2.07 |
| Te5 | 1 | 0.310 0.360 0.006 | 6 | 6.685 | -0.685 | 39.84 | 2.12 |
| Te6 | 1 | 0.311 0.455 0.281 | 6 | 6.228 | -0.228 | 34.50 | 2.02 |
| Te7 | 1 | 0.814 0.283 0.287 | 6 | 5.891 | +0.109 | 31.17 | 1.95 |
| Te8 | 1 | 0.773 0.262 0.716 | 6 | 6.325 | -0.325 | 33.78 | 2.01 |
| Te9 | 1 | 0.330 0.427 0.716 | 6 | 6.380 | -0.380 | 34.12 | 2.01 |
| Te10 | 1 | 0.373 0.533 0.552 | 6 | 6.674 | -0.674 | 39.58 | 2.11 |
| Te11 | 1 | 0.808 0.814 0.874 | 6 | 7.113 | -1.113 | 44.77 | 2.20 |
| Te12 | 1 | 0.833 0.665 0.426 | 6 | 6.573 | -0.573 | 38.16 | 2.09 |
| Te13 | 1 | 0.824 0.572 0.144 | 6 | 6.489 | -0.489 | 36.55 | 2.06 |
| Te14 | 1 | 0.310 0.692 0.006 | 6 | 6.674 | -0.674 | 39.82 | 2.12 |
| Te15 | 1 | 0.310 0.779 0.282 | 6 | 6.226 | -0.226 | 34.50 | 2.02 |
| Te16 | 1 | 0.875 0.617 0.281 | 6 | 5.845 | +0.155 | 30.61 | 1.94 |
| Te17 | 1 | 0.820 0.597 0.712 | 6 | 6.397 | -0.397 | 35.05 | 2.03 |
| Te18 | 1 | 0.272 0.760 0.711 | 6 | 6.302 | -0.302 | 34.09 | 2.01 |
| Te19 | 1 | 0.373 0.875 0.553 | 6 | 6.675 | -0.675 | 39.58 | 2.11 |
| Te20 | 1 | 0.805 0.147 0.874 | 6 | 7.106 | -1.106 | 44.43 | 2.20 |
| Te21 | 1 | 0.824 0.996 0.421 | 6 | 6.496 | -0.496 | 38.21 | 2.09 |
| Te22 | 1 | 0.820 0.907 0.148 | 6 | 6.544 | -0.544 | 37.18 | 2.07 |
| Te23 | 1 | 0.312 0.026 0.006 | 6 | 6.678 | -0.678 | 39.83 | 2.12 |
| Te24 | 1 | 0.379 0.117 0.283 | 6 | 6.144 | -0.144 | 33.46 | 2.00 |
| Te25 | 1 | 0.814 0.955 0.287 | 6 | 5.889 | +0.111 | 31.15 | 1.95 |
| Te26 | 1 | 0.825 0.924 0.713 | 6 | 6.394 | -0.394 | 34.88 | 2.03 |
| Te27 | 1 | 0.327 0.098 0.717 | 6 | 6.382 | -0.382 | 34.08 | 2.01 |
| Pb1 | 1 | 0.933 0.381 0.597 | 16 | 15.213 | +0.787 | 27.37 | 1.87 |
| Pb2 | 1 | 0.924 0.710 0.582 | 16 | 15.209 | +0.791 | 27.42 | 1.87 |
| Pb3 | 1 | 0.931 0.049 0.598 | 16 | 15.213 | +0.787 | 27.34 | 1.87 |

For an error bar the charges were found again in r²SCAN with lighter settings: 500 eV, a 5×2×1 mesh, a grid of 54×160×288 points and no rVV10.

```
* Integrated atomic properties
# Integrable properties 1 to 4
# Id   cp   ncp   Name  Z   mult     Volume            Pop             Lap          electrons
  1    1    1      Sr   38  --   1.34381717E+02  3.51256966E+01 -6.96445917E-01  8.54388842E+00
  2    2    2      Sr   38  --   1.34970238E+02  3.47874306E+01  3.36584376E-01  8.54260953E+00
  3    3    3      Sr   38  --   1.34862411E+02  3.47890911E+01  1.18937634E+00  8.54247740E+00
  4    4    4      Sn   50  --   1.73744911E+02  6.00392945E+01 -2.33174114E+00  1.32950911E+01
  5    5    5      Sn   50  --   1.74472943E+02  4.61853953E+01  3.17465436E-01  1.33130317E+01
  6    6    6      Sn   50  --   1.75110556E+02  4.69976669E+01 -4.92577960E-01  1.33040873E+01
  7    7    7      Sn   50  --   1.71250954E+02  4.78513303E+01 -9.49233555E-01  1.32911716E+01
  8    8    8      Sn   50  --   1.72998790E+02  4.69376122E+01 -1.28576505E+00  1.33106138E+01
  9    9    9      Sn   50  --   1.75075477E+02  4.68575789E+01  8.07317363E-02  1.33046039E+01
  10   10   10     Sn   50  --   1.74128365E+02  5.20290433E+01  3.02226199E-02  1.32939103E+01
  11   11   11     Sn   50  --   1.73454758E+02  4.72260931E+01 -9.98175704E-01  1.33111266E+01
  12   12   12     Sn   50  --   1.76112605E+02  4.89961235E+01  1.78091899E+00  1.33057579E+01
  13   13   13     Te   52  --   2.71763894E+02  5.09180113E+01  1.03764907E+00  6.68654214E+00
  14   14   14     Te   52  --   2.99770681E+02  5.12456865E+01  8.62937435E-01  7.07981488E+00
  15   15   15     Te   52  --   2.57360881E+02  5.08988551E+01  1.22210007E+00  6.49600055E+00
  16   16   16     Te   52  --   2.50436005E+02  4.98248666E+01  9.59081010E-01  6.54289695E+00
  17   17   17     Te   52  --   2.68689000E+02  4.96871425E+01 -9.64560703E-01  6.68388330E+00
  18   18   18     Te   52  --   2.32750987E+02  5.19229862E+01  1.03040526E+00  6.23094865E+00
  19   19   19     Te   52  --   2.10244875E+02  5.05139669E+01 -8.63219383E-01  5.89140078E+00
  20   20   20     Te   52  --   2.28483430E+02  5.36834159E+01  1.57138878E+00  6.34286544E+00
  21   21   21     Te   52  --   2.30890439E+02  5.13793267E+01  4.80301972E-01  6.40246591E+00
  22   22   22     Te   52  --   2.67166827E+02  5.34866200E+01  1.17866820E-01  6.67480990E+00
  23   23   23     Te   52  --   3.01718245E+02  4.98534879E+01 -9.57405495E-01  7.10327953E+00
  24   24   24     Te   52  --   2.57440416E+02  5.07565848E+01  1.69226201E+00  6.57214339E+00
  25   25   25     Te   52  --   2.46787802E+02  4.82291157E+01 -6.29905522E-01  6.49343354E+00
  26   26   26     Te   52  --   2.68501347E+02  5.20559867E+01 -3.36140015E-01  6.67292278E+00
  27   27   27     Te   52  --   2.32733139E+02  5.06784066E+01  5.30333156E-01  6.22874715E+00
  28   28   28     Te   52  --   2.06745066E+02  5.13691129E+01 -3.32219899E-01  5.84936126E+00
  29   29   29     Te   52  --   2.37165270E+02  4.96660045E+01 -2.76651081E-02  6.41705948E+00
  30   30   30     Te   52  --   2.30625098E+02  4.97057877E+01  3.69280456E-01  6.32225793E+00
  31   31   31     Te   52  --   2.67109736E+02  5.39798410E+01  6.71719001E-01  6.67471457E+00
  32   32   32     Te   52  --   2.99453390E+02  4.96996304E+01  1.48299570E-01  7.09675641E+00
  33   33   33     Te   52  --   2.57737125E+02  4.93728934E+01  1.22735403E+00  6.49397681E+00
  34   34   34     Te   52  --   2.50937245E+02  5.12071568E+01  8.16922669E-01  6.54665081E+00
  35   35   35     Te   52  --   2.68550287E+02  5.25926165E+01 -6.40016878E-01  6.67649881E+00
  36   36   36     Te   52  --   2.26086790E+02  4.89313885E+01 -4.53502283E-01  6.15200442E+00
  37   37   37     Te   52  --   2.10125268E+02  5.20258968E+01 -7.01797005E-01  5.89063635E+00
  38   38   38     Te   52  --   2.35898927E+02  4.99643829E+01 -9.41891356E-01  6.41331997E+00
  39   39   39     Te   52  --   2.30671657E+02  4.89598853E+01 -9.69799297E-01  6.40576795E+00
  40   40   40     Pb   82  --   1.84528619E+02  8.03813354E+01 -7.44307278E-01  1.52028302E+01
  41   41   41     Pb   82  --   1.84617700E+02  7.49041259E+01 -1.03523126E+00  1.51949543E+01
  42   42   42     Pb   82  --   1.84378283E+02  8.26486425E+01 -1.21600003E-01  1.52026882E+01
------------------------------------------------------------------------------------------------
  Sum                            9.26993215E+03  2.15836552E+03 -3.88292731E-11  3.66000002E+02
```

critic2 took 6.7 s, reading the grids included, with 16 threads (Intel(R) Xeon(R) Processor).

The error bar is the size of the change in each element's mean. It covers the settings, but neither the functional nor the choice of how to divide space.

| Element | First run (e) | Lighter settings (e) | ± |
| --- | --- | --- | --- |
| Sr | +1.454 | +1.457 | 0.003 |
| Sn | +0.689 | +0.697 | 0.008 |
| Te | -0.479 | -0.483 | 0.004 |
| Pb | +0.788 | +0.800 | 0.011 |

Hirshfeld's rule divides space otherwise. It shares the density at each point among the atoms in proportion to their free, neutral densities, and usually gives smaller charges. Here it was applied to the smooth valence density of the first run.

```
* Integrated atomic properties
# Integrable properties 1 to 4
# Id   cp   ncp   Name  Z   mult     Volume            Pop             Lap          electrons
  1    1    1      Sr   38  --   2.40725369E+02  3.64411321E+01  1.87425080E+00  9.80745699E+00
  2    2    2      Sr   38  --   2.42540863E+02  3.77092954E+01  1.86834209E+00  9.80478193E+00
  3    3    3      Sr   38  --   2.42046316E+02  3.69956391E+01  1.87029039E+00  9.80389409E+00
  4    4    4      Sn   50  --   2.13401623E+02  5.12009534E+01  5.42953402E-01  1.38051207E+01
  5    5    5      Sn   50  --   2.16987114E+02  4.84273435E+01  6.32301742E-01  1.38471952E+01
  6    6    6      Sn   50  --   2.15135757E+02  4.79695773E+01  6.31361106E-01  1.38372609E+01
  7    7    7      Sn   50  --   2.10820000E+02  4.83145106E+01  5.42735812E-01  1.38029165E+01
  8    8    8      Sn   50  --   2.14612144E+02  5.31897184E+01  6.26064751E-01  1.38463818E+01
  9    9    9      Sn   50  --   2.15123814E+02  4.79618385E+01  6.30005735E-01  1.38381765E+01
  10   10   10     Sn   50  --   2.14090388E+02  5.96300401E+01  5.40817060E-01  1.38043725E+01
  11   11   11     Sn   50  --   2.15106585E+02  5.15839294E+01  6.31275004E-01  1.38461028E+01
  12   12   12     Sn   50  --   2.16157002E+02  4.82032243E+01  6.29188978E-01  1.38358383E+01
  13   13   13     Te   52  --   2.32646781E+02  5.40576259E+01 -4.45142403E-01  6.22306502E+00
  14   14   14     Te   52  --   2.27943908E+02  5.02574404E+01 -1.08493927E+00  6.24930197E+00
  15   15   15     Te   52  --   2.27078347E+02  5.08358584E+01 -4.51225009E-01  6.12076131E+00
  16   16   16     Te   52  --   2.19459628E+02  5.01958440E+01 -4.82043755E-01  6.13976630E+00
  17   17   17     Te   52  --   2.23587049E+02  5.92052838E+01 -6.66991062E-01  6.14897577E+00
  18   18   18     Te   52  --   2.19063793E+02  5.30873609E+01 -2.10635944E-01  6.07283928E+00
  19   19   19     Te   52  --   2.13119824E+02  5.04418558E+01 -7.87412411E-03  5.93533384E+00
  20   20   20     Te   52  --   2.06160437E+02  4.96255337E+01 -4.50658381E-01  6.02764174E+00
  21   21   21     Te   52  --   2.06215546E+02  5.07751774E+01 -4.76444029E-01  6.04806813E+00
  22   22   22     Te   52  --   2.29688696E+02  5.07648335E+01 -4.32709401E-01  6.21489867E+00
  23   23   23     Te   52  --   2.28380563E+02  5.04927927E+01 -1.09511385E+00  6.25772932E+00
  24   24   24     Te   52  --   2.24274507E+02  5.05749104E+01 -4.87900320E-01  6.15523676E+00
  25   25   25     Te   52  --   2.18244245E+02  5.04655568E+01 -4.57522587E-01  6.12054260E+00
  26   26   26     Te   52  --   2.23995521E+02  5.04354628E+01 -6.47053302E-01  6.14682566E+00
  27   27   27     Te   52  --   2.19189181E+02  5.07846875E+01 -2.09153294E-01  6.07285344E+00
  28   28   28     Te   52  --   2.12025348E+02  5.04913612E+01  2.25145255E-02  5.89549494E+00
  29   29   29     Te   52  --   2.11044941E+02  4.96153588E+01 -4.89355522E-01  6.06611102E+00
  30   30   30     Te   52  --   2.08891017E+02  5.04454917E+01 -4.24750035E-01  6.01731938E+00
  31   31   31     Te   52  --   2.29709308E+02  6.96046637E+01 -4.44089400E-01  6.21570762E+00
  32   32   32     Te   52  --   2.27259331E+02  4.99962339E+01 -1.09082701E+00  6.25636557E+00
  33   33   33     Te   52  --   2.27385212E+02  5.03177629E+01 -4.50693772E-01  6.11941760E+00
  34   34   34     Te   52  --   2.19720772E+02  4.98556563E+01 -4.83726886E-01  6.14117441E+00
  35   35   35     Te   52  --   2.23771481E+02  7.57696829E+01 -6.64964162E-01  6.14601260E+00
  36   36   36     Te   52  --   2.16605483E+02  5.03151561E+01 -1.59007685E-01  6.03184347E+00
  37   37   37     Te   52  --   2.13091299E+02  5.15521517E+01 -7.01603116E-03  5.93485759E+00
  38   38   38     Te   52  --   2.10148363E+02  5.12608288E+01 -4.85522618E-01  6.06270586E+00
  39   39   39     Te   52  --   2.06002420E+02  5.07906252E+01 -4.77484396E-01  6.05000341E+00
  40   40   40     Pb   82  --   2.29402984E+02  7.93598582E+01  5.77428396E-01  1.57503128E+01
  41   41   41     Pb   82  --   2.29835049E+02  8.16186412E+01  5.83486873E-01  1.57487547E+01
  42   42   42     Pb   82  --   2.29244143E+02  7.78229002E+01  5.79827595E-01  1.57505839E+01
------------------------------------------------------------------------------------------------
  Sum                            9.26993215E+03  2.22844380E+03 -3.44473783E-10  3.66000003E+02
```

critic2 took 30.4 s, reading the grids included, with 16 threads (AMD EPYC).

| Element | Valence | Mean N | Hirshfeld charge (e) | Bader charge (e) |
| --- | --- | --- | --- | --- |
| Sr | 10 | 9.805 | +0.195 | +1.454 |
| Sn | 14 | 13.829 | +0.171 | +0.689 |
| Te | 6 | 6.106 | -0.106 | -0.479 |
| Pb | 16 | 15.750 | +0.250 | +0.788 |

The nominal charges are oxidation states that were assumed with the composition, and not calculated, so they need not be this structure's. Against them the mean Bader charges are Sr +1.45 for +2 (73%), Sn +0.69 for +4 (17%), Te -0.48 for -2 (24%) and Pb +0.79 for +4 (20%).

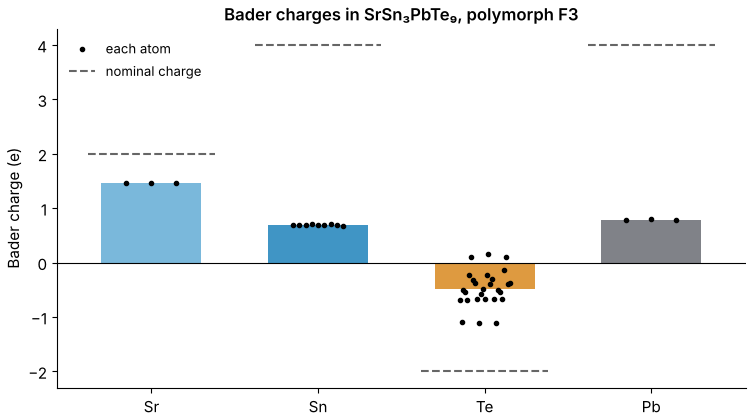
Ordering F3-1 (P1). The Bader charge of each atom (dots) and each element's mean (bars), with the assumed nominal charges (dashed).

Neighbours are pairs with no third atom in the sphere that they span, and within 1.2 times either atom's nearest distance, with each distance scaled by the two covalent radii. A contact with under a fifth of the density of the densest one between the same elements is left out, as is one whose line dips twice. Along each pair's straight line the density of all electrons was interpolated, and its least value found. That lies close to the bond critical point of an unbent bond. It is low where closed shells touch, and higher where electrons are shared. Its place divides the distance into two radii.

| Pair | Distance (Å) | In the cell | Least density (e/Å³) | First radius (Å) | Second radius (Å) |
| --- | --- | --- | --- | --- | --- |
| Te15–Te16 | 2.928 | 1 | 0.359 | 1.43 | 1.49 |
| Te16–Te6 | 2.936 | 1 | 0.355 | 1.50 | 1.44 |
| Te24–Te25 | 2.946 | 1 | 0.352 | 1.47 | 1.47 |
| Te24–Te7 | 2.947 | 1 | 0.351 | 1.47 | 1.47 |
| Te8–Te9 | 2.976 | 1 | 0.325 | 1.49 | 1.49 |
| Te18–Te26 | 2.978 | 1 | 0.323 | 1.49 | 1.49 |
| Te27–Te8 | 2.985 | 1 | 0.320 | 1.49 | 1.49 |
| Te17–Te18 | 2.996 | 1 | 0.313 | 1.47 | 1.53 |
| Te21–Te25 | 3.044 | 1 | 0.299 | 1.55 | 1.49 |
| Te3–Te7 | 3.050 | 1 | 0.297 | 1.56 | 1.49 |
| Te13–Te16 | 3.129 | 1 | 0.265 | 1.56 | 1.56 |
| Te4–Te7 | 3.160 | 1 | 0.247 | 1.61 | 1.55 |
| Te22–Te25 | 3.168 | 1 | 0.244 | 1.62 | 1.55 |
| Te17–Te9 | 3.190 | 1 | 0.225 | 1.56 | 1.63 |
| Te26–Te27 | 3.218 | 1 | 0.215 | 1.58 | 1.64 |
| Te26–Te27 | 3.231 | 1 | 0.213 | 1.65 | 1.58 |
| Te6–Te7 | 3.234 | 1 | 0.217 | 1.65 | 1.58 |
| Te15–Te25 | 3.234 | 1 | 0.217 | 1.65 | 1.58 |
| Te17–Te9 | 3.248 | 1 | 0.207 | 1.66 | 1.59 |
| Te6–Te7 | 3.250 | 1 | 0.209 | 1.56 | 1.69 |
| Te15–Te25 | 3.251 | 1 | 0.209 | 1.56 | 1.69 |
| Te17–Te18 | 3.298 | 1 | 0.190 | 1.68 | 1.62 |
| Te18–Te26 | 3.306 | 1 | 0.187 | 1.62 | 1.69 |
| Te12–Te16 | 3.308 | 1 | 0.198 | 1.69 | 1.62 |
| Te27–Te8 | 3.324 | 1 | 0.182 | 1.70 | 1.63 |
| Te8–Te9 | 3.331 | 1 | 0.180 | 1.63 | 1.70 |
| Te15–Te16 | 3.336 | 1 | 0.182 | 1.70 | 1.63 |
| Te16–Te6 | 3.339 | 1 | 0.181 | 1.64 | 1.70 |
| Te24–Te25 | 3.352 | 1 | 0.177 | 1.64 | 1.71 |
| Te24–Te7 | 3.356 | 1 | 0.176 | 1.64 | 1.71 |
| Sn1–Te20 | 2.863 | 1 | 0.353 | 1.35 | 1.52 |
| Sn4–Te2 | 2.867 | 1 | 0.351 | 1.35 | 1.52 |
| Sn7–Te11 | 2.868 | 1 | 0.350 | 1.35 | 1.52 |
| Sn2–Te1 | 2.897 | 1 | 0.335 | 1.36 | 1.54 |
| Sn5–Te10 | 2.901 | 1 | 0.333 | 1.33 | 1.57 |
| Sn8–Te19 | 2.903 | 1 | 0.332 | 1.34 | 1.57 |
| Sn9–Te23 | 3.039 | 1 | 0.272 | 1.40 | 1.64 |
| Sn6–Te14 | 3.063 | 1 | 0.263 | 1.44 | 1.62 |
| Sn3–Te5 | 3.079 | 1 | 0.256 | 1.45 | 1.63 |
| Sn8–Te12 | 3.141 | 1 | 0.228 | 1.48 | 1.66 |
| Sn5–Te12 | 3.142 | 1 | 0.227 | 1.48 | 1.67 |
| Sn4–Te5 | 3.144 | 1 | 0.224 | 1.48 | 1.67 |
| Sn3–Te4 | 3.148 | 1 | 0.227 | 1.48 | 1.67 |
| Sn1–Te23 | 3.152 | 1 | 0.221 | 1.48 | 1.67 |
| Sn7–Te14 | 3.152 | 1 | 0.221 | 1.48 | 1.67 |
| Sn3–Te4 | 3.153 | 1 | 0.224 | 1.48 | 1.67 |
| Sn1–Te23 | 3.159 | 1 | 0.218 | 1.48 | 1.67 |
| Sn6–Te22 | 3.159 | 1 | 0.222 | 1.48 | 1.67 |
| Sn9–Te22 | 3.159 | 1 | 0.222 | 1.48 | 1.67 |
| Sn4–Te5 | 3.164 | 1 | 0.217 | 1.49 | 1.68 |
| Sn6–Te22 | 3.166 | 1 | 0.219 | 1.49 | 1.68 |
| Sn2–Te21 | 3.167 | 1 | 0.219 | 1.49 | 1.68 |
| Sn7–Te14 | 3.167 | 1 | 0.215 | 1.49 | 1.68 |
| Sn9–Te22 | 3.168 | 1 | 0.219 | 1.49 | 1.68 |
| Sn2–Te3 | 3.169 | 1 | 0.218 | 1.49 | 1.68 |
| Sn5–Te3 | 3.169 | 1 | 0.217 | 1.49 | 1.68 |
| Sn4–Te14 | 3.171 | 1 | 0.214 | 1.49 | 1.68 |
| Sn8–Te21 | 3.173 | 1 | 0.216 | 1.49 | 1.68 |
| Sn5–Te12 | 3.176 | 1 | 0.215 | 1.49 | 1.68 |
| Sn6–Te13 | 3.176 | 1 | 0.217 | 1.49 | 1.68 |
| Sn9–Te4 | 3.176 | 1 | 0.216 | 1.49 | 1.68 |
| Sn8–Te12 | 3.178 | 1 | 0.214 | 1.49 | 1.68 |
| Sn5–Te3 | 3.184 | 1 | 0.213 | 1.50 | 1.69 |
| Sn1–Te5 | 3.186 | 1 | 0.209 | 1.50 | 1.69 |
| Sn2–Te21 | 3.186 | 1 | 0.212 | 1.50 | 1.69 |
| Sn9–Te4 | 3.187 | 1 | 0.212 | 1.50 | 1.69 |
| Sn2–Te3 | 3.188 | 1 | 0.211 | 1.50 | 1.69 |
| Sn3–Te13 | 3.188 | 1 | 0.213 | 1.50 | 1.69 |
| Sn7–Te23 | 3.188 | 1 | 0.208 | 1.50 | 1.69 |
| Sn8–Te21 | 3.189 | 1 | 0.211 | 1.50 | 1.69 |
| Sn4–Te14 | 3.191 | 1 | 0.207 | 1.50 | 1.69 |
| Sn7–Te23 | 3.193 | 1 | 0.206 | 1.50 | 1.69 |
| Sn6–Te13 | 3.195 | 1 | 0.211 | 1.50 | 1.69 |
| Sn3–Te6 | 3.200 | 1 | 0.209 | 1.50 | 1.70 |
| Sn1–Te5 | 3.206 | 1 | 0.202 | 1.51 | 1.70 |
| Sn3–Te13 | 3.206 | 1 | 0.207 | 1.51 | 1.70 |
| Sn6–Te15 | 3.216 | 1 | 0.204 | 1.51 | 1.70 |
| Sn4–Te13 | 3.272 | 1 | 0.186 | 1.57 | 1.70 |
| Sn5–Te6 | 3.282 | 1 | 0.183 | 1.54 | 1.74 |
| Sn8–Te15 | 3.282 | 1 | 0.183 | 1.54 | 1.74 |
| Sn9–Te24 | 3.287 | 1 | 0.183 | 1.54 | 1.74 |
| Sn2–Te24 | 3.315 | 1 | 0.175 | 1.56 | 1.76 |
| Sn1–Te4 | 3.373 | 1 | 0.158 | 1.62 | 1.75 |
| Sn7–Te22 | 3.391 | 1 | 0.153 | 1.63 | 1.76 |
| Te10–Pb2 | 3.106 | 1 | 0.251 | 1.62 | 1.49 |
| Te19–Pb3 | 3.107 | 1 | 0.249 | 1.62 | 1.49 |
| Te1–Pb1 | 3.118 | 1 | 0.245 | 1.62 | 1.50 |
| Te10–Pb1 | 3.157 | 1 | 0.228 | 1.64 | 1.52 |
| Te19–Pb2 | 3.157 | 1 | 0.230 | 1.64 | 1.52 |
| Te1–Pb3 | 3.186 | 1 | 0.218 | 1.66 | 1.53 |
| Te27–Pb3 | 3.220 | 1 | 0.201 | 1.71 | 1.51 |
| Te9–Pb1 | 3.231 | 1 | 0.198 | 1.71 | 1.52 |
| Te18–Pb2 | 3.314 | 1 | 0.168 | 1.76 | 1.56 |
| Te10–Pb2 | 3.406 | 1 | 0.146 | 1.77 | 1.63 |
| Te19–Pb3 | 3.445 | 1 | 0.136 | 1.79 | 1.65 |
| Te1–Pb1 | 3.453 | 1 | 0.135 | 1.80 | 1.66 |
| Te19–Pb2 | 3.455 | 1 | 0.133 | 1.80 | 1.66 |
| Te26–Pb3 | 3.464 | 1 | 0.130 | 1.84 | 1.63 |
| Te10–Pb1 | 3.501 | 1 | 0.123 | 1.82 | 1.68 |
| Te1–Pb3 | 3.507 | 1 | 0.122 | 1.82 | 1.68 |
| Te8–Pb1 | 3.532 | 1 | 0.112 | 1.84 | 1.70 |
| Te12–Pb2 | 3.568 | 1 | 0.111 | 1.89 | 1.68 |
| Te17–Pb1 | 3.611 | 1 | 0.101 | 1.88 | 1.73 |
| Te8–Pb3 | 3.654 | 1 | 0.091 | 1.90 | 1.75 |
| Te17–Pb2 | 3.686 | 1 | 0.088 | 1.95 | 1.73 |
| Sr1–Te20 | 3.283 | 1 | 0.141 | 1.48 | 1.81 |
| Sr2–Te2 | 3.300 | 1 | 0.137 | 1.48 | 1.81 |
| Sr1–Te2 | 3.301 | 1 | 0.137 | 1.49 | 1.82 |
| Sr3–Te11 | 3.302 | 1 | 0.136 | 1.49 | 1.82 |
| Sr3–Te20 | 3.302 | 1 | 0.136 | 1.49 | 1.82 |
| Sr2–Te11 | 3.308 | 1 | 0.135 | 1.49 | 1.82 |
| Sr2–Te11 | 3.313 | 1 | 0.134 | 1.49 | 1.82 |
| Sr3–Te11 | 3.313 | 1 | 0.134 | 1.49 | 1.82 |
| Sr1–Te20 | 3.325 | 1 | 0.131 | 1.50 | 1.83 |
| Sr1–Te2 | 3.327 | 1 | 0.131 | 1.50 | 1.83 |
| Sr3–Te20 | 3.333 | 1 | 0.129 | 1.50 | 1.83 |
| Sr2–Te2 | 3.336 | 1 | 0.128 | 1.50 | 1.83 |
| Sr3–Te26 | 3.433 | 1 | 0.104 | 1.54 | 1.89 |
| Sr2–Te17 | 3.442 | 1 | 0.102 | 1.55 | 1.89 |
| Sr1–Te8 | 3.453 | 1 | 0.098 | 1.55 | 1.90 |
| Sr3–Te27 | 3.476 | 1 | 0.091 | 1.56 | 1.91 |
| Sr2–Te9 | 3.488 | 1 | 0.089 | 1.57 | 1.92 |
| Sr1–Te9 | 3.506 | 1 | 0.089 | 1.54 | 1.96 |
| Sr1–Te27 | 3.511 | 1 | 0.088 | 1.54 | 1.97 |
| Sr2–Te18 | 3.538 | 1 | 0.083 | 1.56 | 1.98 |
| Sr2–Te17 | 3.541 | 1 | 0.085 | 1.56 | 1.98 |
| Sr3–Te26 | 3.549 | 1 | 0.084 | 1.56 | 1.99 |
| Sr1–Te8 | 3.562 | 1 | 0.081 | 1.57 | 1.99 |
| Sr3–Te18 | 3.562 | 1 | 0.079 | 1.57 | 1.99 |
| Sr1–Te5 | 3.898 | 1 | 0.042 | 1.72 | 2.18 |
| Sr3–Te23 | 3.982 | 1 | 0.035 | 1.75 | 2.23 |
| Sr2–Te14 | 4.009 | 1 | 0.034 | 1.76 | 2.25 |
| Sr1–Sr1 | 4.437 | 1 | 0.038 | 2.22 | 2.22 |
| Sr2–Sr2 | 4.437 | 1 | 0.037 | 2.22 | 2.22 |
| Sr3–Sr3 | 4.437 | 1 | 0.038 | 2.22 | 2.22 |
| Sr2–Sr3 | 4.509 | 1 | 0.039 | 2.43 | 2.07 |
| Sr1–Sr3 | 4.537 | 1 | 0.039 | 2.50 | 2.04 |
| Sr1–Sr2 | 4.538 | 1 | 0.039 | 2.45 | 2.09 |

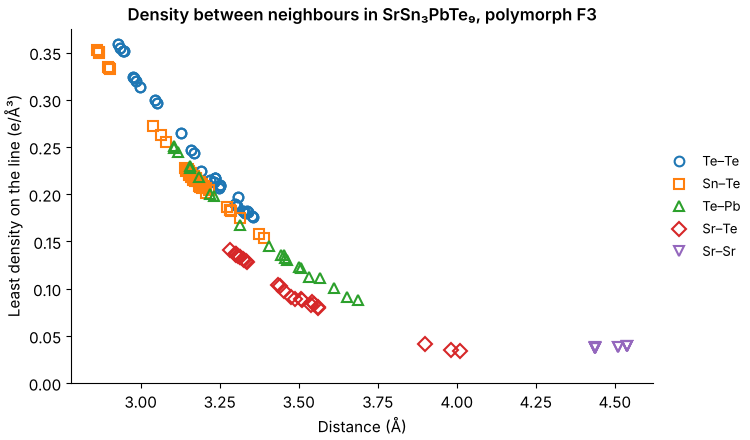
Ordering F3-1 (P1). The least electron density on the straight line between each pair of neighbours, against their distance.

This is the density in e/Å³ along the densest contact of each pair of elements, against the share of the way from the first atom to the second.

| Share | Te–Te, 2.93 Å | Sn–Te, 2.86 Å | Te–Pb, 3.11 Å | Sr–Te, 3.28 Å | Sr–Sr, 4.54 Å |
| --- | --- | --- | --- | --- | --- |
| 0.15 | 19.5 | 19.2 | 16.1 | 5.24 | 2.37 |
| 0.20 | 6.14 | 7.46 | 4.6 | 2.59 | 0.879 |
| 0.25 | 2.02 | 2.6 | 1.58 | 1.33 | 0.281 |
| 0.30 | 0.931 | 1.05 | 0.811 | 0.619 | 0.0985 |
| 0.35 | 0.585 | 0.567 | 0.532 | 0.292 | 0.0512 |
| 0.40 | 0.439 | 0.405 | 0.384 | 0.169 | 0.041 |
| 0.45 | 0.374 | 0.355 | 0.297 | 0.141 | 0.0395 |
| 0.50 | 0.36 | 0.362 | 0.256 | 0.164 | 0.0396 |
| 0.55 | 0.388 | 0.408 | 0.258 | 0.22 | 0.0394 |
| 0.60 | 0.468 | 0.5 | 0.324 | 0.314 | 0.0408 |
| 0.65 | 0.627 | 0.67 | 0.514 | 0.459 | 0.051 |
| 0.70 | 0.978 | 1.05 | 1.01 | 0.702 | 0.0984 |
| 0.75 | 2.06 | 2.27 | 2.4 | 1.27 | 0.281 |
| 0.80 | 6.14 | 6.82 | 6.46 | 3.5 | 0.879 |
| 0.85 | 19.5 | 20.8 | 17.1 | 13.1 | 2.37 |

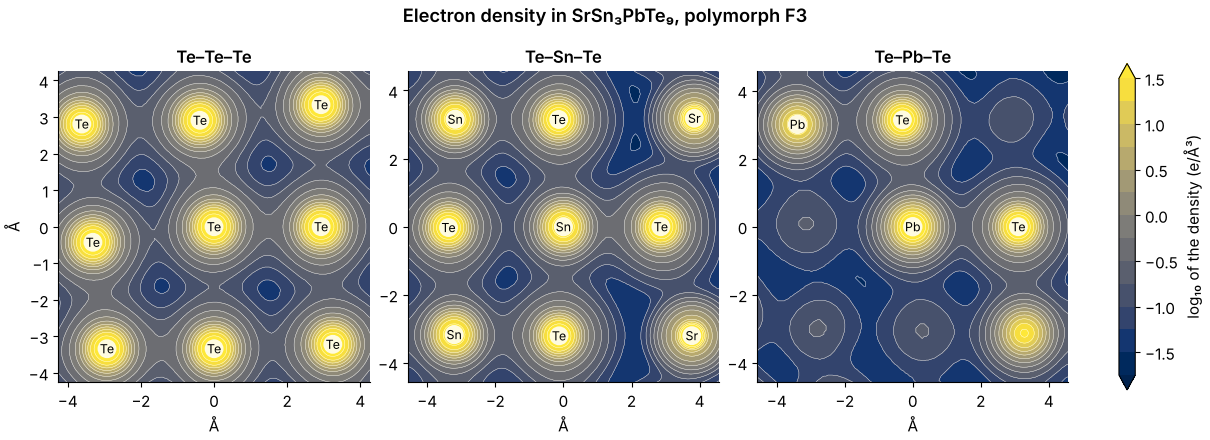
Ordering F3-1 (P1). The density of all electrons in planes through Te–Te–Te, Te–Sn–Te and Te–Pb–Te, with contours a quarter of a decade apart. Atoms within 0.35 Å of a plane are labelled.

The electron localisation function, ELF, is near 1 where electrons pair, 0.5 in a uniform gas, and near 0 between closed shells. It was found from the smooth valence orbitals on a grid of 28×84×140 points, so it is only qualitative near a nucleus, and means nothing inside the cores. These are its values along the same lines.

| Share | Te–Te | Sn–Te | Te–Pb | Sr–Te | Sr–Sr |
| --- | --- | --- | --- | --- | --- |
| 0.25 | 0.72 | 0.22 | 0.84 | 0.86 | 0.46 |
| 0.30 | 0.73 | 0.32 | 0.86 | 0.71 | 0.07 |
| 0.35 | 0.72 | 0.34 | 0.86 | 0.33 | 0.03 |
| 0.40 | 0.70 | 0.37 | 0.81 | 0.11 | 0.04 |
| 0.45 | 0.67 | 0.51 | 0.68 | 0.13 | 0.05 |
| 0.50 | 0.67 | 0.67 | 0.49 | 0.41 | 0.06 |
| 0.55 | 0.72 | 0.77 | 0.34 | 0.75 | 0.05 |
| 0.60 | 0.79 | 0.81 | 0.29 | 0.86 | 0.04 |
| 0.65 | 0.83 | 0.82 | 0.37 | 0.89 | 0.03 |
| 0.70 | 0.84 | 0.80 | 0.41 | 0.89 | 0.08 |
| 0.75 | 0.83 | 0.75 | 0.28 | 0.87 | 0.47 |

| Pair | Mean ELF where the density is least |
| --- | --- |
| Te–Te | 0.49 |
| Sn–Te | 0.47 |
| Te–Pb | 0.26 |
| Sr–Te | 0.09 |
| Sr–Sr | 0.05 |

Its maxima above 0.6 that lie over 0.45 Å from every nucleus mark bonding pairs, lone pairs, or the closed outer shell of an anion or a cation. One this close to a heavy atom can lie inside its core. In a void with almost no density the function is unreliable. Those over 0.5 Å beyond the nearest atom's covalent radius aren't listed. This is the highest beside each site.

| Nearest site | ELF | Fractional position | Distance (Å) | Next nearest | Its distance (Å) |
| --- | --- | --- | --- | --- | --- |
| Te8 | 0.93 | 0.821 0.250 0.671 | 1.03 | Pb1 | 2.76 |
| Te18 | 0.93 | 0.286 0.750 0.664 | 1.06 | Pb2 | 2.47 |
| Te17 | 0.93 | 0.821 0.583 0.671 | 0.93 | Pb2 | 2.99 |
| Te26 | 0.93 | 0.821 0.917 0.671 | 0.95 | Pb3 | 2.75 |
| Te25 | 0.93 | 0.000 0.988 0.286 | 0.95 | Te24 | 2.44 |
| Te7 | 0.93 | 0.964 0.238 0.286 | 0.90 | Te24 | 2.46 |
| Te24 | 0.92 | 0.321 0.131 0.321 | 0.91 | Sn2 | 2.43 |
| Te9 | 0.92 | 0.286 0.440 0.757 | 0.96 | Sr1 | 2.85 |
| Te27 | 0.92 | 0.321 0.107 0.764 | 1.09 | Sr3 | 2.68 |
| Te15 | 0.90 | 0.357 0.786 0.321 | 0.93 | Sn8 | 2.39 |
| Te6 | 0.90 | 0.357 0.476 0.321 | 0.94 | Sn5 | 2.38 |
| Te2 | 0.90 | 0.643 0.536 0.864 | 1.07 | Sr2 | 2.24 |
| Te16 | 0.90 | 0.679 0.619 0.286 | 0.88 | Te15 | 2.74 |
| Te20 | 0.90 | 0.643 0.083 0.864 | 1.11 | Sr3 | 2.20 |
| Te11 | 0.90 | 0.964 0.869 0.864 | 1.07 | Sr3 | 2.25 |
| Te5 | 0.89 | 0.321 0.345 0.964 | 0.95 | Sr1 | 2.95 |
| Te23 | 0.89 | 0.321 0.012 0.964 | 0.95 | Sr3 | 3.03 |
| Te14 | 0.89 | 0.321 0.679 0.964 | 0.96 | Sr2 | 3.05 |
| Sr1 | 0.89 | 0.286 0.310 0.864 | 0.67 | Te20 | 3.11 |
| Sr3 | 0.89 | 0.321 0.976 0.864 | 0.76 | Te11 | 3.12 |
| Sr2 | 0.89 | 0.321 0.643 0.864 | 0.77 | Te2 | 3.09 |
| Te1 | 0.89 | 0.571 0.238 0.564 | 0.99 | Pb1 | 2.52 |
| Te19 | 0.89 | 0.571 0.905 0.564 | 0.98 | Pb3 | 2.53 |
| Te10 | 0.89 | 0.571 0.512 0.564 | 0.98 | Pb1 | 2.60 |
| Te12 | 0.89 | 0.857 0.679 0.471 | 1.04 | Pb2 | 2.53 |
| Te3 | 0.88 | 0.821 0.345 0.464 | 1.00 | Pb1 | 3.06 |
| Te21 | 0.87 | 0.821 0.012 0.464 | 0.99 | Pb3 | 3.08 |
| Te13 | 0.87 | 0.679 0.524 0.143 | 0.91 | Sn3 | 2.29 |
| Te4 | 0.86 | 0.964 0.286 0.143 | 0.92 | Sn3 | 2.23 |
| Te22 | 0.86 | 0.964 0.857 0.143 | 0.92 | Sn6 | 2.25 |

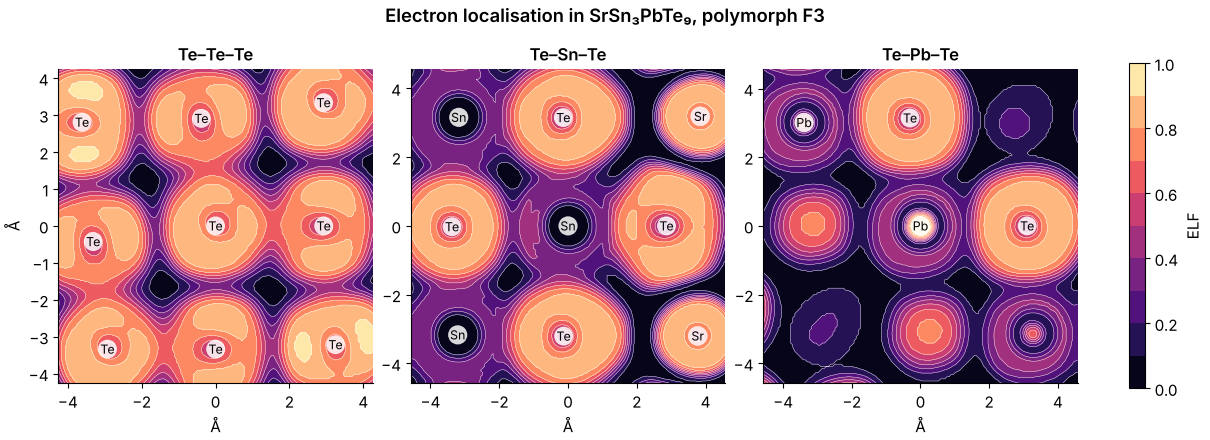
Ordering F3-1 (P1). The electron localisation function of the valence electrons in planes through Te–Te–Te, Te–Sn–Te and Te–Pb–Te. Atoms within 0.35 Å of a plane are labelled, and values inside their cores mean nothing. Any specks or ragged edges where the density is low are numerical noise.

VASP averages an electron's electrostatic energy in the smooth density over a small sphere round each nucleus. Between atoms of one element, a lower energy tends to bind the core electrons more tightly. It isn't a core level, which also feels exchange and correlation, and the true shape of the atom's own shells inside its sphere. So calculated core levels can split by more or less. These are VASP's values in eV, with the atoms in order of atomic number.

```
 average (electrostatic) potential at core
       1 -60.8262       2 -60.8181       3 -60.8176       4 -81.1455       5 -81.1224
       6 -81.2249       7 -81.2076       8 -81.1116       9 -81.2173      10 -81.1482
      11 -81.1122      12 -81.2141      13 -93.5940      14 -93.1387      15 -94.1213
      16 -94.1279      17 -93.8794      18 -94.3154      19 -94.9507      20 -94.4261
      21 -94.3278      22 -93.6156      23 -93.0893      24 -93.9802      25 -94.2577
      26 -93.8879      27 -94.3108      28 -95.1761      29 -94.1733      30 -94.4390
      31 -93.6145      32 -93.0936      33 -94.1276      34 -94.1182      35 -93.8886
      36 -94.5193      37 -94.9525      38 -94.1953      39 -94.3137      40 -56.5436
      41 -56.5289      42 -56.5408
```

| Site | Energy at the core (eV) | Below the element's mean (eV) | Madelung potential of the Bader charges (V) | Of the nominal charges (V) |
| --- | --- | --- | --- | --- |
| Sr1 | -60.826 | +0.01 | -9.78 | -21.97 |
| Sr2 | -60.818 | 0.00 | -9.87 | -22.98 |
| Sr3 | -60.818 | 0.00 | -9.93 | -22.70 |
| Sn1 | -81.145 | -0.02 | -5.49 | -2.29 |
| Sn2 | -81.122 | -0.04 | -5.25 | -32.26 |
| Sn3 | -81.225 | +0.06 | -3.81 | -13.65 |
| Sn4 | -81.208 | +0.04 | -5.49 | -2.95 |
| Sn5 | -81.112 | -0.06 | -5.42 | -31.38 |
| Sn6 | -81.217 | +0.05 | -3.82 | -13.65 |
| Sn7 | -81.148 | -0.02 | -5.54 | -2.38 |
| Sn8 | -81.112 | -0.05 | -5.42 | -31.40 |
| Sn9 | -81.214 | +0.05 | -3.87 | -12.86 |
| Te1 | -93.594 | -0.50 | +4.14 | +18.92 |
| Te2 | -93.139 | -0.96 | +8.77 | +18.40 |
| Te3 | -94.121 | +0.02 | +3.85 | +11.92 |
| Te4 | -94.128 | +0.03 | +5.56 | +30.34 |
| Te5 | -93.879 | -0.22 | +5.80 | +44.94 |
| Te6 | -94.315 | +0.22 | +2.50 | -4.06 |
| Te7 | -94.951 | +0.85 | -0.67 | -8.38 |
| Te8 | -94.426 | +0.33 | +0.96 | -7.09 |
| Te9 | -94.328 | +0.23 | +1.42 | -6.71 |
| Te10 | -93.616 | -0.48 | +4.08 | +19.48 |
| Te11 | -93.089 | -1.01 | +8.85 | +18.29 |
| Te12 | -93.980 | -0.12 | +4.31 | +15.02 |
| Te13 | -94.258 | +0.16 | +5.35 | +30.63 |
| Te14 | -93.888 | -0.21 | +5.66 | +44.96 |
| Te15 | -94.311 | +0.21 | +2.47 | -4.22 |
| Te16 | -95.176 | +1.08 | -0.96 | -7.57 |
| Te17 | -94.173 | +0.08 | +1.35 | -7.71 |
| Te18 | -94.439 | +0.34 | +0.58 | -8.18 |
| Te19 | -93.615 | -0.48 | +4.08 | +19.44 |
| Te20 | -93.094 | -1.00 | +8.83 | +18.57 |
| Te21 | -94.128 | +0.03 | +3.83 | +11.80 |
| Te22 | -94.118 | +0.02 | +5.57 | +30.30 |
| Te23 | -93.889 | -0.21 | +5.66 | +45.46 |
| Te24 | -94.519 | +0.42 | +1.99 | -5.51 |
| Te25 | -94.953 | +0.85 | -0.68 | -8.48 |
| Te26 | -94.195 | +0.10 | +1.34 | -7.52 |
| Te27 | -94.314 | +0.22 | +1.42 | -6.53 |
| Pb1 | -56.544 | +0.01 | -7.20 | -31.56 |
| Pb2 | -56.529 | -0.01 | -7.12 | -29.51 |
| Pb3 | -56.541 | 0.00 | -7.22 | -31.66 |

The Madelung potentials are Ewald sums over point charges at the other nuclei. A higher one binds electrons more tightly, but it leaves out the atom's own charge and the shapes of its neighbours, so it need not follow small shifts. Their energy, E = ½ Σ qV, is -1.89 eV per atom with the Bader charges and -19.89 with the nominal ones.

### Ordering F3-48 (P1)

The cell has 42 atoms, and these vectors in Å, which fix the axes x, y and z and all fractional coordinates: a₁ = (4.4740, 0.0004, 0.0068); a₂ = (-0.0039, 13.6026, 0.0122); a₃ = (-0.3213, -4.5794, 22.7143). The density is that of r²SCAN+rVV10 in VASP at 600 eV, on an 8×3×2 mesh of k-points, and is tabulated on a grid of 64×200×360 points.

```
       N       E                     dE             d eps       ncg     rms          rms(c)
DAV:   1    -0.116803308603E+04   -0.11680E+04   -0.62406E+01 20224   0.737E+01    0.301E+01
DAV:   2    -0.128115180749E+04   -0.11312E+03   -0.17352E+02 20768   0.736E+01    0.379E+01
DAV:   3    -0.113976934114E+04    0.14138E+03   -0.15770E+02 21880   0.576E+01    0.231E+01
DAV:   4    -0.114501389187E+04   -0.52446E+01   -0.32475E+01 22272   0.202E+01    0.191E+01
DAV:   5    -0.114540339154E+04   -0.38950E+00   -0.62494E+00 22536   0.120E+01    0.134E+01
DAV:   6    -0.114545991867E+04   -0.56527E-01   -0.55381E+00 22272   0.113E+01    0.464E+00
DAV:   7    -0.114513418165E+04    0.32574E+00   -0.16421E+00 21688   0.708E+00    0.209E+00
DAV:   8    -0.114512126584E+04    0.12916E-01   -0.57573E-01 21992   0.366E+00    0.135E+00
DAV:   9    -0.114513568341E+04   -0.14418E-01   -0.13531E-01 23096   0.173E+00    0.156E+00
DAV:  10    -0.114513724676E+04   -0.15634E-02   -0.12986E-02 22528   0.746E-01    0.154E+00
DAV:  11    -0.114513740100E+04   -0.15424E-03   -0.24361E-03 18520   0.364E-01    0.126E+00
DAV:  12    -0.114514978884E+04   -0.12388E-01   -0.58841E-02 19352   0.129E+00    0.361E+00
DAV:  13    -0.114515572693E+04   -0.59381E-02   -0.59034E-02 20952   0.882E-01    0.440E+00
DAV:  14    -0.114515015903E+04    0.55679E-02   -0.64301E-03 22648   0.518E-01    0.422E+00
DAV:  15    -0.114514482210E+04    0.53369E-02   -0.20108E-03 20768   0.213E-01    0.381E+00
DAV:  16    -0.114513282885E+04    0.11993E-01   -0.10194E-02 20960   0.497E-01    0.236E+00
DAV:  17    -0.114512990860E+04    0.29202E-02   -0.17650E-02 21192   0.584E-01    0.116E+00
DAV:  18    -0.114513036823E+04   -0.45962E-03   -0.35147E-03 22048   0.290E-01    0.106E+00
DAV:  19    -0.114513024928E+04    0.11895E-03   -0.39038E-04 17664   0.108E-01    0.970E-01
DAV:  20    -0.114513028074E+04   -0.31459E-04   -0.74716E-05 12784   0.700E-02    0.992E-01
DAV:  21    -0.114513057898E+04   -0.29824E-03   -0.24345E-04 15552   0.104E-01    0.118E+00
DAV:  22    -0.114513046905E+04    0.10993E-03   -0.56822E-04 20040   0.128E-01    0.984E-01
DAV:  23    -0.114513020378E+04    0.26527E-03   -0.24256E-04 19320   0.946E-02    0.834E-01
DAV:  24    -0.114513017018E+04    0.33597E-04   -0.28138E-05  9400   0.421E-02    0.798E-01
DAV:  25    -0.114513019596E+04   -0.25775E-04   -0.89143E-06  8248   0.368E-02    0.821E-01
DAV:  26    -0.114513012321E+04    0.72746E-04   -0.12011E-05  8072   0.387E-02    0.752E-01
DAV:  27    -0.114512991787E+04    0.20535E-03   -0.10242E-03 19640   0.111E-01    0.368E-01
DAV:  28    -0.114512999583E+04   -0.77960E-04   -0.41883E-04 17480   0.900E-02    0.206E-01
DAV:  29    -0.114513004812E+04   -0.52293E-04   -0.24443E-05  9648   0.585E-02    0.141E-01
DAV:  30    -0.114513012691E+04   -0.78796E-04   -0.20114E-04 15712   0.680E-02    0.891E-02
DAV:  31    -0.114513014029E+04   -0.13372E-04   -0.23490E-05  8936   0.521E-02    0.852E-02
DAV:  32    -0.114513015634E+04   -0.16049E-04   -0.22458E-05  8984   0.456E-02    0.865E-02
DAV:  33    -0.114513017408E+04   -0.17740E-04   -0.10110E-05  7632   0.353E-02    0.101E-01
DAV:  34    -0.114513020074E+04   -0.26666E-04   -0.13110E-05  7488   0.482E-02    0.123E-01
DAV:  35    -0.114513019566E+04    0.50819E-05   -0.11125E-05  7360   0.425E-02
   1 F= -.11451302E+04 E0= -.11451007E+04  d E =-.590418E-01
```

This is critic2's table, with the atoms in order of atomic number. Volumes are in bohr³, each of 0.14818 Å³. The last column has the valence electrons in each basin, and the columns cp, ncp and mult, which label the sites, aren't used. Nor are Pop and Lap, the sums of the whole density and its Laplacian, which the cusps spoil.

```
* Integrated atomic properties
# Integrable properties 1 to 4
# Id   cp   ncp   Name  Z   mult     Volume            Pop             Lap          electrons
  1    1    1      Sr   38  --   1.34134656E+02  3.52222859E+01 -9.46027984E-01  8.54640568E+00
  2    2    2      Sr   38  --   1.35302019E+02  5.74866157E+01  7.39748377E+00  8.54431878E+00
  3    3    3      Sr   38  --   1.35270223E+02  5.52644827E+01 -1.02199781E+00  8.53980248E+00
  4    4    4      Sn   50  --   1.76284522E+02  4.71891238E+01  3.86824993E-01  1.33096380E+01
  5    5    5      Sn   50  --   1.73720795E+02  4.75746409E+01  3.16674868E-01  1.32995096E+01
  6    6    6      Sn   50  --   1.69851774E+02  4.75183462E+01  3.41256454E-01  1.32924458E+01
  7    7    7      Sn   50  --   1.71862313E+02  4.81667629E+01 -1.14940444E-01  1.32989005E+01
  8    8    8      Sn   50  --   1.73525381E+02  4.75929734E+01  3.37082367E-01  1.33002182E+01
  9    9    9      Sn   50  --   1.77931496E+02  4.75213321E+01  8.92160528E-03  1.33147704E+01
  10   10   10     Sn   50  --   1.72389222E+02  5.11726893E+01  5.62424280E-01  1.33018598E+01
  11   11   11     Sn   50  --   1.79494864E+02  4.78058845E+01  2.08683102E-01  1.32742365E+01
  12   12   12     Sn   50  --   1.82829253E+02  4.73075422E+01  8.46884802E-01  1.32776909E+01
  13   13   13     Te   52  --   2.70775182E+02  7.24681919E+01 -6.54693075E-01  6.66398806E+00
  14   14   14     Te   52  --   2.99852393E+02  5.13573525E+01 -1.12587799E+00  7.06329844E+00
  15   15   15     Te   52  --   2.63179945E+02  5.08242826E+01  8.01264624E-01  6.52996615E+00
  16   16   16     Te   52  --   2.54788383E+02  5.07243029E+01 -9.78340005E-01  6.55812871E+00
  17   17   17     Te   52  --   2.70008958E+02  5.02283728E+01 -5.52303352E-02  6.69151915E+00
  18   18   18     Te   52  --   2.35073156E+02  5.19119259E+01  7.80407330E-01  6.22533181E+00
  19   19   19     Te   52  --   2.13297570E+02  4.98208463E+01 -1.39857478E-01  5.89741361E+00
  20   20   20     Te   52  --   2.27710827E+02  5.01908476E+01 -2.42989804E+00  6.30173383E+00
  21   21   21     Te   52  --   2.31028378E+02  5.01053575E+01  1.96327393E-01  6.38135450E+00
  22   22   22     Te   52  --   2.65338079E+02  5.01891927E+01  1.17584932E+00  6.64170995E+00
  23   23   23     Te   52  --   3.02097283E+02  5.24838371E+01 -1.24545503E-01  7.11357197E+00
  24   24   24     Te   52  --   2.52759709E+02  5.07318082E+01  9.81759494E-01  6.58340408E+00
  25   25   25     Te   52  --   2.44629102E+02  5.07671381E+01 -2.73669406E+00  6.48340375E+00
  26   26   26     Te   52  --   2.69472270E+02  5.08827229E+01 -2.12381888E+00  6.66040374E+00
  27   27   27     Te   52  --   2.34431261E+02  5.08743785E+01  7.57409633E-01  6.22260708E+00
  28   28   28     Te   52  --   2.11019437E+02  7.85339786E+01 -6.77217214E-01  5.87243511E+00
  29   29   29     Te   52  --   2.40666017E+02  5.07469974E+01 -1.91222562E-01  6.39259348E+00
  30   30   30     Te   52  --   2.32746896E+02  5.05895307E+01 -4.85176325E+00  6.26217631E+00
  31   31   31     Te   52  --   2.61511987E+02  5.22160370E+01  2.10168817E-01  6.62007511E+00
  32   32   32     Te   52  --   2.98891786E+02  5.13728321E+01 -1.21587720E-01  7.10037183E+00
  33   33   33     Te   52  --   2.62087301E+02  5.13941509E+01 -2.61297077E-01  6.51205218E+00
  34   34   34     Te   52  --   2.56560473E+02  5.09445688E+01  7.84036554E-02  6.57064083E+00
  35   35   35     Te   52  --   2.70798906E+02  5.02458754E+01 -2.30178413E+00  6.69000843E+00
  36   36   36     Te   52  --   2.30909671E+02  5.02721053E+01 -1.51062721E+00  6.16264299E+00
  37   37   37     Te   52  --   2.12996344E+02  4.94860795E+01  3.21818681E-01  5.89614370E+00
  38   38   38     Te   52  --   2.39190702E+02  5.07504666E+01 -2.90252390E-01  6.38254408E+00
  39   39   39     Te   52  --   2.29159640E+02  5.02213133E+01  2.51315846E+00  6.36774968E+00
  40   40   40     Pb   82  --   1.88925000E+02  8.46770240E+01  3.02584215E+00  1.53184883E+01
  41   41   41     Pb   82  --   1.89108620E+02  9.04511474E+01  3.22417473E+00  1.53001913E+01
  42   42   42     Pb   82  --   1.88777078E+02  8.49677742E+01 -1.81514737E+00  1.52342557E+01
------------------------------------------------------------------------------------------------
  Sum                            9.33038887E+03  2.26025312E+03 -3.44131390E-11  3.66000000E+02
```

critic2 took 20.3 s, reading the grids included, with 16 threads (AMD EPYC).

The basins hold 366.000 of the cell's 366 valence electrons, and fill 1382.62 of its 1382.62 Å³. An atom's charge is the valence count that the calculation gives it, less the electrons N in its basin. Its radius is that of a sphere of the basin's volume.

| Site | Atoms | Fractional position | Valence | N | Charge (e) | Volume (Å³) | Radius (Å) |
| --- | --- | --- | --- | --- | --- | --- | --- |
| Sr1 | 1 | 0.284 0.302 0.837 | 10 | 8.546 | +1.454 | 19.88 | 1.68 |
| Sr2 | 1 | 0.298 0.634 0.830 | 10 | 8.544 | +1.456 | 20.05 | 1.69 |
| Sr3 | 1 | 0.298 0.965 0.831 | 10 | 8.540 | +1.460 | 20.04 | 1.69 |
| Sn1 | 1 | 0.805 0.198 0.999 | 14 | 13.310 | +0.690 | 26.12 | 1.84 |
| Sn2 | 1 | 0.317 0.399 0.140 | 14 | 13.300 | +0.700 | 25.74 | 1.83 |
| Sn3 | 1 | 0.806 0.535 0.002 | 14 | 13.292 | +0.708 | 25.17 | 1.82 |
| Sn4 | 1 | 0.328 0.500 0.426 | 14 | 13.299 | +0.701 | 25.47 | 1.83 |
| Sn5 | 1 | 0.317 0.733 0.141 | 14 | 13.300 | +0.700 | 25.71 | 1.83 |
| Sn6 | 1 | 0.806 0.866 0.998 | 14 | 13.315 | +0.685 | 26.37 | 1.85 |
| Sn7 | 1 | 0.326 0.829 0.427 | 14 | 13.302 | +0.698 | 25.55 | 1.83 |
| Sn8 | 1 | 0.955 0.711 0.571 | 14 | 13.274 | +0.726 | 26.60 | 1.85 |
| Sn9 | 1 | 0.989 0.052 0.599 | 14 | 13.278 | +0.722 | 27.09 | 1.86 |
| Te1 | 1 | 0.390 0.206 0.561 | 6 | 6.664 | -0.664 | 40.12 | 2.12 |
| Te2 | 1 | 0.792 0.484 0.876 | 6 | 7.063 | -1.063 | 44.43 | 2.20 |
| Te3 | 1 | 0.824 0.336 0.421 | 6 | 6.530 | -0.530 | 39.00 | 2.10 |
| Te4 | 1 | 0.818 0.239 0.149 | 6 | 6.558 | -0.558 | 37.76 | 2.08 |
| Te5 | 1 | 0.304 0.358 0.004 | 6 | 6.691 | -0.691 | 40.01 | 2.12 |
| Te6 | 1 | 0.316 0.455 0.281 | 6 | 6.225 | -0.225 | 34.83 | 2.03 |
| Te7 | 1 | 0.821 0.282 0.287 | 6 | 5.897 | +0.103 | 31.61 | 1.96 |
| Te8 | 1 | 0.755 0.263 0.717 | 6 | 6.302 | -0.302 | 33.74 | 2.00 |
| Te9 | 1 | 0.320 0.426 0.718 | 6 | 6.381 | -0.381 | 34.23 | 2.01 |
| Te10 | 1 | 0.382 0.538 0.554 | 6 | 6.642 | -0.642 | 39.32 | 2.11 |
| Te11 | 1 | 0.798 0.813 0.872 | 6 | 7.114 | -1.114 | 44.77 | 2.20 |
| Te12 | 1 | 0.836 0.666 0.430 | 6 | 6.583 | -0.583 | 37.46 | 2.08 |
| Te13 | 1 | 0.820 0.565 0.141 | 6 | 6.483 | -0.483 | 36.25 | 2.05 |
| Te14 | 1 | 0.305 0.690 0.006 | 6 | 6.660 | -0.660 | 39.93 | 2.12 |
| Te15 | 1 | 0.317 0.776 0.283 | 6 | 6.223 | -0.223 | 34.74 | 2.02 |
| Te16 | 1 | 0.889 0.615 0.280 | 6 | 5.872 | +0.128 | 31.27 | 1.95 |
| Te17 | 1 | 0.812 0.598 0.713 | 6 | 6.393 | -0.393 | 35.66 | 2.04 |
| Te18 | 1 | 0.246 0.759 0.707 | 6 | 6.262 | -0.262 | 34.49 | 2.02 |
| Te19 | 1 | 0.386 0.876 0.555 | 6 | 6.620 | -0.620 | 38.75 | 2.10 |
| Te20 | 1 | 0.794 0.147 0.873 | 6 | 7.100 | -1.100 | 44.29 | 2.19 |
| Te21 | 1 | 0.824 0.990 0.421 | 6 | 6.512 | -0.512 | 38.84 | 2.10 |
| Te22 | 1 | 0.817 0.896 0.149 | 6 | 6.571 | -0.571 | 38.02 | 2.09 |
| Te23 | 1 | 0.306 0.022 0.002 | 6 | 6.690 | -0.690 | 40.13 | 2.12 |
| Te24 | 1 | 0.399 0.116 0.284 | 6 | 6.163 | -0.163 | 34.22 | 2.01 |
| Te25 | 1 | 0.821 0.953 0.288 | 6 | 5.896 | +0.104 | 31.56 | 1.96 |
| Te26 | 1 | 0.815 0.923 0.712 | 6 | 6.383 | -0.383 | 35.44 | 2.04 |
| Te27 | 1 | 0.320 0.098 0.716 | 6 | 6.368 | -0.368 | 33.96 | 2.01 |
| Pb1 | 1 | 0.316 0.166 0.430 | 16 | 15.319 | +0.681 | 28.00 | 1.88 |
| Pb2 | 1 | 0.316 0.065 0.139 | 16 | 15.300 | +0.700 | 28.02 | 1.88 |
| Pb3 | 1 | 0.954 0.383 0.597 | 16 | 15.234 | +0.766 | 27.97 | 1.88 |

For an error bar the charges were found again in r²SCAN with lighter settings: 500 eV, a 5×2×1 mesh, a grid of 54×162×288 points and no rVV10.

```
* Integrated atomic properties
# Integrable properties 1 to 4
# Id   cp   ncp   Name  Z   mult     Volume            Pop             Lap          electrons
  1    1    1      Sr   38  --   1.34227320E+02  3.60250197E+01  8.75980238E-01  8.54314247E+00
  2    2    2      Sr   38  --   1.35440506E+02  3.79454908E+01 -1.89033090E-01  8.54126642E+00
  3    3    3      Sr   38  --   1.35381955E+02  3.51585466E+01 -3.02896548E-02  8.53674080E+00
  4    4    4      Sn   50  --   1.76237569E+02  4.73210843E+01  5.32900933E-01  1.33048365E+01
  5    5    5      Sn   50  --   1.73446193E+02  4.73325779E+01  1.56583483E-01  1.32887024E+01
  6    6    6      Sn   50  --   1.69759020E+02  4.57992278E+01 -1.34373316E-01  1.32863829E+01
  7    7    7      Sn   50  --   1.71824807E+02  4.85141010E+01 -2.66394376E-02  1.32960540E+01
  8    8    8      Sn   50  --   1.73247359E+02  4.84056145E+01  7.11271700E-01  1.32887620E+01
  9    9    9      Sn   50  --   1.77899234E+02  4.61315130E+01  1.71819953E+00  1.33106663E+01
  10   10   10     Sn   50  --   1.72322892E+02  4.70859308E+01  2.03421999E+00  1.32976411E+01
  11   11   11     Sn   50  --   1.78989696E+02  4.65116239E+01 -8.85799959E-01  1.32590431E+01
  12   12   12     Sn   50  --   1.82688998E+02  4.58912957E+01  1.96982830E-01  1.32685316E+01
  13   13   13     Te   52  --   2.70684048E+02  5.06763573E+01  9.28987807E+00  6.66348647E+00
  14   14   14     Te   52  --   2.99376578E+02  5.09347096E+01 -1.27311400E+00  7.05313393E+00
  15   15   15     Te   52  --   2.63015718E+02  4.87847368E+01  2.96174363E+00  6.52695504E+00
  16   16   16     Te   52  --   2.54844745E+02  5.31880610E+01  1.29383995E-01  6.56120692E+00
  17   17   17     Te   52  --   2.69932040E+02  5.05176940E+01 -7.45630854E-01  6.69169951E+00
  18   18   18     Te   52  --   2.35045340E+02  5.24142121E+01  1.85183534E-01  6.22809612E+00
  19   19   19     Te   52  --   2.13204215E+02  4.83614692E+01 -4.15090157E-01  5.89737448E+00
  20   20   20     Te   52  --   2.28191367E+02  4.93848298E+01  1.35674195E+00  6.31788841E+00
  21   21   21     Te   52  --   2.31583223E+02  5.21973001E+01 -1.14130484E-01  6.40135634E+00
  22   22   22     Te   52  --   2.65230759E+02  5.00854434E+01  3.69262471E-01  6.63971161E+00
  23   23   23     Te   52  --   3.01769549E+02  5.39718643E+01 -6.88877814E-01  7.10781713E+00
  24   24   24     Te   52  --   2.52884948E+02  6.51013567E+01 -1.55574824E+00  6.58642837E+00
  25   25   25     Te   52  --   2.44650985E+02  4.90787785E+01  1.42483662E+00  6.48578280E+00
  26   26   26     Te   52  --   2.69350277E+02  4.99838979E+01  1.00077248E+00  6.65997567E+00
  27   27   27     Te   52  --   2.34377786E+02  5.01644970E+01 -1.49894556E-01  6.22471115E+00
  28   28   28     Te   52  --   2.11107684E+02  5.09914778E+01  4.72936933E-03  5.87472064E+00
  29   29   29     Te   52  --   2.41278024E+02  5.31093576E+01 -1.17425866E-01  6.41101662E+00
  30   30   30     Te   52  --   2.33090000E+02  5.04185018E+01  1.54395078E+00  6.27787263E+00
  31   31   31     Te   52  --   2.61339714E+02  5.93918178E+01 -2.27291655E+00  6.61604244E+00
  32   32   32     Te   52  --   2.98605029E+02  5.18334392E+01 -1.52937669E-01  7.09533553E+00
  33   33   33     Te   52  --   2.61882253E+02  4.84974606E+01  2.52401459E+00  6.50833027E+00
  34   34   34     Te   52  --   2.56631098E+02  6.58800083E+01 -6.39721571E+00  6.57351805E+00
  35   35   35     Te   52  --   2.70621407E+02  4.86865703E+01  2.56437937E-01  6.68741402E+00
  36   36   36     Te   52  --   2.31162976E+02  5.00090237E+01  8.57686141E+00  6.17016884E+00
  37   37   37     Te   52  --   2.12926284E+02  4.95171750E+01  1.00523549E+00  5.89693639E+00
  38   38   38     Te   52  --   2.39796905E+02  5.14985538E+01  1.58349805E+00  6.40116644E+00
  39   39   39     Te   52  --   2.29682821E+02  5.10313775E+01 -2.93584082E+00  6.38647523E+00
  40   40   40     Pb   82  --   1.88982894E+02  1.69117812E+02 -1.83096373E+01  1.53152168E+01
  41   41   41     Pb   82  --   1.88984078E+02  7.94846245E+01 -6.45620748E-01  1.52925101E+01
  42   42   42     Pb   82  --   1.88690575E+02  7.64488007E+01 -1.39845285E+00  1.52258794E+01
------------------------------------------------------------------------------------------------
  Sum                            9.33038887E+03  2.26288323E+03 -7.40849604E-11  3.65999997E+02
```

critic2 took 13.2 s, reading the grids included, with 16 threads (Intel(R) Xeon(R) Processor).

The error bar is the size of the change in each element's mean. It covers the settings, but neither the functional nor the choice of how to divide space.

| Element | First run (e) | Lighter settings (e) | ± |
| --- | --- | --- | --- |
| Sr | +1.457 | +1.460 | 0.003 |
| Sn | +0.703 | +0.711 | 0.008 |
| Te | -0.476 | -0.479 | 0.004 |
| Pb | +0.716 | +0.722 | 0.006 |

Hirshfeld's rule divides space otherwise. It shares the density at each point among the atoms in proportion to their free, neutral densities, and usually gives smaller charges. Here it was applied to the smooth valence density of the first run.

```
* Integrated atomic properties
# Integrable properties 1 to 4
# Id   cp   ncp   Name  Z   mult     Volume            Pop             Lap          electrons
  1    1    1      Sr   38  --   2.40494976E+02  3.65621254E+01  1.88102641E+00  9.80930205E+00
  2    2    2      Sr   38  --   2.44117975E+02  5.88228151E+01  1.86966709E+00  9.80508723E+00
  3    3    3      Sr   38  --   2.43414224E+02  5.66014528E+01  1.87560229E+00  9.80179851E+00
  4    4    4      Sn   50  --   2.15451762E+02  4.77258800E+01  5.28024899E-01  1.38068699E+01
  5    5    5      Sn   50  --   2.14400398E+02  4.81452285E+01  6.40221243E-01  1.38307847E+01
  6    6    6      Sn   50  --   2.09151327E+02  4.80699329E+01  5.36732835E-01  1.38010425E+01
  7    7    7      Sn   50  --   2.13786503E+02  4.87503533E+01  6.32722950E-01  1.38400021E+01
  8    8    8      Sn   50  --   2.14326210E+02  4.81647082E+01  6.38934745E-01  1.38324658E+01
  9    9    9      Sn   50  --   2.17160854E+02  4.80540263E+01  5.26180318E-01  1.38082438E+01
  10   10   10     Sn   50  --   2.14026547E+02  5.17525460E+01  6.31014060E-01  1.38395508E+01
  11   11   11     Sn   50  --   2.20138589E+02  4.83800593E+01  6.57343344E-01  1.38125647E+01
  12   12   12     Sn   50  --   2.23597291E+02  4.78752811E+01  6.48828174E-01  1.38086647E+01
  13   13   13     Te   52  --   2.32477648E+02  7.19914327E+01 -4.34643523E-01  6.21804590E+00
  14   14   14     Te   52  --   2.28515915E+02  5.04812411E+01 -1.07019349E+00  6.24000408E+00
  15   15   15     Te   52  --   2.30131193E+02  5.04110199E+01 -4.23038800E-01  6.14118326E+00
  16   16   16     Te   52  --   2.22029882E+02  5.02943647E+01 -4.43526121E-01  6.15545364E+00
  17   17   17     Te   52  --   2.24431212E+02  4.96514006E+01 -6.71618704E-01  6.15012395E+00
  18   18   18     Te   52  --   2.21149001E+02  5.17468039E+01 -2.05997522E-01  6.07059906E+00
  19   19   19     Te   52  --   2.15814147E+02  4.98635775E+01 -1.13310018E-02  5.94209432E+00
  20   20   20     Te   52  --   2.07069658E+02  4.98887897E+01 -4.42466000E-01  6.01925277E+00
  21   21   21     Te   52  --   2.06966717E+02  4.97483153E+01 -4.75890149E-01  6.04760226E+00
  22   22   22     Te   52  --   2.29457504E+02  4.97022458E+01 -4.60307326E-01  6.18735960E+00
  23   23   23     Te   52  --   2.28357018E+02  5.15747970E+01 -1.09690361E+00  6.25875176E+00
  24   24   24     Te   52  --   2.20488039E+02  5.02717900E+01 -5.01911455E-01  6.15381924E+00
  25   25   25     Te   52  --   2.16837385E+02  5.03738227E+01 -4.51040417E-01  6.11976698E+00
  26   26   26     Te   52  --   2.25187564E+02  5.03258846E+01 -6.36747016E-01  6.13932326E+00
  27   27   27     Te   52  --   2.20768507E+02  5.07111176E+01 -2.04500343E-01  6.06974744E+00
  28   28   28     Te   52  --   2.15116073E+02  7.85634901E+01 -4.52884959E-03  5.90436347E+00
  29   29   29     Te   52  --   2.15134768E+02  5.04039504E+01 -4.86635630E-01  6.06879428E+00
  30   30   30     Te   52  --   2.12830431E+02  5.03077800E+01 -4.10011222E-01  5.99792854E+00
  31   31   31     Te   52  --   2.27578302E+02  5.17301924E+01 -4.83246676E-01  6.16807481E+00
  32   32   32     Te   52  --   2.26989679E+02  5.04743037E+01 -1.08583344E+00  6.25563291E+00
  33   33   33     Te   52  --   2.30137067E+02  5.09910915E+01 -4.12602012E-01  6.13314646E+00
  34   34   34     Te   52  --   2.23053268E+02  5.05062076E+01 -4.50473137E-01  6.15955589E+00
  35   35   35     Te   52  --   2.24986263E+02  4.96773670E+01 -6.34876128E-01  6.15722665E+00
  36   36   36     Te   52  --   2.20435269E+02  5.01443800E+01 -1.30769942E-01  6.04390285E+00
  37   37   37     Te   52  --   2.15649525E+02  4.95298200E+01 -1.11345074E-02  5.94184097E+00
  38   38   38     Te   52  --   2.14084773E+02  5.04120727E+01 -4.86765600E-01  6.06311754E+00
  39   39   39     Te   52  --   2.05878590E+02  4.98612727E+01 -4.89187583E-01  6.03177086E+00
  40   40   40     Pb   82  --   2.33868367E+02  8.52064629E+01  4.92153139E-01  1.58122605E+01
  41   41   41     Pb   82  --   2.31756661E+02  9.09801103E+01  4.95044338E-01  1.57955353E+01
  42   42   42     Pb   82  --   2.33141789E+02  8.55236050E+01  5.62684372E-01  1.57573452E+01
------------------------------------------------------------------------------------------------
  Sum                            9.33038887E+03  2.26025312E+03  9.56675517E-10  3.66000000E+02
```

critic2 took 26.5 s, reading the grids included, with 16 threads (AMD EPYC).

| Element | Valence | Mean N | Hirshfeld charge (e) | Bader charge (e) |
| --- | --- | --- | --- | --- |
| Sr | 10 | 9.805 | +0.195 | +1.457 |
| Sn | 14 | 13.820 | +0.180 | +0.703 |
| Te | 6 | 6.105 | -0.105 | -0.476 |
| Pb | 16 | 15.788 | +0.212 | +0.716 |

The nominal charges are oxidation states that were assumed with the composition, and not calculated, so they need not be this structure's. Against them the mean Bader charges are Sr +1.46 for +2 (73%), Sn +0.70 for +4 (18%), Te -0.48 for -2 (24%) and Pb +0.72 for +4 (18%).

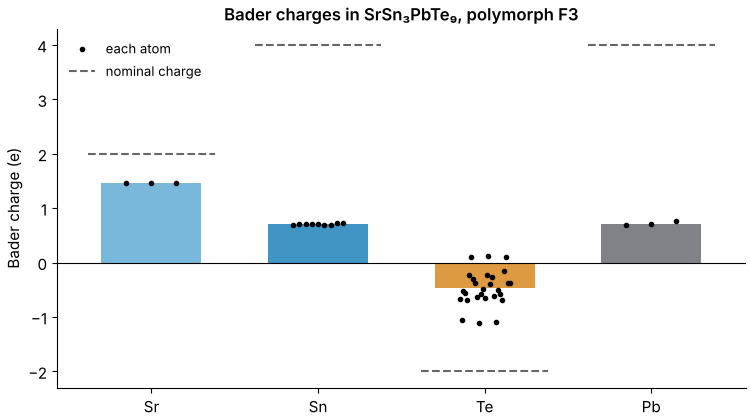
Ordering F3-48 (P1). The Bader charge of each atom (dots) and each element's mean (bars), with the assumed nominal charges (dashed).

Neighbours are pairs with no third atom in the sphere that they span, and within 1.2 times either atom's nearest distance, with each distance scaled by the two covalent radii. A contact with under a fifth of the density of the densest one between the same elements is left out, as is one whose line dips twice. Along each pair's straight line the density of all electrons was interpolated, and its least value found. That lies close to the bond critical point of an unbent bond. It is low where closed shells touch, and higher where electrons are shared. Its place divides the distance into two radii.

| Pair | Distance (Å) | In the cell | Least density (e/Å³) | First radius (Å) | Second radius (Å) |
| --- | --- | --- | --- | --- | --- |
| Te15–Te16 | 2.895 | 1 | 0.377 | 1.42 | 1.48 |
| Te16–Te6 | 2.904 | 1 | 0.372 | 1.48 | 1.42 |
| Te24–Te25 | 2.927 | 1 | 0.362 | 1.46 | 1.46 |
| Te24–Te7 | 2.931 | 1 | 0.359 | 1.47 | 1.47 |
| Te18–Te26 | 2.938 | 1 | 0.343 | 1.50 | 1.44 |
| Te17–Te18 | 2.951 | 1 | 0.336 | 1.45 | 1.51 |
| Te8–Te9 | 2.956 | 1 | 0.335 | 1.48 | 1.48 |
| Te27–Te8 | 2.963 | 1 | 0.332 | 1.48 | 1.48 |
| Te21–Te25 | 3.036 | 1 | 0.303 | 1.55 | 1.49 |
| Te3–Te7 | 3.059 | 1 | 0.291 | 1.56 | 1.50 |
| Te4–Te7 | 3.136 | 1 | 0.256 | 1.60 | 1.54 |
| Te22–Te25 | 3.159 | 1 | 0.246 | 1.61 | 1.55 |
| Te13–Te16 | 3.175 | 1 | 0.246 | 1.59 | 1.59 |
| Te17–Te9 | 3.230 | 1 | 0.209 | 1.58 | 1.65 |
| Te26–Te27 | 3.238 | 1 | 0.207 | 1.59 | 1.65 |
| Te6–Te7 | 3.254 | 1 | 0.209 | 1.66 | 1.59 |
| Te15–Te25 | 3.260 | 1 | 0.207 | 1.66 | 1.60 |
| Te26–Te27 | 3.267 | 1 | 0.201 | 1.67 | 1.60 |
| Te17–Te9 | 3.277 | 1 | 0.198 | 1.67 | 1.61 |
| Te6–Te7 | 3.283 | 1 | 0.198 | 1.58 | 1.71 |
| Te15–Te25 | 3.283 | 1 | 0.198 | 1.58 | 1.71 |
| Te15–Te16 | 3.361 | 1 | 0.174 | 1.71 | 1.65 |
| Te17–Te18 | 3.363 | 1 | 0.170 | 1.72 | 1.65 |
| Te8–Te9 | 3.364 | 1 | 0.171 | 1.65 | 1.72 |
| Te16–Te6 | 3.370 | 1 | 0.171 | 1.65 | 1.72 |
| Te18–Te26 | 3.371 | 1 | 0.168 | 1.65 | 1.72 |
| Te27–Te8 | 3.376 | 1 | 0.168 | 1.72 | 1.65 |
| Te12–Te16 | 3.417 | 1 | 0.165 | 1.71 | 1.71 |
| Te24–Te25 | 3.420 | 1 | 0.158 | 1.68 | 1.74 |
| Te24–Te7 | 3.424 | 1 | 0.157 | 1.68 | 1.75 |
| Sn1–Te20 | 2.862 | 1 | 0.354 | 1.35 | 1.52 |
| Sn3–Te2 | 2.865 | 1 | 0.353 | 1.35 | 1.52 |
| Sn6–Te11 | 2.867 | 1 | 0.351 | 1.35 | 1.52 |
| Sn4–Te10 | 2.905 | 1 | 0.334 | 1.37 | 1.54 |
| Sn7–Te19 | 2.920 | 1 | 0.326 | 1.37 | 1.55 |
| Sn8–Te10 | 3.005 | 1 | 0.284 | 1.38 | 1.62 |
| Sn9–Te19 | 3.006 | 1 | 0.283 | 1.38 | 1.62 |
| Sn9–Te1 | 3.014 | 1 | 0.277 | 1.39 | 1.63 |
| Sn8–Te19 | 3.031 | 1 | 0.275 | 1.39 | 1.64 |
| Sn9–Te27 | 3.044 | 1 | 0.262 | 1.40 | 1.64 |
| Sn3–Te14 | 3.053 | 1 | 0.263 | 1.43 | 1.62 |
| Sn3–Te14 | 3.064 | 1 | 0.258 | 1.44 | 1.62 |
| Sn5–Te14 | 3.067 | 1 | 0.262 | 1.44 | 1.63 |
| Sn6–Te23 | 3.074 | 1 | 0.251 | 1.44 | 1.63 |
| Sn6–Te23 | 3.077 | 1 | 0.250 | 1.45 | 1.63 |
| Sn2–Te5 | 3.084 | 1 | 0.254 | 1.45 | 1.63 |
| Sn1–Te5 | 3.096 | 1 | 0.243 | 1.46 | 1.64 |
| Sn1–Te5 | 3.106 | 1 | 0.239 | 1.46 | 1.65 |
| Sn5–Te22 | 3.120 | 1 | 0.235 | 1.47 | 1.65 |
| Sn5–Te22 | 3.127 | 1 | 0.233 | 1.47 | 1.66 |
| Sn7–Te12 | 3.129 | 1 | 0.232 | 1.47 | 1.66 |
| Sn4–Te3 | 3.138 | 1 | 0.228 | 1.47 | 1.66 |
| Sn4–Te12 | 3.139 | 1 | 0.228 | 1.48 | 1.66 |
| Sn7–Te21 | 3.151 | 1 | 0.223 | 1.48 | 1.67 |
| Sn2–Te4 | 3.153 | 2 | 0.223 | 1.48 | 1.67 |
| Sn4–Te3 | 3.157 | 1 | 0.222 | 1.48 | 1.67 |
| Sn7–Te21 | 3.158 | 1 | 0.222 | 1.48 | 1.67 |
| Sn2–Te13 | 3.162 | 1 | 0.222 | 1.49 | 1.68 |
| Sn3–Te13 | 3.174 | 1 | 0.219 | 1.52 | 1.65 |
| Sn2–Te13 | 3.177 | 1 | 0.216 | 1.49 | 1.68 |
| Sn4–Te12 | 3.190 | 1 | 0.210 | 1.50 | 1.69 |
| Sn7–Te12 | 3.194 | 1 | 0.209 | 1.50 | 1.69 |
| Sn5–Te13 | 3.195 | 1 | 0.210 | 1.50 | 1.69 |
| Sn2–Te6 | 3.206 | 1 | 0.208 | 1.51 | 1.70 |
| Sn5–Te13 | 3.212 | 1 | 0.204 | 1.51 | 1.70 |
| Sn5–Te15 | 3.216 | 1 | 0.204 | 1.51 | 1.70 |
| Sn8–Te12 | 3.235 | 1 | 0.197 | 1.49 | 1.75 |
| Sn1–Te23 | 3.280 | 1 | 0.177 | 1.54 | 1.74 |
| Sn1–Te23 | 3.283 | 1 | 0.176 | 1.54 | 1.74 |
| Sn7–Te15 | 3.284 | 1 | 0.184 | 1.58 | 1.71 |
| Sn3–Te5 | 3.295 | 1 | 0.174 | 1.55 | 1.75 |
| Sn4–Te6 | 3.298 | 1 | 0.180 | 1.58 | 1.71 |
| Sn3–Te5 | 3.305 | 1 | 0.171 | 1.55 | 1.75 |
| Sn6–Te14 | 3.310 | 1 | 0.169 | 1.59 | 1.72 |
| Sn6–Te14 | 3.322 | 1 | 0.165 | 1.59 | 1.73 |
| Sn8–Te18 | 3.338 | 1 | 0.161 | 1.57 | 1.77 |
| Sn1–Te4 | 3.399 | 1 | 0.151 | 1.63 | 1.77 |
| Sn6–Te22 | 3.444 | 1 | 0.141 | 1.65 | 1.79 |
| Sn8–Te10 | 3.449 | 1 | 0.135 | 1.66 | 1.79 |
| Sn8–Te19 | 3.452 | 1 | 0.133 | 1.66 | 1.80 |
| Sn9–Te26 | 3.529 | 1 | 0.118 | 1.66 | 1.87 |
| Sn9–Te1 | 3.598 | 1 | 0.106 | 1.73 | 1.87 |
| Te1–Pb1 | 2.984 | 1 | 0.304 | 1.55 | 1.43 |
| Te1–Pb3 | 3.097 | 1 | 0.255 | 1.61 | 1.49 |
| Te23–Pb2 | 3.120 | 1 | 0.246 | 1.62 | 1.50 |
| Te10–Pb3 | 3.157 | 1 | 0.230 | 1.64 | 1.52 |
| Te9–Pb3 | 3.177 | 1 | 0.218 | 1.68 | 1.49 |
| Te21–Pb1 | 3.222 | 1 | 0.203 | 1.68 | 1.55 |
| Te3–Pb1 | 3.228 | 1 | 0.200 | 1.68 | 1.55 |
| Te4–Pb2 | 3.228 | 1 | 0.202 | 1.68 | 1.55 |
| Te4–Pb2 | 3.236 | 1 | 0.199 | 1.68 | 1.55 |
| Te22–Pb2 | 3.256 | 1 | 0.191 | 1.69 | 1.56 |
| Te22–Pb2 | 3.258 | 1 | 0.191 | 1.69 | 1.56 |
| Te21–Pb1 | 3.277 | 1 | 0.184 | 1.70 | 1.57 |
| Te3–Pb1 | 3.281 | 1 | 0.183 | 1.71 | 1.57 |
| Te24–Pb2 | 3.316 | 1 | 0.176 | 1.72 | 1.59 |
| Te24–Pb1 | 3.352 | 1 | 0.165 | 1.74 | 1.61 |
| Te1–Pb3 | 3.473 | 1 | 0.129 | 1.81 | 1.67 |
| Te10–Pb3 | 3.567 | 1 | 0.108 | 1.85 | 1.71 |
| Te17–Pb3 | 3.610 | 1 | 0.103 | 1.91 | 1.70 |
| Te8–Pb3 | 3.618 | 1 | 0.097 | 1.88 | 1.74 |
| Sr1–Te20 | 3.277 | 1 | 0.143 | 1.47 | 1.80 |
| Sr2–Te11 | 3.298 | 1 | 0.137 | 1.48 | 1.81 |
| Sr3–Te11 | 3.305 | 1 | 0.136 | 1.49 | 1.82 |
| Sr1–Te2 | 3.309 | 1 | 0.135 | 1.49 | 1.82 |
| Sr2–Te11 | 3.312 | 1 | 0.134 | 1.49 | 1.82 |
| Sr2–Te2 | 3.313 | 1 | 0.133 | 1.49 | 1.82 |
| Sr3–Te20 | 3.316 | 1 | 0.132 | 1.49 | 1.82 |
| Sr3–Te11 | 3.317 | 1 | 0.133 | 1.49 | 1.82 |
| Sr1–Te20 | 3.325 | 1 | 0.132 | 1.50 | 1.83 |
| Sr1–Te2 | 3.339 | 1 | 0.128 | 1.50 | 1.84 |
| Sr3–Te20 | 3.353 | 1 | 0.124 | 1.51 | 1.84 |
| Sr2–Te2 | 3.365 | 1 | 0.122 | 1.51 | 1.85 |
| Sr2–Te17 | 3.428 | 1 | 0.106 | 1.54 | 1.89 |
| Sr3–Te26 | 3.439 | 1 | 0.104 | 1.51 | 1.93 |
| Sr2–Te9 | 3.450 | 1 | 0.095 | 1.55 | 1.90 |
| Sr1–Te8 | 3.451 | 1 | 0.099 | 1.55 | 1.90 |
| Sr3–Te27 | 3.495 | 1 | 0.087 | 1.57 | 1.92 |
| Sr1–Te9 | 3.500 | 1 | 0.090 | 1.54 | 1.96 |
| Sr1–Te27 | 3.532 | 1 | 0.083 | 1.55 | 1.98 |
| Sr2–Te17 | 3.551 | 1 | 0.084 | 1.56 | 1.99 |
| Sr1–Te8 | 3.574 | 1 | 0.079 | 1.57 | 2.00 |
| Sr3–Te26 | 3.581 | 1 | 0.080 | 1.58 | 2.01 |
| Sr2–Te18 | 3.605 | 1 | 0.075 | 1.59 | 2.02 |
| Sr3–Te18 | 3.605 | 1 | 0.075 | 1.59 | 2.02 |
| Sr1–Te5 | 3.816 | 1 | 0.048 | 1.68 | 2.14 |
| Sr3–Te23 | 3.876 | 1 | 0.043 | 1.71 | 2.17 |
| Sr2–Te14 | 3.995 | 1 | 0.035 | 1.76 | 2.24 |
| Sr1–Sr1 | 4.474 | 1 | 0.038 | 2.24 | 2.24 |
| Sr2–Sr2 | 4.474 | 1 | 0.037 | 2.24 | 2.24 |
| Sr3–Sr3 | 4.474 | 1 | 0.037 | 2.24 | 2.24 |
| Sr2–Sr3 | 4.499 | 1 | 0.038 | 2.38 | 2.11 |
| Sr1–Sr2 | 4.549 | 1 | 0.038 | 2.46 | 2.09 |
| Sr1–Sr3 | 4.560 | 1 | 0.039 | 2.51 | 2.05 |

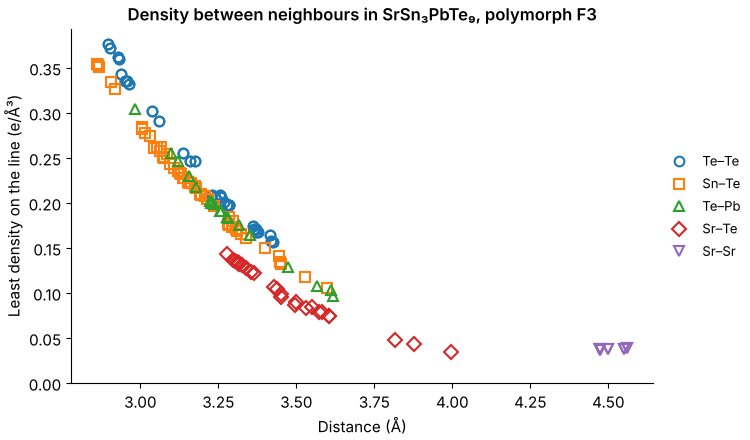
Ordering F3-48 (P1). The least electron density on the straight line between each pair of neighbours, against their distance.

This is the density in e/Å³ along the densest contact of each pair of elements, against the share of the way from the first atom to the second.

| Share | Te–Te, 2.90 Å | Sn–Te, 2.86 Å | Te–Pb, 2.98 Å | Sr–Te, 3.28 Å | Sr–Sr, 4.56 Å |
| --- | --- | --- | --- | --- | --- |
| 0.15 | 20.1 | 19.2 | 18.4 | 5.27 | 2.34 |
| 0.20 | 6.48 | 7.46 | 5.59 | 2.6 | 0.86 |
| 0.25 | 2.14 | 2.6 | 1.89 | 1.34 | 0.273 |
| 0.30 | 0.972 | 1.06 | 0.926 | 0.625 | 0.0959 |
| 0.35 | 0.608 | 0.568 | 0.602 | 0.296 | 0.0504 |
| 0.40 | 0.458 | 0.406 | 0.442 | 0.171 | 0.0407 |
| 0.45 | 0.392 | 0.356 | 0.351 | 0.143 | 0.0393 |
| 0.50 | 0.377 | 0.363 | 0.308 | 0.166 | 0.0392 |
| 0.55 | 0.405 | 0.409 | 0.315 | 0.223 | 0.0389 |
| 0.60 | 0.485 | 0.501 | 0.398 | 0.317 | 0.0401 |
| 0.65 | 0.646 | 0.67 | 0.627 | 0.462 | 0.0498 |
| 0.70 | 1.01 | 1.05 | 1.23 | 0.706 | 0.0955 |
| 0.75 | 2.16 | 2.27 | 2.9 | 1.28 | 0.273 |
| 0.80 | 6.48 | 6.83 | 7.58 | 3.53 | 0.86 |
| 0.85 | 20.1 | 20.8 | 19.1 | 13.2 | 2.34 |

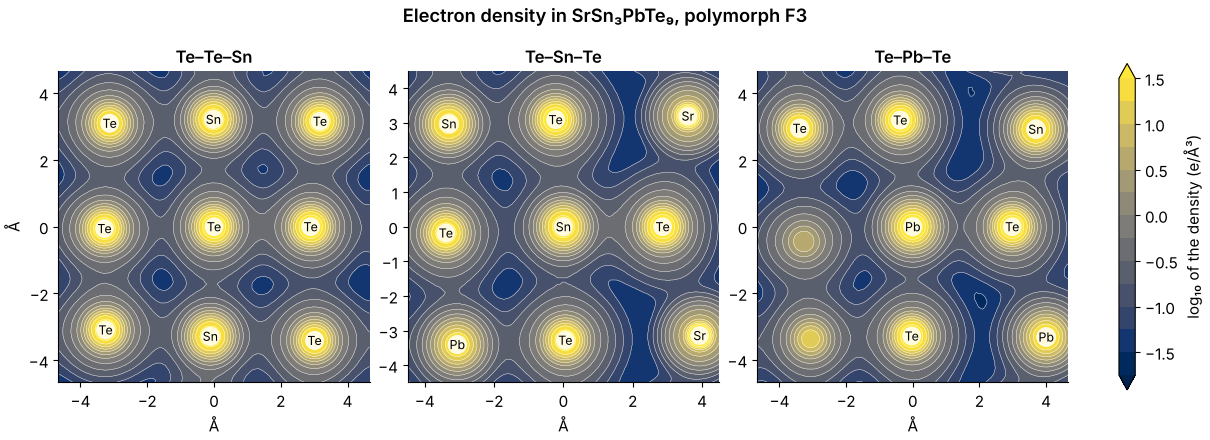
Ordering F3-48 (P1). The density of all electrons in planes through Te–Te–Sn, Te–Sn–Te and Te–Pb–Te, with contours a quarter of a decade apart. Atoms within 0.35 Å of a plane are labelled.

The electron localisation function, ELF, is near 1 where electrons pair, 0.5 in a uniform gas, and near 0 between closed shells. It was found from the smooth valence orbitals on a grid of 28×84×140 points, so it is only qualitative near a nucleus, and means nothing inside the cores. These are its values along the same lines.

| Share | Te–Te | Sn–Te | Te–Pb | Sr–Te | Sr–Sr |
| --- | --- | --- | --- | --- | --- |
| 0.25 | 0.72 | 0.22 | 0.82 | 0.86 | 0.44 |
| 0.30 | 0.73 | 0.32 | 0.85 | 0.71 | 0.07 |
| 0.35 | 0.72 | 0.34 | 0.85 | 0.33 | 0.03 |
| 0.40 | 0.70 | 0.37 | 0.80 | 0.11 | 0.04 |
| 0.45 | 0.68 | 0.51 | 0.69 | 0.13 | 0.05 |
| 0.50 | 0.68 | 0.68 | 0.51 | 0.42 | 0.06 |
| 0.55 | 0.73 | 0.77 | 0.35 | 0.75 | 0.05 |
| 0.60 | 0.78 | 0.81 | 0.32 | 0.86 | 0.04 |
| 0.65 | 0.82 | 0.82 | 0.40 | 0.90 | 0.03 |
| 0.70 | 0.83 | 0.80 | 0.39 | 0.89 | 0.07 |
| 0.75 | 0.82 | 0.75 | 0.25 | 0.87 | 0.46 |

| Pair | Mean ELF where the density is least |
| --- | --- |
| Te–Te | 0.48 |
| Sn–Te | 0.45 |
| Te–Pb | 0.31 |
| Sr–Te | 0.09 |
| Sr–Sr | 0.05 |

Its maxima above 0.6 that lie over 0.45 Å from every nucleus mark bonding pairs, lone pairs, or the closed outer shell of an anion or a cation. One this close to a heavy atom can lie inside its core. In a void with almost no density the function is unreliable. Those over 0.5 Å beyond the nearest atom's covalent radius aren't listed. This is the highest beside each site.

| Nearest site | ELF | Fractional position | Distance (Å) | Next nearest | Its distance (Å) |
| --- | --- | --- | --- | --- | --- |
| Te8 | 0.94 | 0.786 0.250 0.671 | 1.06 | Pb3 | 2.84 |
| Te18 | 0.93 | 0.286 0.750 0.664 | 0.99 | Sn8 | 2.57 |
| Te25 | 0.93 | 0.000 0.988 0.286 | 0.94 | Te24 | 2.50 |
| Te7 | 0.93 | 0.000 0.250 0.286 | 0.91 | Te24 | 2.55 |
| Te17 | 0.93 | 0.786 0.583 0.671 | 0.94 | Pb3 | 3.02 |
| Te26 | 0.93 | 0.786 0.917 0.671 | 0.93 | Sn9 | 2.89 |
| Te24 | 0.93 | 0.357 0.131 0.321 | 0.87 | Pb1 | 2.49 |
| Te9 | 0.92 | 0.286 0.440 0.764 | 1.06 | Sr1 | 2.75 |
| Te27 | 0.91 | 0.286 0.119 0.757 | 0.95 | Sr1 | 2.79 |
| Te23 | 0.90 | 0.321 0.012 0.957 | 1.01 | Sr3 | 2.87 |
| Te19 | 0.90 | 0.607 0.881 0.564 | 1.01 | Sn8 | 2.81 |
| Te2 | 0.90 | 0.964 0.429 0.864 | 1.08 | Sr1 | 2.24 |
| Te20 | 0.90 | 0.643 0.083 0.864 | 1.09 | Sr3 | 2.24 |
| Te14 | 0.90 | 0.321 0.690 0.964 | 0.98 | Sr2 | 3.05 |
| Te16 | 0.90 | 0.750 0.619 0.307 | 0.88 | Te12 | 2.82 |
| Te15 | 0.90 | 0.357 0.786 0.321 | 0.90 | Sn7 | 2.41 |
| Te6 | 0.90 | 0.357 0.476 0.321 | 0.94 | Sn4 | 2.39 |
| Te11 | 0.90 | 0.964 0.750 0.864 | 1.13 | Sr2 | 2.20 |
| Te10 | 0.90 | 0.607 0.536 0.564 | 1.03 | Pb3 | 2.81 |
| Te1 | 0.90 | 0.607 0.202 0.571 | 1.00 | Sn9 | 2.82 |
| Te5 | 0.89 | 0.286 0.345 0.957 | 1.08 | Sr1 | 2.74 |
| Sr1 | 0.89 | 0.250 0.298 0.864 | 0.68 | Te20 | 2.93 |
| Sr3 | 0.89 | 0.286 0.976 0.864 | 0.76 | Te23 | 3.12 |
| Sr2 | 0.89 | 0.357 0.655 0.857 | 0.68 | Te11 | 2.89 |
| Te13 | 0.88 | 0.679 0.512 0.143 | 0.96 | Sn2 | 2.22 |
| Te21 | 0.88 | 0.679 0.036 0.429 | 0.89 | Pb1 | 2.40 |
| Te3 | 0.87 | 0.679 0.298 0.436 | 0.94 | Pb1 | 2.40 |
| Te4 | 0.87 | 0.679 0.190 0.143 | 0.90 | Pb2 | 2.34 |
| Te12 | 0.87 | 0.857 0.679 0.471 | 0.94 | Sn8 | 2.30 |
| Te22 | 0.87 | 0.679 0.940 0.136 | 0.96 | Pb2 | 2.34 |

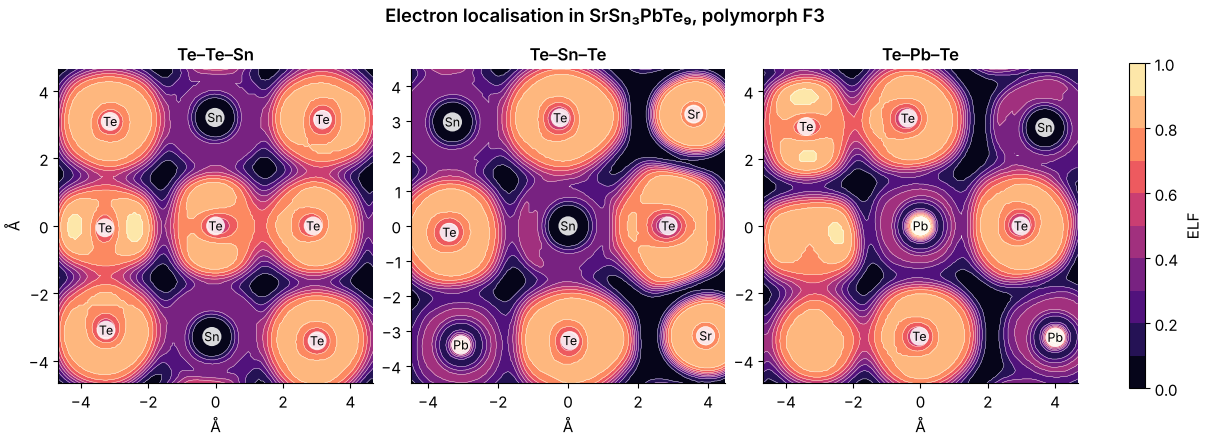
Ordering F3-48 (P1). The electron localisation function of the valence electrons in planes through Te–Te–Sn, Te–Sn–Te and Te–Pb–Te. Atoms within 0.35 Å of a plane are labelled, and values inside their cores mean nothing. Any specks or ragged edges where the density is low are numerical noise.

VASP averages an electron's electrostatic energy in the smooth density over a small sphere round each nucleus. Between atoms of one element, a lower energy tends to bind the core electrons more tightly. It isn't a core level, which also feels exchange and correlation, and the true shape of the atom's own shells inside its sphere. So calculated core levels can split by more or less. These are VASP's values in eV, with the atoms in order of atomic number.

```
 average (electrostatic) potential at core
       1 -60.8933       2 -60.8778       3 -60.9044       4 -81.2127       5 -81.3409
       6 -81.3433       7 -81.2383       8 -81.3328       9 -81.2019      10 -81.2470
      11 -81.2023      12 -81.2536      13 -93.6305      14 -93.2468      15 -94.1301
      16 -94.1536      17 -93.9566      18 -94.4138      19 -94.9997      20 -94.4790
      21 -94.3900      22 -93.7579      23 -93.1410      24 -94.0799      25 -94.3625
      26 -94.0155      27 -94.4180      28 -95.2066      29 -94.1536      30 -94.5031
      31 -93.8276      32 -93.1575      33 -94.1550      34 -94.1243      35 -93.9065
      36 -94.5643      37 -95.0027      38 -94.1745      39 -94.4465      40 -56.3811
      41 -56.5080      42 -56.5515
```

| Site | Energy at the core (eV) | Below the element's mean (eV) | Madelung potential of the Bader charges (V) | Of the nominal charges (V) |
| --- | --- | --- | --- | --- |
| Sr1 | -60.893 | 0.00 | -9.62 | -22.58 |
| Sr2 | -60.878 | -0.01 | -9.69 | -23.96 |
| Sr3 | -60.904 | +0.01 | -9.84 | -23.43 |
| Sn1 | -81.213 | -0.05 | -5.33 | -2.73 |
| Sn2 | -81.341 | +0.08 | -3.92 | -13.50 |
| Sn3 | -81.343 | +0.08 | -5.32 | -3.75 |
| Sn4 | -81.238 | -0.03 | -5.57 | -30.02 |
| Sn5 | -81.333 | +0.07 | -3.93 | -13.69 |
| Sn6 | -81.202 | -0.06 | -5.32 | -2.73 |
| Sn7 | -81.247 | -0.02 | -5.48 | -29.99 |
| Sn8 | -81.202 | -0.06 | -6.84 | -28.87 |
| Sn9 | -81.254 | -0.01 | -6.99 | -32.24 |
| Te1 | -93.630 | -0.53 | +3.91 | +18.92 |
| Te2 | -93.247 | -0.92 | +8.77 | +17.47 |
| Te3 | -94.130 | -0.03 | +3.94 | +13.04 |
| Te4 | -94.154 | -0.01 | +5.62 | +30.26 |
| Te5 | -93.957 | -0.21 | +5.97 | +43.96 |
| Te6 | -94.414 | +0.25 | +2.34 | -3.07 |
| Te7 | -95.000 | +0.84 | -0.86 | -7.31 |
| Te8 | -94.479 | +0.32 | +0.76 | -8.08 |
| Te9 | -94.390 | +0.23 | +1.53 | -7.46 |
| Te10 | -93.758 | -0.40 | +3.76 | +19.33 |
| Te11 | -93.141 | -1.02 | +9.02 | +17.24 |
| Te12 | -94.080 | -0.08 | +4.48 | +17.55 |
| Te13 | -94.362 | +0.20 | +5.45 | +31.82 |
| Te14 | -94.016 | -0.15 | +5.74 | +44.24 |
| Te15 | -94.418 | +0.26 | +2.34 | -3.18 |
| Te16 | -95.207 | +1.04 | -0.80 | -6.29 |
| Te17 | -94.154 | -0.01 | +1.27 | -9.26 |
| Te18 | -94.503 | +0.34 | +0.10 | -9.96 |
| Te19 | -93.828 | -0.34 | +3.62 | +19.42 |
| Te20 | -93.157 | -1.01 | +8.88 | +17.53 |
| Te21 | -94.155 | -0.01 | +3.84 | +12.80 |
| Te22 | -94.124 | -0.04 | +5.66 | +30.20 |
| Te23 | -93.906 | -0.26 | +5.80 | +44.86 |
| Te24 | -94.564 | +0.40 | +1.88 | -4.37 |
| Te25 | -95.003 | +0.84 | -0.85 | -7.42 |
| Te26 | -94.174 | +0.01 | +1.15 | -8.98 |
| Te27 | -94.447 | +0.28 | +1.31 | -7.02 |
| Pb1 | -56.381 | -0.10 | -5.20 | -30.13 |
| Pb2 | -56.508 | +0.03 | -3.90 | -11.71 |
| Pb3 | -56.551 | +0.07 | -7.06 | -31.63 |

The Madelung potentials are Ewald sums over point charges at the other nuclei. A higher one binds electrons more tightly, but it leaves out the atom's own charge and the shapes of its neighbours, so it need not follow small shifts. Their energy, E = ½ Σ qV, is -1.86 eV per atom with the Bader charges and -19.72 with the nominal ones.

### Ordering F3-301 (P1)

The cell has 42 atoms, and these vectors in Å, which fix the axes x, y and z and all fractional coordinates: a₁ = (4.4551, 0.0009, 0.0154); a₂ = (-0.0095, 13.5809, 0.0144); a₃ = (-0.2611, -4.5219, 22.8419). The density is that of r²SCAN+rVV10 in VASP at 600 eV, on an 8×3×2 mesh of k-points, and is tabulated on a grid of 64×200×360 points.

```
       N       E                     dE             d eps       ncg     rms          rms(c)
DAV:   1    -0.122316807464E+04   -0.12232E+04   -0.10704E+02 21056   0.638E+01    0.365E+01
DAV:   2    -0.165893621368E+04   -0.43577E+03   -0.10639E+03 20688   0.114E+02    0.898E+01
DAV:   3    -0.118759329525E+04    0.47134E+03   -0.38871E+02 22280   0.145E+02    0.416E+01
DAV:   4    -0.113772071950E+04    0.49873E+02   -0.11033E+02 22312   0.380E+01    0.243E+01
DAV:   5    -0.114185730409E+04   -0.41366E+01   -0.40095E+01 22360   0.221E+01    0.189E+01
DAV:   6    -0.114347528415E+04   -0.16180E+01   -0.15995E+01 22904   0.149E+01    0.158E+01
DAV:   7    -0.114451264359E+04   -0.10374E+01   -0.79317E+00 22640   0.792E+00    0.986E+00
DAV:   8    -0.114501336631E+04   -0.50072E+00   -0.38892E+00 21944   0.853E+00    0.423E+00
DAV:   9    -0.114501004916E+04    0.33171E-02   -0.17431E+00 21584   0.523E+00    0.387E+00
DAV:  10    -0.114500258432E+04    0.74648E-02   -0.63090E-01 21936   0.275E+00    0.303E+00
DAV:  11    -0.114502169265E+04   -0.19108E-01   -0.23606E-01 23032   0.129E+00    0.285E+00
DAV:  12    -0.114504071356E+04   -0.19021E-01   -0.69674E-02 19536   0.883E-01    0.281E+00
DAV:  13    -0.114503557133E+04    0.51422E-02   -0.26140E-02 21624   0.518E-01    0.280E+00
DAV:  14    -0.114505934214E+04   -0.23771E-01   -0.33389E-02 21368   0.108E+00    0.294E+00
DAV:  15    -0.114499413635E+04    0.65206E-01   -0.74025E-02 21328   0.185E+00    0.290E+00
DAV:  16    -0.114499995793E+04   -0.58216E-02   -0.35297E-01 21696   0.371E+00    0.657E+00
DAV:  17    -0.114497749948E+04    0.22458E-01   -0.13801E-01 21904   0.161E+00    0.600E+00
DAV:  18    -0.114500211543E+04   -0.24616E-01   -0.14170E-02 22216   0.121E+00    0.659E+00
DAV:  19    -0.114499815171E+04    0.39637E-02   -0.43504E-03 21960   0.447E-01    0.650E+00
DAV:  20    -0.114503551638E+04   -0.37365E-01   -0.22787E-02 20760   0.137E+00    0.752E+00
DAV:  21    -0.114498377208E+04    0.51744E-01   -0.35121E-02 20272   0.927E-01    0.665E+00
DAV:  22    -0.114493600893E+04    0.47763E-01   -0.63303E-02 20280   0.108E+00    0.543E+00
DAV:  23    -0.114491368150E+04    0.22327E-01   -0.47075E-02 22008   0.114E+00    0.414E+00
DAV:  24    -0.114491214983E+04    0.15317E-02   -0.12072E-02 22544   0.627E-01    0.384E+00
DAV:  25    -0.114490523335E+04    0.69165E-02   -0.10624E-02 21304   0.784E-01    0.260E+00
DAV:  26    -0.114490523029E+04    0.30693E-05   -0.51158E-03 21888   0.329E-01    0.238E+00
DAV:  27    -0.114490495819E+04    0.27210E-03   -0.59564E-04 20304   0.168E-01    0.224E+00
DAV:  28    -0.114490292745E+04    0.20307E-02   -0.44314E-03 20848   0.464E-01    0.128E+00
DAV:  29    -0.114490499128E+04   -0.20638E-02   -0.20823E-02 19176   0.662E-01    0.807E-01
DAV:  30    -0.114490600542E+04   -0.10141E-02   -0.53504E-03 21576   0.336E-01    0.102E+00
DAV:  31    -0.114490534661E+04    0.65881E-03   -0.37579E-04 17336   0.157E-01    0.954E-01
DAV:  32    -0.114490401942E+04    0.13272E-02   -0.77461E-04 19408   0.154E-01    0.709E-01
DAV:  33    -0.114490352974E+04    0.48967E-03   -0.10670E-03 17088   0.162E-01    0.530E-01
DAV:  34    -0.114490291516E+04    0.61458E-03   -0.15967E-03 20800   0.211E-01    0.234E-01
DAV:  35    -0.114490290900E+04    0.61595E-05   -0.45407E-04 17376   0.114E-01    0.202E-01
DAV:  36    -0.114490290000E+04    0.90070E-05   -0.12979E-05  8912   0.406E-02
   1 F= -.11449029E+04 E0= -.11448714E+04  d E =-.629856E-01
```

This is critic2's table, with the atoms in order of atomic number. Volumes are in bohr³, each of 0.14818 Å³. The last column has the valence electrons in each basin, and the columns cp, ncp and mult, which label the sites, aren't used. Nor are Pop and Lap, the sums of the whole density and its Laplacian, which the cusps spoil.

```
* Integrated atomic properties
# Integrable properties 1 to 4
# Id   cp   ncp   Name  Z   mult     Volume            Pop             Lap          electrons
  1    1    1      Sr   38  --   1.36426488E+02  3.60133777E+01  7.22830962E-01  8.54233723E+00
  2    2    2      Sr   38  --   1.36310367E+02  3.58101287E+01 -1.17005847E-01  8.54101246E+00
  3    3    3      Sr   38  --   1.35864676E+02  3.49291083E+01  2.96812050E-01  8.54188444E+00
  4    4    4      Sn   50  --   1.80702194E+02  4.89657879E+01 -1.19355787E-01  1.32700907E+01
  5    5    5      Sn   50  --   1.80868072E+02  4.81329484E+01  1.30304044E+00  1.32637974E+01
  6    6    6      Sn   50  --   1.70698910E+02  4.74538699E+01  4.80024312E-01  1.32869975E+01
  7    7    7      Sn   50  --   1.76848648E+02  4.76505067E+01 -6.72209762E-01  1.33234445E+01
  8    8    8      Sn   50  --   1.71757781E+02  4.71944636E+01  7.33028550E-01  1.33045061E+01
  9    9    9      Sn   50  --   1.71043862E+02  4.73433131E+01  1.22632102E-01  1.32850325E+01
  10   10   10     Sn   50  --   1.75727800E+02  7.29788899E+01  2.81913887E+00  1.33163784E+01
  11   11   11     Sn   50  --   1.71910133E+02  4.73094814E+01  7.99451020E-01  1.33080965E+01
  12   12   12     Sn   50  --   1.78008863E+02  4.88100643E+01 -7.11792211E-01  1.33246697E+01
  13   13   13     Te   52  --   3.07471948E+02  5.14615919E+01 -1.11306348E+00  7.12050576E+00
  14   14   14     Te   52  --   2.63471206E+02  5.10294978E+01  1.86102953E-01  6.62329153E+00
  15   15   15     Te   52  --   2.60074830E+02  5.28771571E+01  3.49859512E-01  6.51481334E+00
  16   16   16     Te   52  --   2.54479702E+02  5.13032193E+01  1.35826608E-01  6.56242814E+00
  17   17   17     Te   52  --   2.67984309E+02  5.28673396E+01 -6.69368742E-01  6.65778453E+00
  18   18   18     Te   52  --   2.32808459E+02  5.03562236E+01  1.32752475E-02  6.21880628E+00
  19   19   19     Te   52  --   2.09822970E+02  5.04725771E+01  8.55781266E-01  5.87143361E+00
  20   20   20     Te   52  --   2.28336894E+02  5.33716137E+01 -3.83842264E-01  6.35282135E+00
  21   21   21     Te   52  --   2.35959553E+02  5.04904524E+01 -2.86912350E-01  6.37366720E+00
  22   22   22     Te   52  --   3.10590241E+02  5.26232755E+01  1.50295828E+00  7.12655031E+00
  23   23   23     Te   52  --   2.65714072E+02  5.01680179E+01 -9.76008587E-02  6.64232692E+00
  24   24   24     Te   52  --   2.68384754E+02  5.08595748E+01 -9.82311044E-01  6.56493590E+00
  25   25   25     Te   52  --   2.49008461E+02  5.04381370E+01 -9.45274640E-01  6.52742279E+00
  26   26   26     Te   52  --   2.60244713E+02  5.72611828E+01  2.48075303E+00  6.64657883E+00
  27   27   27     Te   52  --   2.36708762E+02  5.06130236E+01 -3.48476608E+00  6.24903176E+00
  28   28   28     Te   52  --   2.03065329E+02  4.94864997E+01  2.64285858E-02  5.81401145E+00
  29   29   29     Te   52  --   2.29644945E+02  5.13343259E+01 -5.53474238E-01  6.31288112E+00
  30   30   30     Te   52  --   2.36445911E+02  5.38736939E+01 -1.63983838E+00  6.37234628E+00
  31   31   31     Te   52  --   3.08832037E+02  5.17578644E+01  1.02966736E+00  7.14748751E+00
  32   32   32     Te   52  --   2.67504153E+02  5.15036491E+01 -9.94043318E-01  6.65452228E+00
  33   33   33     Te   52  --   2.68862598E+02  5.06020418E+01 -1.51929755E-01  6.57719249E+00
  34   34   34     Te   52  --   2.49571135E+02  5.13388317E+01  1.30119612E-01  6.52018121E+00
  35   35   35     Te   52  --   2.68598009E+02  5.05717861E+01 -1.96249081E+00  6.66675510E+00
  36   36   36     Te   52  --   2.27612419E+02  5.06569184E+01 -1.62028476E-02  6.15531309E+00
  37   37   37     Te   52  --   2.10023567E+02  5.02594283E+01 -1.46482999E-02  5.87205465E+00
  38   38   38     Te   52  --   2.28316740E+02  5.06938841E+01 -1.72308843E-01  6.35048003E+00
  39   39   39     Te   52  --   2.29528129E+02  5.06903707E+01 -1.67025800E+00  6.32825959E+00
  40   40   40     Pb   82  --   1.86797549E+02  1.00888540E+02  1.95170177E+00  1.52294626E+01
  41   41   41     Pb   82  --   1.88711921E+02  7.61999380E+01  2.45119009E-01  1.53260543E+01
  42   42   42     Pb   82  --   1.87950663E+02  7.63154088E+01  5.74146023E-01  1.53123520E+01
------------------------------------------------------------------------------------------------
  Sum                            9.32869377E+03  2.20495801E+03 -1.06974429E-11  3.66000000E+02
```

critic2 took 13.8 s, reading the grids included, with 16 threads (Intel(R) Xeon(R) Processor).

The basins hold 366.000 of the cell's 366 valence electrons, and fill 1382.37 of its 1382.37 Å³. An atom's charge is the valence count that the calculation gives it, less the electrons N in its basin. Its radius is that of a sphere of the basin's volume.

| Site | Atoms | Fractional position | Valence | N | Charge (e) | Volume (Å³) | Radius (Å) |
| --- | --- | --- | --- | --- | --- | --- | --- |
| Sr1 | 1 | 0.857 0.388 0.598 | 10 | 8.542 | +1.458 | 20.22 | 1.69 |
| Sr2 | 1 | 0.858 0.722 0.597 | 10 | 8.541 | +1.459 | 20.20 | 1.69 |
| Sr3 | 1 | 0.867 0.053 0.595 | 10 | 8.542 | +1.458 | 20.13 | 1.69 |
| Sn1 | 1 | 0.171 0.299 0.831 | 14 | 13.270 | +0.730 | 26.78 | 1.86 |
| Sn2 | 1 | 0.182 0.635 0.841 | 14 | 13.264 | +0.736 | 26.80 | 1.86 |
| Sn3 | 1 | 0.353 0.167 0.427 | 14 | 13.287 | +0.713 | 25.29 | 1.82 |
| Sn4 | 1 | 0.331 0.402 0.140 | 14 | 13.323 | +0.677 | 26.21 | 1.84 |
| Sn5 | 1 | 0.838 0.522 0.999 | 14 | 13.305 | +0.695 | 25.45 | 1.82 |
| Sn6 | 1 | 0.355 0.497 0.426 | 14 | 13.285 | +0.715 | 25.35 | 1.82 |
| Sn7 | 1 | 0.330 0.735 0.139 | 14 | 13.316 | +0.684 | 26.04 | 1.84 |
| Sn8 | 1 | 0.836 0.851 0.999 | 14 | 13.308 | +0.692 | 25.47 | 1.83 |
| Sn9 | 1 | 0.332 0.070 0.138 | 14 | 13.325 | +0.675 | 26.38 | 1.85 |
| Te1 | 1 | 0.360 0.208 0.554 | 6 | 7.120 | -1.120 | 45.56 | 2.22 |
| Te2 | 1 | 0.768 0.478 0.873 | 6 | 6.623 | -0.623 | 39.04 | 2.10 |
| Te3 | 1 | 0.855 0.330 0.419 | 6 | 6.515 | -0.515 | 38.54 | 2.10 |
| Te4 | 1 | 0.831 0.239 0.149 | 6 | 6.562 | -0.562 | 37.71 | 2.08 |
| Te5 | 1 | 0.331 0.364 0.006 | 6 | 6.658 | -0.658 | 39.71 | 2.12 |
| Te6 | 1 | 0.323 0.454 0.281 | 6 | 6.219 | -0.219 | 34.50 | 2.02 |
| Te7 | 1 | 0.827 0.284 0.287 | 6 | 5.871 | +0.129 | 31.09 | 1.95 |
| Te8 | 1 | 0.829 0.259 0.714 | 6 | 6.353 | -0.353 | 33.84 | 2.01 |
| Te9 | 1 | 0.339 0.429 0.716 | 6 | 6.374 | -0.374 | 34.97 | 2.03 |
| Te10 | 1 | 0.357 0.540 0.554 | 6 | 7.127 | -1.127 | 46.02 | 2.22 |
| Te11 | 1 | 0.773 0.812 0.874 | 6 | 6.642 | -0.642 | 39.37 | 2.11 |
| Te12 | 1 | 0.860 0.657 0.418 | 6 | 6.565 | -0.565 | 39.77 | 2.12 |
| Te13 | 1 | 0.835 0.572 0.145 | 6 | 6.527 | -0.527 | 36.90 | 2.07 |
| Te14 | 1 | 0.330 0.689 0.003 | 6 | 6.647 | -0.647 | 38.56 | 2.10 |
| Te15 | 1 | 0.322 0.780 0.279 | 6 | 6.249 | -0.249 | 35.08 | 2.03 |
| Te16 | 1 | 0.883 0.617 0.282 | 6 | 5.814 | +0.186 | 30.09 | 1.93 |
| Te17 | 1 | 0.890 0.595 0.718 | 6 | 6.313 | -0.313 | 34.03 | 2.01 |
| Te18 | 1 | 0.341 0.759 0.716 | 6 | 6.372 | -0.372 | 35.04 | 2.03 |
| Te19 | 1 | 0.360 0.874 0.557 | 6 | 7.147 | -1.147 | 45.76 | 2.22 |
| Te20 | 1 | 0.767 0.148 0.870 | 6 | 6.654 | -0.654 | 39.64 | 2.12 |
| Te21 | 1 | 0.856 0.003 0.418 | 6 | 6.577 | -0.577 | 39.84 | 2.12 |
| Te22 | 1 | 0.830 0.904 0.146 | 6 | 6.520 | -0.520 | 36.98 | 2.07 |
| Te23 | 1 | 0.333 0.017 0.005 | 6 | 6.667 | -0.667 | 39.80 | 2.12 |
| Te24 | 1 | 0.389 0.117 0.282 | 6 | 6.155 | -0.155 | 33.73 | 2.00 |
| Te25 | 1 | 0.825 0.954 0.282 | 6 | 5.872 | +0.128 | 31.12 | 1.95 |
| Te26 | 1 | 0.831 0.928 0.714 | 6 | 6.351 | -0.351 | 33.83 | 2.01 |
| Te27 | 1 | 0.387 0.093 0.714 | 6 | 6.328 | -0.328 | 34.01 | 2.01 |
| Pb1 | 1 | 0.203 0.970 0.834 | 16 | 15.229 | +0.771 | 27.68 | 1.88 |
| Pb2 | 1 | 0.836 0.189 0.000 | 16 | 15.326 | +0.674 | 27.96 | 1.88 |
| Pb3 | 1 | 0.357 0.832 0.426 | 16 | 15.312 | +0.688 | 27.85 | 1.88 |

For an error bar the charges were found again in r²SCAN with lighter settings: 500 eV, a 5×2×1 mesh, a grid of 54×160×288 points and no rVV10.

```
* Integrated atomic properties
# Integrable properties 1 to 4
# Id   cp   ncp   Name  Z   mult     Volume            Pop             Lap          electrons
  1    1    1      Sr   38  --   1.36579921E+02  3.76303921E+01 -9.51388165E-01  8.53900467E+00
  2    2    2      Sr   38  --   1.36469685E+02  3.48625565E+01  1.95794932E-01  8.53820140E+00
  3    3    3      Sr   38  --   1.36020047E+02  3.48311706E+01  3.47558344E-01  8.53885353E+00
  4    4    4      Sn   50  --   1.80499632E+02  4.77553814E+01  3.24875483E-01  1.32607383E+01
  5    5    5      Sn   50  --   1.80571105E+02  4.69387893E+01 -6.45375847E-01  1.32537806E+01
  6    6    6      Sn   50  --   1.70699064E+02  4.84409180E+01  1.07594894E+00  1.32832992E+01
  7    7    7      Sn   50  --   1.76714231E+02  4.77235091E+01  7.10870173E-01  1.33130112E+01
  8    8    8      Sn   50  --   1.71768963E+02  4.64758107E+01  6.05526592E-01  1.32980415E+01
  9    9    9      Sn   50  --   1.71038432E+02  4.74288627E+01  1.47676264E-02  1.32811402E+01
  10   10   10     Sn   50  --   1.75475361E+02  4.82916644E+01 -6.97851370E-01  1.33019570E+01
  11   11   11     Sn   50  --   1.71918942E+02  4.84435518E+01  1.68531795E-03  1.33025092E+01
  12   12   12     Sn   50  --   1.77866956E+02  5.07718315E+01  1.06179930E-01  1.33143978E+01
  13   13   13     Te   52  --   3.07207853E+02  4.97388292E+01 -6.81220452E-01  7.11458392E+00
  14   14   14     Te   52  --   2.63222711E+02  4.89543396E+01 -4.53945519E-01  6.61783905E+00
  15   15   15     Te   52  --   2.59991110E+02  5.50138566E+01 -9.92108590E-01  6.51387221E+00
  16   16   16     Te   52  --   2.54390892E+02  5.15636646E+01  8.81782715E-01  6.56146745E+00
  17   17   17     Te   52  --   2.67681120E+02  5.12721296E+01  3.80535496E-01  6.65421802E+00
  18   18   18     Te   52  --   2.32765471E+02  4.93761506E+01 -2.14023555E-01  6.22207316E+00
  19   19   19     Te   52  --   2.09729794E+02  4.86829095E+01 -4.40805544E-01  5.87433921E+00
  20   20   20     Te   52  --   2.28919588E+02  4.93983607E+01  1.62640303E+00  6.37401003E+00
  21   21   21     Te   52  --   2.36679132E+02  4.98742181E+01 -1.54412858E+00  6.39619144E+00
  22   22   22     Te   52  --   3.10277508E+02  4.99165927E+01 -5.99371871E-02  7.11945455E+00
  23   23   23     Te   52  --   2.65489306E+02  5.15992873E+01 -6.24348710E-02  6.63701264E+00
  24   24   24     Te   52  --   2.68059412E+02  4.98469858E+01  1.13456806E+00  6.55862191E+00
  25   25   25     Te   52  --   2.49060996E+02  5.06632340E+01 -1.10182133E+00  6.53101709E+00
  26   26   26     Te   52  --   2.59764642E+02  5.19415274E+01  3.03696888E-01  6.64008082E+00
  27   27   27     Te   52  --   2.36634061E+02  5.01273976E+01  8.64641312E-01  6.25245677E+00
  28   28   28     Te   52  --   2.03158631E+02  4.90783194E+01  1.08245442E-01  5.81867757E+00
  29   29   29     Te   52  --   2.30110318E+02  5.29346511E+01 -3.83872871E-01  6.33097756E+00
  30   30   30     Te   52  --   2.37128804E+02  4.88605040E+01  1.58367513E-01  6.39427605E+00
  31   31   31     Te   52  --   3.08464830E+02  5.02889372E+01  1.01173535E+00  7.13877680E+00
  32   32   32     Te   52  --   2.67445020E+02  4.91800089E+01  2.14365045E+00  6.65374416E+00
  33   33   33     Te   52  --   2.68561157E+02  4.93434189E+01  1.02119344E+00  6.57192204E+00
  34   34   34     Te   52  --   2.49639216E+02  5.22615767E+01  1.25119169E+00  6.52411994E+00
  35   35   35     Te   52  --   2.68294254E+02  5.15723257E+01 -1.26431895E-01  6.66328580E+00
  36   36   36     Te   52  --   2.27835544E+02  5.18732883E+01 -1.08381733E+00  6.16289393E+00
  37   37   37     Te   52  --   2.09896993E+02  4.86530391E+01  4.71968960E-01  5.87362546E+00
  38   38   38     Te   52  --   2.28939055E+02  4.96854249E+01 -1.24372214E+00  6.37240503E+00
  39   39   39     Te   52  --   2.30118430E+02  5.39856962E+01  1.58410075E+00  6.34818405E+00
  40   40   40     Pb   82  --   1.86626492E+02  1.01025471E+02 -1.14619282E+00  1.52205069E+01
  41   41   41     Pb   82  --   1.88847650E+02  9.45806455E+01 -4.09739682E+00  1.53235205E+01
  42   42   42     Pb   82  --   1.88131443E+02  7.92529540E+01 -3.98813558E-01  1.53109150E+01
------------------------------------------------------------------------------------------------
  Sum                            9.32869377E+03  2.18014018E+03 -2.28567720E-11  3.66000004E+02
```

critic2 took 10.0 s, reading the grids included, with 16 threads (AMD EPYC).

The error bar is the size of the change in each element's mean. It covers the settings, but neither the functional nor the choice of how to divide space.

| Element | First run (e) | Lighter settings (e) | ± |
| --- | --- | --- | --- |
| Sr | +1.458 | +1.461 | 0.003 |
| Sn | +0.702 | +0.710 | 0.008 |
| Te | -0.475 | -0.479 | 0.004 |
| Pb | +0.711 | +0.715 | 0.004 |

Hirshfeld's rule divides space otherwise. It shares the density at each point among the atoms in proportion to their free, neutral densities, and usually gives smaller charges. Here it was applied to the smooth valence density of the first run.

```
* Integrated atomic properties
# Integrable properties 1 to 4
# Id   cp   ncp   Name  Z   mult     Volume            Pop             Lap          electrons
  1    1    1      Sr   38  --   2.47015963E+02  3.73456651E+01  1.85753513E+00  9.80068733E+00
  2    2    2      Sr   38  --   2.47328334E+02  3.71431995E+01  1.85766491E+00  9.79993420E+00
  3    3    3      Sr   38  --   2.45797299E+02  3.62635006E+01  1.86272046E+00  9.80155491E+00
  4    4    4      Sn   50  --   2.21633739E+02  4.95381995E+01  6.54325048E-01  1.38057365E+01
  5    5    5      Sn   50  --   2.22143125E+02  4.87083254E+01  6.59055336E-01  1.38030570E+01
  6    6    6      Sn   50  --   2.12983226E+02  4.80289138E+01  5.92431963E-01  1.38197987E+01
  7    7    7      Sn   50  --   2.16861953E+02  4.82056560E+01  6.28096401E-01  1.38405121E+01
  8    8    8      Sn   50  --   2.12432857E+02  4.77609557E+01  5.91424757E-01  1.38292125E+01
  9    9    9      Sn   50  --   2.13608828E+02  4.79187337E+01  5.98006208E-01  1.38185895E+01
  10   10   10     Sn   50  --   2.15604858E+02  7.35382810E+01  6.21778806E-01  1.38373444E+01
  11   11   11     Sn   50  --   2.12400089E+02  4.78751825E+01  5.87855968E-01  1.38318723E+01
  12   12   12     Sn   50  --   2.17995137E+02  4.93616157E+01  6.25785063E-01  1.38387221E+01
  13   13   13     Te   52  --   2.31059037E+02  5.05508441E+01 -1.10288900E+00  6.26188572E+00
  14   14   14     Te   52  --   2.29043756E+02  5.05419779E+01 -4.82514020E-01  6.16965917E+00
  15   15   15     Te   52  --   2.24046617E+02  5.24305912E+01 -5.28104891E-01  6.09557747E+00
  16   16   16     Te   52  --   2.21666480E+02  5.08631836E+01 -4.78057546E-01  6.15018390E+00
  17   17   17     Te   52  --   2.28199527E+02  5.23582675E+01 -5.16793994E-01  6.18169589E+00
  18   18   18     Te   52  --   2.19525044E+02  5.01994035E+01 -2.03535828E-01  6.07178378E+00
  19   19   19     Te   52  --   2.13223964E+02  5.05234239E+01  3.49180310E-04  5.92425995E+00
  20   20   20     Te   52  --   2.05363302E+02  5.30203140E+01 -4.83631917E-01  6.02507249E+00
  21   21   21     Te   52  --   2.11319922E+02  5.01543024E+01 -4.87992991E-01  6.05728801E+00
  22   22   22     Te   52  --   2.32770484E+02  5.17091601E+01 -1.10638422E+00  6.26385926E+00
  23   23   23     Te   52  --   2.29946318E+02  4.96818149E+01 -4.54806489E-01  6.18914497E+00
  24   24   24     Te   52  --   2.28311078E+02  5.03965729E+01 -5.03274252E-01  6.12838280E+00
  25   25   25     Te   52  --   2.18809829E+02  5.00167722E+01 -4.73966317E-01  6.13425643E+00
  26   26   26     Te   52  --   2.22475280E+02  5.67483792E+01 -5.68035643E-01  6.16807870E+00
  27   27   27     Te   52  --   2.21542639E+02  5.04387954E+01 -2.00291764E-01  6.08485725E+00
  28   28   28     Te   52  --   2.09950451E+02  4.95559194E+01  3.87658632E-02  5.88557048E+00
  29   29   29     Te   52  --   2.08029609E+02  5.10045990E+01 -4.48522626E-01  6.00487587E+00
  30   30   30     Te   52  --   2.11820731E+02  5.35399826E+01 -4.79899923E-01  6.05810458E+00
  31   31   31     Te   52  --   2.31124119E+02  5.08474243E+01 -1.07828922E+00  6.28891891E+00
  32   32   32     Te   52  --   2.30491917E+02  5.10283219E+01 -4.18842642E-01  6.21075524E+00
  33   33   33     Te   52  --   2.28027098E+02  5.01282623E+01 -5.14638618E-01  6.13037923E+00
  34   34   34     Te   52  --   2.19460838E+02  5.09224197E+01 -4.70344921E-01  6.13145408E+00
  35   35   35     Te   52  --   2.28029191E+02  5.00565032E+01 -5.23683739E-01  6.18431395E+00
  36   36   36     Te   52  --   2.17733772E+02  5.05287902E+01 -1.66012750E-01  6.03627740E+00
  37   37   37     Te   52  --   2.13796322E+02  5.03102759E+01  2.08321524E-03  5.92486440E+00
  38   38   38     Te   52  --   2.05831893E+02  5.03561224E+01 -4.57396895E-01  6.03510140E+00
  39   39   39     Te   52  --   2.07467754E+02  5.03709914E+01 -4.58610625E-01  6.02859576E+00
  40   40   40     Pb   82  --   2.30863057E+02  1.01448915E+02  5.64903742E-01  1.57568034E+01
  41   41   41     Pb   82  --   2.31360854E+02  7.67101403E+01  4.34795335E-01  1.58018488E+01
  42   42   42     Pb   82  --   2.31597486E+02  7.68273063E+01  4.28943451E-01  1.57891290E+01
------------------------------------------------------------------------------------------------
  Sum                            9.32869377E+03  2.20495801E+03  1.03036940E-09  3.66000000E+02
```

critic2 took 28.1 s, reading the grids included, with 16 threads (Intel(R) Xeon(R) Processor).

| Element | Valence | Mean N | Hirshfeld charge (e) | Bader charge (e) |
| --- | --- | --- | --- | --- |
| Sr | 10 | 9.801 | +0.199 | +1.458 |
| Sn | 14 | 13.825 | +0.175 | +0.702 |
| Te | 6 | 6.105 | -0.105 | -0.475 |
| Pb | 16 | 15.783 | +0.217 | +0.711 |

The nominal charges are oxidation states that were assumed with the composition, and not calculated, so they need not be this structure's. Against them the mean Bader charges are Sr +1.46 for +2 (73%), Sn +0.70 for +4 (18%), Te -0.47 for -2 (24%) and Pb +0.71 for +4 (18%).

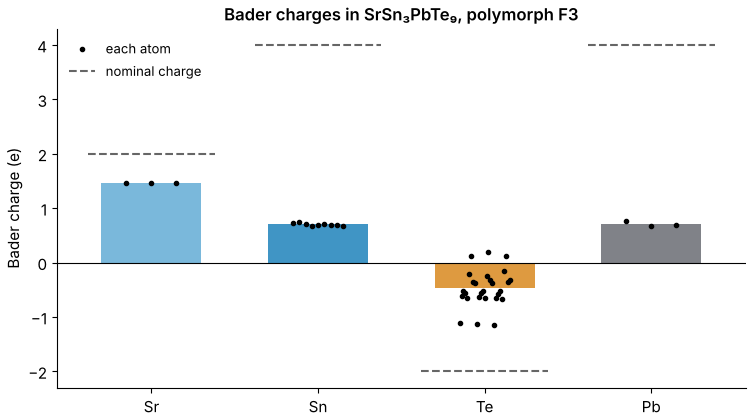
Ordering F3-301 (P1). The Bader charge of each atom (dots) and each element's mean (bars), with the assumed nominal charges (dashed).

Neighbours are pairs with no third atom in the sphere that they span, and within 1.2 times either atom's nearest distance, with each distance scaled by the two covalent radii. A contact with under a fifth of the density of the densest one between the same elements is left out, as is one whose line dips twice. Along each pair's straight line the density of all electrons was interpolated, and its least value found. That lies close to the bond critical point of an unbent bond. It is low where closed shells touch, and higher where electrons are shared. Its place divides the distance into two radii.

| Pair | Distance (Å) | In the cell | Least density (e/Å³) | First radius (Å) | Second radius (Å) |
| --- | --- | --- | --- | --- | --- |
| Te24–Te25 | 2.944 | 1 | 0.352 | 1.47 | 1.47 |
| Te16–Te6 | 2.952 | 1 | 0.347 | 1.51 | 1.45 |
| Te15–Te16 | 2.970 | 1 | 0.337 | 1.46 | 1.51 |
| Te24–Te7 | 2.977 | 1 | 0.335 | 1.49 | 1.49 |
| Te27–Te8 | 2.990 | 1 | 0.318 | 1.50 | 1.50 |
| Te26–Te27 | 2.993 | 1 | 0.317 | 1.50 | 1.50 |
| Te17–Te9 | 3.007 | 1 | 0.308 | 1.53 | 1.47 |
| Te17–Te18 | 3.011 | 1 | 0.305 | 1.54 | 1.48 |
| Te3–Te7 | 3.024 | 1 | 0.309 | 1.54 | 1.48 |
| Te22–Te25 | 3.108 | 1 | 0.270 | 1.59 | 1.52 |
| Te12–Te16 | 3.110 | 1 | 0.271 | 1.59 | 1.52 |
| Te21–Te25 | 3.119 | 1 | 0.265 | 1.59 | 1.53 |
| Te13–Te16 | 3.135 | 1 | 0.260 | 1.60 | 1.54 |
| Te4–Te7 | 3.164 | 1 | 0.244 | 1.61 | 1.55 |
| Te18–Te26 | 3.169 | 1 | 0.233 | 1.55 | 1.62 |
| Te8–Te9 | 3.175 | 1 | 0.231 | 1.62 | 1.56 |
| Te6–Te7 | 3.217 | 1 | 0.224 | 1.64 | 1.58 |
| Te8–Te9 | 3.230 | 1 | 0.214 | 1.58 | 1.65 |
| Te15–Te25 | 3.230 | 1 | 0.218 | 1.65 | 1.58 |
| Te18–Te26 | 3.230 | 1 | 0.214 | 1.65 | 1.58 |
| Te6–Te7 | 3.245 | 1 | 0.212 | 1.56 | 1.69 |
| Te15–Te25 | 3.246 | 1 | 0.211 | 1.59 | 1.66 |
| Te17–Te18 | 3.321 | 1 | 0.183 | 1.66 | 1.66 |
| Te17–Te9 | 3.328 | 1 | 0.182 | 1.66 | 1.66 |
| Te16–Te6 | 3.331 | 1 | 0.185 | 1.67 | 1.67 |
| Te26–Te27 | 3.341 | 1 | 0.177 | 1.70 | 1.64 |
| Te24–Te25 | 3.345 | 1 | 0.180 | 1.64 | 1.71 |
| Te27–Te8 | 3.353 | 1 | 0.173 | 1.64 | 1.71 |
| Te15–Te16 | 3.355 | 1 | 0.178 | 1.71 | 1.64 |
| Te24–Te7 | 3.363 | 1 | 0.174 | 1.65 | 1.72 |
| Sn8–Te11 | 2.877 | 1 | 0.348 | 1.32 | 1.55 |
| Sn3–Te1 | 2.889 | 1 | 0.338 | 1.36 | 1.53 |
| Sn5–Te2 | 2.899 | 1 | 0.337 | 1.33 | 1.57 |
| Sn6–Te10 | 2.905 | 1 | 0.329 | 1.37 | 1.54 |
| Sn1–Te20 | 2.995 | 1 | 0.287 | 1.38 | 1.62 |
| Sn2–Te11 | 3.002 | 1 | 0.286 | 1.38 | 1.62 |
| Sn2–Te2 | 3.019 | 1 | 0.280 | 1.39 | 1.63 |
| Sn1–Te2 | 3.021 | 1 | 0.278 | 1.39 | 1.63 |
| Sn9–Te23 | 3.050 | 1 | 0.267 | 1.43 | 1.62 |
| Sn4–Te5 | 3.066 | 1 | 0.262 | 1.44 | 1.62 |
| Sn1–Te8 | 3.077 | 1 | 0.247 | 1.42 | 1.66 |
| Sn2–Te17 | 3.096 | 1 | 0.237 | 1.42 | 1.67 |
| Sn5–Te5 | 3.100 | 1 | 0.240 | 1.46 | 1.64 |
| Sn7–Te14 | 3.101 | 1 | 0.246 | 1.46 | 1.64 |
| Sn3–Te21 | 3.113 | 1 | 0.237 | 1.46 | 1.65 |
| Sn8–Te14 | 3.127 | 1 | 0.231 | 1.47 | 1.66 |
| Sn6–Te12 | 3.128 | 1 | 0.231 | 1.47 | 1.66 |
| Sn3–Te21 | 3.132 | 1 | 0.230 | 1.47 | 1.66 |
| Sn5–Te14 | 3.139 | 1 | 0.226 | 1.48 | 1.66 |
| Sn8–Te23 | 3.141 | 1 | 0.225 | 1.48 | 1.66 |
| Sn5–Te5 | 3.147 | 1 | 0.222 | 1.48 | 1.67 |
| Sn7–Te13 | 3.155 | 1 | 0.224 | 1.48 | 1.67 |
| Sn6–Te12 | 3.159 | 1 | 0.221 | 1.48 | 1.67 |
| Sn6–Te3 | 3.161 | 1 | 0.221 | 1.49 | 1.68 |
| Sn6–Te3 | 3.163 | 1 | 0.220 | 1.49 | 1.68 |
| Sn8–Te23 | 3.166 | 1 | 0.215 | 1.49 | 1.68 |
| Sn8–Te14 | 3.167 | 1 | 0.215 | 1.49 | 1.68 |
| Sn3–Te3 | 3.173 | 1 | 0.217 | 1.49 | 1.68 |
| Sn4–Te4 | 3.174 | 1 | 0.217 | 1.49 | 1.68 |
| Sn4–Te13 | 3.175 | 1 | 0.217 | 1.49 | 1.68 |
| Sn4–Te4 | 3.176 | 1 | 0.216 | 1.49 | 1.68 |
| Sn9–Te4 | 3.176 | 1 | 0.216 | 1.49 | 1.68 |
| Sn7–Te22 | 3.179 | 1 | 0.216 | 1.49 | 1.68 |
| Sn3–Te3 | 3.183 | 1 | 0.213 | 1.50 | 1.69 |
| Sn7–Te22 | 3.184 | 1 | 0.214 | 1.50 | 1.69 |
| Sn9–Te22 | 3.184 | 1 | 0.214 | 1.50 | 1.69 |
| Sn7–Te13 | 3.185 | 1 | 0.214 | 1.50 | 1.69 |
| Sn9–Te4 | 3.188 | 1 | 0.212 | 1.50 | 1.69 |
| Sn7–Te15 | 3.190 | 1 | 0.212 | 1.50 | 1.69 |
| Sn5–Te14 | 3.195 | 1 | 0.206 | 1.50 | 1.69 |
| Sn9–Te22 | 3.196 | 1 | 0.210 | 1.50 | 1.69 |
| Sn4–Te13 | 3.199 | 1 | 0.209 | 1.50 | 1.70 |
| Sn4–Te6 | 3.237 | 1 | 0.197 | 1.52 | 1.72 |
| Sn9–Te24 | 3.285 | 1 | 0.183 | 1.54 | 1.74 |
| Sn6–Te6 | 3.319 | 1 | 0.174 | 1.56 | 1.76 |
| Sn3–Te24 | 3.337 | 1 | 0.169 | 1.57 | 1.77 |
| Sn5–Te13 | 3.342 | 1 | 0.165 | 1.60 | 1.74 |
| Sn8–Te22 | 3.352 | 1 | 0.162 | 1.61 | 1.74 |
| Sn2–Te2 | 3.538 | 1 | 0.116 | 1.70 | 1.84 |
| Sn2–Te11 | 3.545 | 1 | 0.116 | 1.70 | 1.84 |
| Sn1–Te9 | 3.570 | 1 | 0.109 | 1.68 | 1.89 |
| Sn1–Te20 | 3.571 | 1 | 0.111 | 1.71 | 1.86 |
| Te19–Pb3 | 2.978 | 1 | 0.305 | 1.55 | 1.43 |
| Te20–Pb2 | 2.978 | 1 | 0.308 | 1.55 | 1.43 |
| Te20–Pb1 | 3.097 | 1 | 0.256 | 1.61 | 1.49 |
| Te11–Pb1 | 3.148 | 1 | 0.235 | 1.64 | 1.51 |
| Te26–Pb1 | 3.197 | 1 | 0.210 | 1.69 | 1.50 |
| Te12–Pb3 | 3.223 | 1 | 0.201 | 1.68 | 1.55 |
| Te5–Pb2 | 3.225 | 1 | 0.199 | 1.68 | 1.55 |
| Te23–Pb2 | 3.227 | 1 | 0.199 | 1.68 | 1.55 |
| Te12–Pb3 | 3.243 | 1 | 0.195 | 1.69 | 1.56 |
| Te21–Pb3 | 3.245 | 1 | 0.193 | 1.69 | 1.56 |
| Te23–Pb2 | 3.248 | 1 | 0.192 | 1.69 | 1.56 |
| Te21–Pb3 | 3.256 | 1 | 0.190 | 1.69 | 1.56 |
| Te5–Pb2 | 3.261 | 1 | 0.187 | 1.70 | 1.57 |
| Te15–Pb3 | 3.379 | 1 | 0.157 | 1.76 | 1.62 |
| Te4–Pb2 | 3.407 | 1 | 0.146 | 1.74 | 1.67 |
| Te20–Pb1 | 3.474 | 1 | 0.128 | 1.81 | 1.67 |
| Te11–Pb1 | 3.553 | 1 | 0.111 | 1.85 | 1.71 |
| Te27–Pb1 | 3.613 | 1 | 0.098 | 1.88 | 1.73 |
| Te18–Pb1 | 3.616 | 1 | 0.101 | 1.88 | 1.74 |
| Sr3–Te19 | 3.280 | 1 | 0.142 | 1.48 | 1.80 |
| Sr2–Te19 | 3.285 | 1 | 0.141 | 1.48 | 1.81 |
| Sr2–Te19 | 3.305 | 1 | 0.136 | 1.49 | 1.82 |
| Sr1–Te1 | 3.309 | 1 | 0.135 | 1.49 | 1.82 |
| Sr3–Te1 | 3.311 | 1 | 0.134 | 1.49 | 1.82 |
| Sr3–Te19 | 3.313 | 1 | 0.134 | 1.49 | 1.82 |
| Sr1–Te10 | 3.317 | 1 | 0.134 | 1.49 | 1.82 |
| Sr1–Te10 | 3.328 | 1 | 0.131 | 1.50 | 1.83 |
| Sr2–Te10 | 3.335 | 1 | 0.129 | 1.50 | 1.83 |
| Sr2–Te10 | 3.342 | 1 | 0.127 | 1.50 | 1.84 |
| Sr1–Te1 | 3.343 | 1 | 0.127 | 1.50 | 1.84 |
| Sr3–Te1 | 3.343 | 1 | 0.127 | 1.50 | 1.84 |
| Sr1–Te9 | 3.438 | 1 | 0.104 | 1.55 | 1.89 |
| Sr2–Te18 | 3.450 | 1 | 0.101 | 1.55 | 1.90 |
| Sr3–Te27 | 3.476 | 1 | 0.095 | 1.56 | 1.91 |
| Sr2–Te26 | 3.496 | 1 | 0.088 | 1.57 | 1.92 |
| Sr1–Te8 | 3.507 | 1 | 0.085 | 1.58 | 1.93 |
| Sr3–Te26 | 3.517 | 1 | 0.086 | 1.55 | 1.97 |
| Sr3–Te8 | 3.532 | 1 | 0.083 | 1.55 | 1.98 |
| Sr1–Te17 | 3.561 | 1 | 0.078 | 1.57 | 1.99 |
| Sr3–Te27 | 3.562 | 1 | 0.081 | 1.57 | 1.99 |
| Sr1–Te9 | 3.567 | 1 | 0.082 | 1.57 | 2.00 |
| Sr2–Te17 | 3.572 | 1 | 0.077 | 1.57 | 2.00 |
| Sr2–Te18 | 3.572 | 1 | 0.081 | 1.57 | 2.00 |
| Sr3–Te21 | 4.040 | 1 | 0.032 | 1.78 | 2.26 |
| Sr1–Te3 | 4.068 | 1 | 0.029 | 1.79 | 2.28 |
| Sr2–Te12 | 4.099 | 1 | 0.029 | 1.80 | 2.30 |
| Sr1–Sr1 | 4.455 | 1 | 0.037 | 2.23 | 2.23 |
| Sr2–Sr2 | 4.455 | 1 | 0.037 | 2.23 | 2.23 |
| Sr3–Sr3 | 4.455 | 1 | 0.038 | 2.23 | 2.23 |
| Sr2–Sr3 | 4.508 | 1 | 0.040 | 2.43 | 2.07 |
| Sr1–Sr2 | 4.530 | 1 | 0.037 | 2.45 | 2.08 |
| Sr1–Sr3 | 4.544 | 1 | 0.038 | 2.45 | 2.09 |

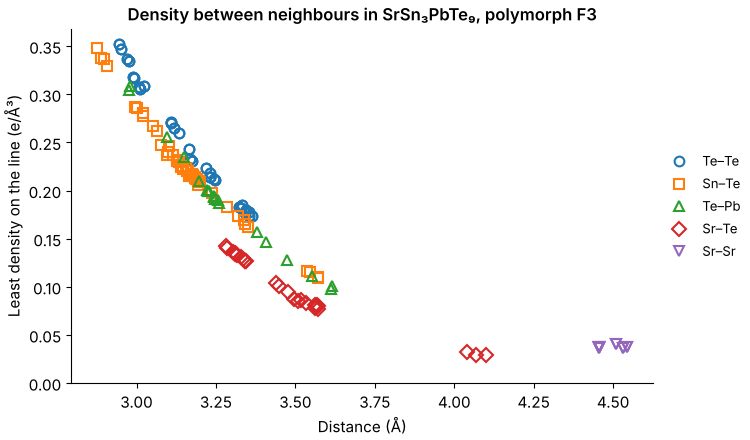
Ordering F3-301 (P1). The least electron density on the straight line between each pair of neighbours, against their distance.

This is the density in e/Å³ along the densest contact of each pair of elements, against the share of the way from the first atom to the second.

| Share | Te–Te, 2.94 Å | Sn–Te, 2.88 Å | Te–Pb, 2.98 Å | Sr–Te, 3.28 Å | Sr–Sr, 4.51 Å |
| --- | --- | --- | --- | --- | --- |
| 0.15 | 19.1 | 19 | 18.5 | 5.25 | 2.41 |
| 0.20 | 5.97 | 7.3 | 5.65 | 2.6 | 0.902 |
| 0.25 | 1.98 | 2.54 | 1.91 | 1.33 | 0.291 |
| 0.30 | 0.935 | 1.03 | 0.935 | 0.621 | 0.102 |
| 0.35 | 0.597 | 0.555 | 0.608 | 0.293 | 0.0526 |
| 0.40 | 0.448 | 0.398 | 0.447 | 0.169 | 0.0418 |
| 0.45 | 0.375 | 0.35 | 0.356 | 0.142 | 0.0402 |
| 0.50 | 0.352 | 0.359 | 0.313 | 0.164 | 0.0403 |
| 0.55 | 0.373 | 0.408 | 0.319 | 0.221 | 0.0402 |
| 0.60 | 0.444 | 0.502 | 0.401 | 0.313 | 0.0418 |
| 0.65 | 0.594 | 0.673 | 0.631 | 0.458 | 0.0526 |
| 0.70 | 0.936 | 1.05 | 1.24 | 0.7 | 0.102 |
| 0.75 | 1.99 | 2.23 | 2.92 | 1.28 | 0.291 |
| 0.80 | 5.98 | 6.66 | 7.63 | 3.51 | 0.902 |
| 0.85 | 19.1 | 20.5 | 19.2 | 13.1 | 2.41 |

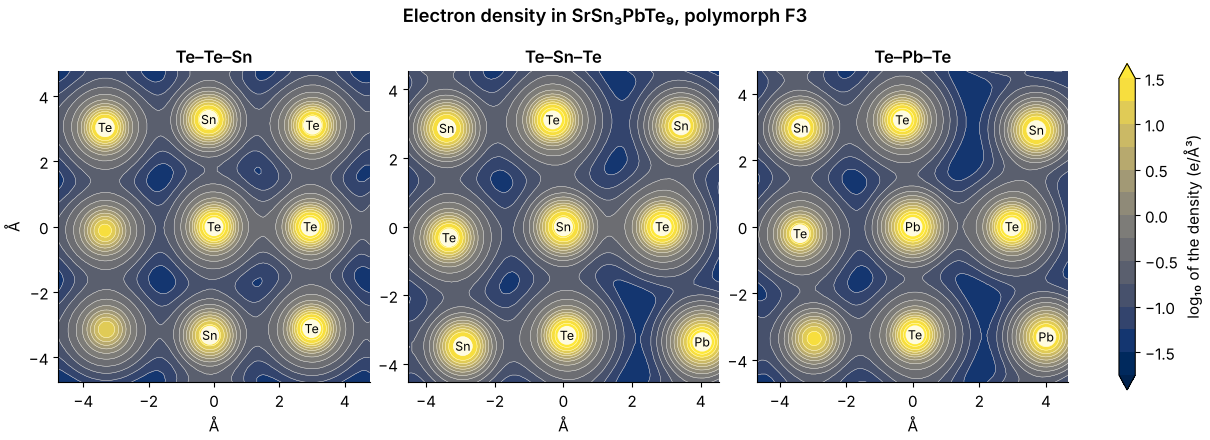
Ordering F3-301 (P1). The density of all electrons in planes through Te–Te–Sn, Te–Sn–Te and Te–Pb–Te, with contours a quarter of a decade apart. Atoms within 0.35 Å of a plane are labelled.

The electron localisation function, ELF, is near 1 where electrons pair, 0.5 in a uniform gas, and near 0 between closed shells. It was found from the smooth valence orbitals on a grid of 28×84×140 points, so it is only qualitative near a nucleus, and means nothing inside the cores. These are its values along the same lines.

| Share | Te–Te | Sn–Te | Te–Pb | Sr–Te | Sr–Sr |
| --- | --- | --- | --- | --- | --- |
| 0.25 | 0.78 | 0.22 | 0.82 | 0.86 | 0.47 |
| 0.30 | 0.79 | 0.32 | 0.85 | 0.70 | 0.08 |
| 0.35 | 0.78 | 0.34 | 0.85 | 0.32 | 0.03 |
| 0.40 | 0.75 | 0.36 | 0.81 | 0.11 | 0.04 |
| 0.45 | 0.70 | 0.51 | 0.70 | 0.13 | 0.05 |
| 0.50 | 0.67 | 0.68 | 0.53 | 0.41 | 0.06 |
| 0.55 | 0.69 | 0.78 | 0.36 | 0.74 | 0.05 |
| 0.60 | 0.74 | 0.83 | 0.32 | 0.86 | 0.04 |
| 0.65 | 0.78 | 0.84 | 0.39 | 0.89 | 0.03 |
| 0.70 | 0.80 | 0.83 | 0.38 | 0.89 | 0.08 |
| 0.75 | 0.80 | 0.79 | 0.25 | 0.87 | 0.47 |

| Pair | Mean ELF where the density is least |
| --- | --- |
| Te–Te | 0.50 |
| Sn–Te | 0.45 |
| Te–Pb | 0.31 |
| Sr–Te | 0.09 |
| Sr–Sr | 0.05 |

Its maxima above 0.6 that lie over 0.45 Å from every nucleus mark bonding pairs, lone pairs, or the closed outer shell of an anion or a cation. One this close to a heavy atom can lie inside its core. In a void with almost no density the function is unreliable. Those over 0.5 Å beyond the nearest atom's covalent radius aren't listed. This is the highest beside each site.

| Nearest site | ELF | Fractional position | Distance (Å) | Next nearest | Its distance (Å) |
| --- | --- | --- | --- | --- | --- |
| Te27 | 0.94 | 0.357 0.107 0.757 | 0.99 | Pb1 | 2.91 |
| Te18 | 0.93 | 0.357 0.774 0.757 | 0.94 | Pb1 | 2.99 |
| Te9 | 0.93 | 0.357 0.440 0.757 | 0.95 | Sn1 | 2.94 |
| Te7 | 0.93 | 0.000 0.250 0.286 | 0.89 | Te24 | 2.49 |
| Te25 | 0.92 | 0.000 0.988 0.279 | 0.92 | Te24 | 2.45 |
| Te26 | 0.92 | 0.857 0.917 0.671 | 0.97 | Sr3 | 2.81 |
| Te24 | 0.92 | 0.357 0.131 0.321 | 0.92 | Sn3 | 2.42 |
| Te8 | 0.92 | 0.857 0.238 0.671 | 0.98 | Sr3 | 2.78 |
| Te17 | 0.92 | 0.857 0.583 0.671 | 1.07 | Sr2 | 2.79 |
| Te15 | 0.91 | 0.357 0.798 0.321 | 0.99 | Pb3 | 2.40 |
| Te6 | 0.91 | 0.357 0.464 0.321 | 0.93 | Sn6 | 2.40 |
| Te2 | 0.90 | 0.536 0.476 0.864 | 1.05 | Sn2 | 2.80 |
| Te16 | 0.90 | 0.714 0.643 0.286 | 0.83 | Te15 | 2.58 |
| Te11 | 0.90 | 0.571 0.798 0.864 | 0.94 | Sn2 | 2.77 |
| Te10 | 0.90 | 0.179 0.595 0.564 | 1.09 | Sr2 | 2.26 |
| Te1 | 0.90 | 0.536 0.262 0.564 | 1.07 | Sr1 | 2.25 |
| Sr3 | 0.90 | 0.857 0.048 0.564 | 0.71 | Te1 | 3.14 |
| Te20 | 0.89 | 0.536 0.143 0.864 | 1.04 | Pb1 | 2.75 |
| Sr2 | 0.89 | 0.857 0.714 0.564 | 0.76 | Te19 | 3.13 |
| Sr1 | 0.89 | 0.857 0.381 0.564 | 0.76 | Te10 | 3.14 |
| Te19 | 0.89 | 0.536 0.821 0.564 | 1.09 | Sr2 | 2.20 |
| Te5 | 0.89 | 0.321 0.345 0.964 | 0.95 | Sn1 | 3.11 |
| Te14 | 0.89 | 0.321 0.679 0.957 | 1.05 | Sn2 | 2.71 |
| Te23 | 0.89 | 0.321 0.012 0.964 | 0.93 | Pb1 | 3.02 |
| Te21 | 0.87 | 0.857 0.012 0.464 | 1.05 | Sr3 | 2.99 |
| Te3 | 0.87 | 0.857 0.345 0.464 | 1.02 | Sr1 | 3.04 |
| Te12 | 0.87 | 0.857 0.679 0.464 | 1.06 | Sr2 | 3.04 |
| Te22 | 0.87 | 0.679 0.952 0.143 | 0.95 | Sn9 | 2.24 |
| Te13 | 0.87 | 0.679 0.524 0.143 | 0.95 | Sn4 | 2.25 |
| Te4 | 0.86 | 0.821 0.226 0.107 | 0.95 | Pb2 | 2.46 |

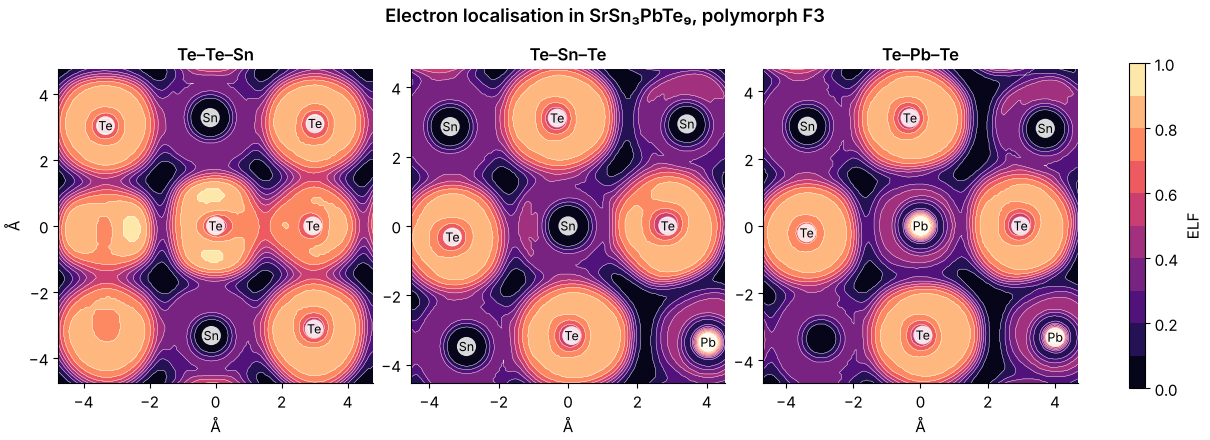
Ordering F3-301 (P1). The electron localisation function of the valence electrons in planes through Te–Te–Sn, Te–Sn–Te and Te–Pb–Te. Atoms within 0.35 Å of a plane are labelled, and values inside their cores mean nothing. Any specks or ragged edges where the density is low are numerical noise.

VASP averages an electron's electrostatic energy in the smooth density over a small sphere round each nucleus. Between atoms of one element, a lower energy tends to bind the core electrons more tightly. It isn't a core level, which also feels exchange and correlation, and the true shape of the atom's own shells inside its sphere. So calculated core levels can split by more or less. These are VASP's values in eV, with the atoms in order of atomic number.

```
 average (electrostatic) potential at core
       1 -60.9721       2 -60.9017       3 -60.9060       4 -81.2567       5 -81.2805
       6 -81.1973       7 -81.2538       8 -81.2144       9 -81.2026      10 -81.2719
      11 -81.1990      12 -81.2759      13 -93.1737      14 -93.8084      15 -94.2363
      16 -94.1487      17 -93.8720      18 -94.4103      19 -95.1176      20 -94.5247
      21 -94.2916      22 -93.1578      23 -93.7389      24 -94.0636      25 -94.2334
      26 -93.9463      27 -94.3493      28 -95.3392      29 -94.6090      30 -94.2700
      31 -92.9775      32 -93.6347      33 -94.0534      34 -94.2461      35 -93.8859
      36 -94.5953      37 -95.1089      38 -94.4498      39 -94.4462      40 -56.5430
      41 -56.3439      42 -56.3071
```

| Site | Energy at the core (eV) | Below the element's mean (eV) | Madelung potential of the Bader charges (V) | Of the nominal charges (V) |
| --- | --- | --- | --- | --- |
| Sr1 | -60.972 | +0.05 | -9.45 | -43.32 |
| Sr2 | -60.902 | -0.02 | -9.61 | -43.27 |
| Sr3 | -60.906 | -0.02 | -9.53 | -43.02 |
| Sn1 | -81.257 | +0.02 | -7.12 | -10.34 |
| Sn2 | -81.281 | +0.04 | -7.03 | -7.51 |
| Sn3 | -81.197 | -0.04 | -5.26 | -53.34 |
| Sn4 | -81.254 | +0.01 | -4.14 | -6.16 |
| Sn5 | -81.214 | -0.02 | -5.71 | +19.06 |
| Sn6 | -81.203 | -0.04 | -5.32 | -53.38 |
| Sn7 | -81.272 | +0.03 | -4.04 | -6.13 |
| Sn8 | -81.199 | -0.04 | -5.69 | +19.13 |
| Sn9 | -81.276 | +0.04 | -4.06 | -5.56 |
| Te1 | -93.174 | -1.00 | +9.34 | -10.00 |
| Te2 | -93.808 | -0.37 | +3.48 | +48.14 |
| Te3 | -94.236 | +0.06 | +4.63 | -9.01 |
| Te4 | -94.149 | -0.02 | +5.39 | +36.13 |
| Te5 | -93.872 | -0.30 | +4.93 | +66.26 |
| Te6 | -94.410 | +0.24 | +2.44 | -12.32 |
| Te7 | -95.118 | +0.94 | -0.76 | -16.72 |
| Te8 | -94.525 | +0.35 | +1.37 | -6.13 |
| Te9 | -94.292 | +0.12 | +1.38 | -6.82 |
| Te10 | -93.158 | -1.02 | +9.32 | -10.22 |
| Te11 | -93.739 | -0.43 | +3.62 | +48.20 |
| Te12 | -94.064 | -0.11 | +4.69 | -8.51 |
| Te13 | -94.233 | +0.06 | +5.28 | +36.98 |
| Te14 | -93.946 | -0.23 | +5.08 | +66.81 |
| Te15 | -94.349 | +0.18 | +2.53 | -11.43 |
| Te16 | -95.339 | +1.17 | -1.29 | -15.88 |
| Te17 | -94.609 | +0.44 | +0.92 | -6.39 |
| Te18 | -94.270 | +0.10 | +1.30 | -7.10 |
| Te19 | -92.978 | -1.20 | +9.41 | -9.96 |
| Te20 | -93.635 | -0.54 | +3.64 | +47.53 |
| Te21 | -94.053 | -0.12 | +4.79 | -8.31 |
| Te22 | -94.246 | +0.07 | +5.22 | +36.60 |
| Te23 | -93.886 | -0.29 | +5.02 | +66.41 |
| Te24 | -94.595 | +0.42 | +2.06 | -12.90 |
| Te25 | -95.109 | +0.94 | -0.88 | -15.72 |
| Te26 | -94.450 | +0.28 | +1.31 | -6.66 |
| Te27 | -94.446 | +0.27 | +1.06 | -6.89 |
| Pb1 | -56.543 | +0.15 | -7.18 | -9.27 |
| Pb2 | -56.344 | -0.05 | -5.46 | +20.09 |
| Pb3 | -56.307 | -0.09 | -5.15 | -51.81 |

The Madelung potentials are Ewald sums over point charges at the other nuclei. A higher one binds electrons more tightly, but it leaves out the atom's own charge and the shapes of its neighbours, so it need not follow small shifts. Their energy, E = ½ Σ qV, is -1.88 eV per atom with the Bader charges and -16.48 with the nominal ones.

### Means over the orderings

The weights are scaled to add to one: 0.725, 0.270 and 0.005. The spread is the weighted standard deviation.

| Element | Bader charge (e) | Spread between orderings (e) | Volume (Å³) |
| --- | --- | --- | --- |
| Sr | +1.455 | 0.001 | 19.96 |
| Sn | +0.693 | 0.007 | 25.86 |
| Te | -0.478 | 0.001 | 37.07 |
| Pb | +0.768 | 0.033 | 27.55 |

| Pair | Distance (Å) | Least density (e/Å³) | Orderings that have it |
| --- | --- | --- | --- |
| Te–Te | 3.173 | 0.246 | F3-1 (P1), F3-48 (P1) and F3-301 (P1) |
| Sn–Te | 3.159 | 0.226 | F3-1 (P1), F3-48 (P1) and F3-301 (P1) |
| Te–Pb | 3.351 | 0.170 | F3-1 (P1), F3-48 (P1) and F3-301 (P1) |
| Sr–Te | 3.471 | 0.103 | F3-1 (P1), F3-48 (P1) and F3-301 (P1) |
| Sr–Sr | 4.489 | 0.038 | F3-1 (P1), F3-48 (P1) and F3-301 (P1) |

## Thermal expansion and heat capacity of polymorph F3

The phonons here are calculated in the learned interatomic potential that was used for the structure search.

A harmonic crystal doesn't expand. A real one does because its frequencies change with strain, so that straining it can lower the phonons' free energy at the cost of some elastic energy. Two routes are taken. The first expands to first order about the static structure, which gives every direction. The second finds the least of the free energy over several volumes, which also gives the bulk modulus against temperature, but it keeps the static shape of the cell at each volume. Neither includes the change of frequency that the phonons' own amplitudes bring.

Polymorph F3 is an ensemble of orderings, and the values are those of ordering F3-1 (P1, 42 atoms) alone. It stands for 72% of the weight at 300 K, which is its own and that of any other orderings that weren't calculated and are assigned to it. It is periodic, so disorder among the sites isn't included.

### Ordering F3-1

The ordering (P1, 42 atoms) was taken from DFT and relaxed again in the learned potential, since phonons need a structure at rest in the forces that are used. Its volume went from 32.706 to 31.900 Å³ per atom, a change of −2.5%, and the furthest that an atom moved within the cell was 0.221 Å. The conventional cell is then a = 4.442, b = 13.417 and c = 22.923 Å, with α = 101.2°, β = 90.8° and γ = 90.0°.

The force constants come from moving each of the 42 atoms of the primitive cell by ±0.02 Å along three axes, in a supercell of 1260 atoms. On a mesh of 18×6×4 wave vectors, which avoids Γ, the frequencies reach 4.75 THz and average 2.49 THz. As interpolated, the lowest is imaginary, at 0.14i THz, and the 0.01% of the modes that are imaginary or under 0.1 THz are left out of every sum.

The softest interpolated modes were calculated again in supercells that hold their wave vectors, which are given in the conventional cell's reciprocal axes.

| q | Atoms in the supercell | Lowest mode as interpolated (THz) | Calculated directly (THz) |
| --- | --- | --- | --- |
| (−1/18, 2/9, 1/9) | 756 | 0.20i | 0.28 |

The mesh's modes are spread as follows, per atom of the crystal. Each mode is divided among the elements by their shares of its kinetic energy.

| Frequency (THz) | All | Sr | Sn | Te | Pb |
| --- | --- | --- | --- | --- | --- |
| 0.00 to 0.16 | 0.0002 | 0.0000 | 0.0000 | 0.0001 | 0.0000 |
| 0.16 to 0.32 | 0.0026 | 0.0001 | 0.0005 | 0.0016 | 0.0004 |
| 0.32 to 0.48 | 0.0080 | 0.0003 | 0.0014 | 0.0045 | 0.0018 |
| 0.48 to 0.63 | 0.0188 | 0.0007 | 0.0028 | 0.0096 | 0.0057 |
| 0.63 to 0.79 | 0.0474 | 0.0012 | 0.0060 | 0.0217 | 0.0184 |
| 0.79 to 0.95 | 0.0801 | 0.0012 | 0.0105 | 0.0340 | 0.0344 |
| 0.95 to 1.11 | 0.0976 | 0.0016 | 0.0181 | 0.0499 | 0.0279 |
| 1.11 to 1.27 | 0.1341 | 0.0034 | 0.0384 | 0.0693 | 0.0232 |
| 1.27 to 1.43 | 0.1592 | 0.0057 | 0.0487 | 0.0842 | 0.0206 |
| 1.43 to 1.58 | 0.1553 | 0.0086 | 0.0455 | 0.0903 | 0.0108 |
| 1.58 to 1.74 | 0.1384 | 0.0087 | 0.0420 | 0.0778 | 0.0099 |
| 1.74 to 1.90 | 0.1310 | 0.0079 | 0.0403 | 0.0744 | 0.0082 |
| 1.90 to 2.06 | 0.1278 | 0.0075 | 0.0393 | 0.0728 | 0.0081 |
| 2.06 to 2.22 | 0.1294 | 0.0061 | 0.0379 | 0.0810 | 0.0044 |
| 2.22 to 2.38 | 0.1475 | 0.0057 | 0.0382 | 0.1009 | 0.0027 |
| 2.38 to 2.53 | 0.1692 | 0.0068 | 0.0271 | 0.1329 | 0.0024 |
| 2.53 to 2.69 | 0.1468 | 0.0051 | 0.0214 | 0.1169 | 0.0035 |
| 2.69 to 2.85 | 0.1756 | 0.0043 | 0.0197 | 0.1436 | 0.0080 |
| 2.85 to 3.01 | 0.2011 | 0.0065 | 0.0221 | 0.1655 | 0.0070 |
| 3.01 to 3.17 | 0.1702 | 0.0101 | 0.0188 | 0.1368 | 0.0045 |
| 3.17 to 3.33 | 0.1204 | 0.0096 | 0.0160 | 0.0895 | 0.0053 |
| 3.33 to 3.48 | 0.0976 | 0.0085 | 0.0209 | 0.0643 | 0.0039 |
| 3.48 to 3.64 | 0.0823 | 0.0067 | 0.0214 | 0.0531 | 0.0012 |
| 3.64 to 3.80 | 0.0935 | 0.0135 | 0.0201 | 0.0591 | 0.0007 |
| 3.80 to 3.96 | 0.0647 | 0.0135 | 0.0105 | 0.0403 | 0.0003 |
| 3.96 to 4.12 | 0.0574 | 0.0109 | 0.0077 | 0.0385 | 0.0003 |
| 4.12 to 4.28 | 0.0478 | 0.0194 | 0.0062 | 0.0221 | 0.0001 |
| 4.28 to 4.44 | 0.1015 | 0.0299 | 0.0218 | 0.0494 | 0.0005 |
| 4.44 to 4.59 | 0.0627 | 0.0095 | 0.0230 | 0.0301 | 0.0001 |
| 4.59 to 4.75 | 0.0312 | 0.0010 | 0.0164 | 0.0138 | 0.0000 |

#### Heat capacity and entropy

With x = hν/kT, a mode adds k·x²eˣ/(eˣ − 1)² to the heat capacity, k[x/(eˣ − 1) − ln(1 − e⁻ˣ)] to the entropy, and hν/2 + kT ln(1 − e⁻ˣ) to the free energy. These are averaged over the mesh, and given per atom. The mean square frequency is 7.27 THz², which corresponds to a Debye temperature of (h/k)·√(5⟨ν²⟩/3) = 167 K.

| T (K) | Free energy (meV) | Energy (meV) | Entropy (k) | Cv (k) | Cv (J/(g K)) |
| --- | --- | --- | --- | --- | --- |
| 0 | 15.47 | 15.47 | 0.0000 | 0.0000 | 0.0000 |
| 30 | 15.01 | 16.51 | 0.5833 | 1.1119 | 0.0719 |
| 40 | 14.34 | 17.67 | 0.9674 | 1.5616 | 0.1010 |
| 50 | 13.34 | 19.17 | 1.3542 | 1.9001 | 0.1229 |
| 75 | 9.45 | 23.87 | 2.2314 | 2.3954 | 0.1550 |
| 100 | 3.83 | 29.31 | 2.9564 | 2.6292 | 0.1701 |
| 125 | −3.20 | 35.12 | 3.5576 | 2.7522 | 0.1780 |
| 150 | −11.43 | 41.13 | 4.0663 | 2.8237 | 0.1827 |
| 200 | −30.80 | 53.48 | 4.8902 | 2.8982 | 0.1875 |
| 250 | −53.32 | 66.05 | 5.5412 | 2.9339 | 0.1898 |
| 300 | −78.39 | 78.74 | 6.0780 | 2.9537 | 0.1911 |
| 350 | −105.58 | 91.50 | 6.5343 | 2.9657 | 0.1919 |
| 400 | −134.61 | 104.29 | 6.9309 | 2.9736 | 0.1924 |
| 450 | −165.24 | 117.12 | 7.2815 | 2.9790 | 0.1927 |
| 500 | −197.31 | 129.96 | 7.5956 | 2.9829 | 0.1930 |
| 600 | −265.18 | 155.69 | 8.1399 | 2.9880 | 0.1933 |
| 700 | −337.36 | 181.45 | 8.6007 | 2.9910 | 0.1935 |
| 800 | −413.23 | 207.24 | 9.0003 | 2.9930 | 0.1936 |
| 900 | −492.34 | 233.03 | 9.3529 | 2.9944 | 0.1937 |
| 1000 | −574.32 | 258.84 | 9.6684 | 2.9954 | 0.1938 |

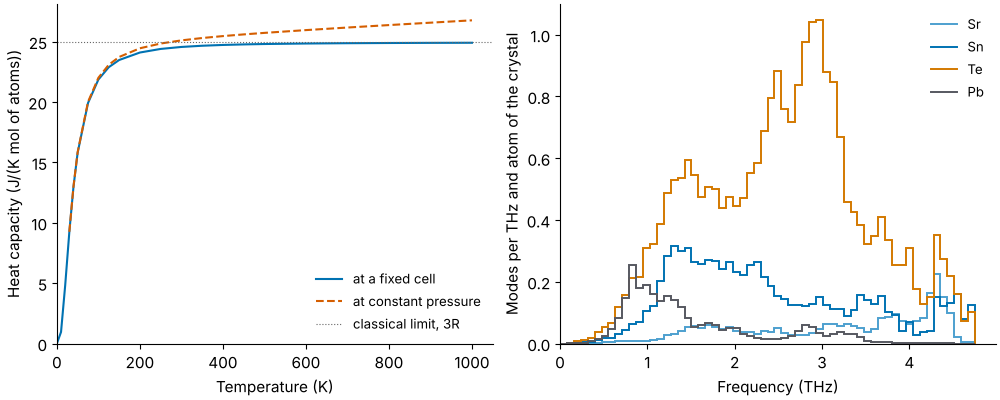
The lattice's heat capacity in ordering F3-1 (left), and the density of the phonons from which it comes, divided among the elements by their shares of each mode's kinetic energy (right).

#### Stiffness

The cell was strained by ±0.6% in each of the six Voigt directions, with shears as engineering strains, and its atoms were relaxed each time. x, y and z are the Cartesian axes in which the conventional cell's unit vectors are a = (1.000, 0.000, −0.003), b = (0.000, 1.000, −0.002), c = (−0.010, −0.193, 0.981). Stresses are in GPa, and positive in tension.

| Strain | xx | yy | zz | yz | xz | xy | Energy (meV/atom) | Largest shift (Å) |
| --- | --- | --- | --- | --- | --- | --- | --- | --- |
| +xx | 0.332 | 0.235 | 0.088 | 0.001 | 0.016 | 0.000 | 0.202 | 0.037 |
| −xx | −0.359 | −0.259 | −0.093 | −0.004 | −0.017 | 0.005 | 0.211 | 0.043 |
| +yy | 0.237 | 0.378 | 0.097 | −0.001 | 0.006 | 0.004 | 0.227 | 0.022 |
| −yy | −0.256 | −0.394 | −0.101 | 0.001 | −0.008 | −0.001 | 0.235 | 0.019 |
| +zz | 0.090 | 0.098 | 0.345 | 0.000 | 0.007 | 0.001 | 0.204 | 0.029 |
| −zz | −0.097 | −0.106 | −0.384 | 0.000 | −0.009 | −0.001 | 0.225 | 0.027 |
| +yz | 0.006 | −0.004 | −0.002 | 0.052 | −0.002 | 0.009 | 0.033 | 0.036 |
| −yz | 0.002 | −0.001 | −0.001 | −0.053 | 0.000 | −0.005 | 0.032 | 0.028 |
| +xz | 0.017 | 0.006 | 0.001 | −0.001 | 0.054 | 0.002 | 0.032 | 0.023 |
| −xz | −0.017 | −0.008 | −0.007 | 0.000 | −0.055 | 0.000 | 0.033 | 0.020 |
| +xy | −0.002 | −0.011 | −0.002 | 0.005 | −0.002 | 0.203 | 0.119 | 0.050 |
| −xy | −0.001 | −0.016 | −0.011 | −0.005 | −0.002 | −0.203 | 0.120 | 0.051 |

Each column of the stiffness is the difference between two such stresses over 0.012. So C₁₁ = (0.332 − (−0.359))/0.012 = 57.6 GPa. Making the matrix symmetric and giving it the relaxed structure's symmetry changes no entry by more than 0.4 GPa.

| C (GPa) | xx | yy | zz | yz | xz | xy |
| --- | --- | --- | --- | --- | --- | --- |
| xx | 57.6 | 41.2 | 15.3 | 0.4 | 2.7 | −0.3 |
| yy | 41.2 | 64.3 | 16.8 | −0.2 | 1.1 | 0.5 |
| zz | 15.3 | 16.8 | 60.7 | 0.0 | 1.0 | 0.4 |
| yz | 0.4 | −0.2 | 0.0 | 8.7 | −0.1 | 1.0 |
| xz | 2.7 | 1.1 | 1.0 | −0.1 | 9.1 | 0.1 |
| xy | −0.3 | 0.5 | 0.4 | 1.0 | 0.1 | 33.8 |

Its least eigenvalue is 8.5 GPa, so it resists every strain. Its inverse is the compliance S, and one over the sum of S's upper left nine entries is the static bulk modulus under even pressure, 35.2 GPa.

#### Grüneisen parameters

The force constants were calculated again in each of the twelve strained cells. A mode with eigenvector e and angular frequency ω then has γᵢ = −⟨e|∂D/∂εᵢ|e⟩/(2ω²) = −∂ln ω/∂εᵢ, where D is the dynamical matrix, and its volume parameter is the mean of γ along x, y and z. The optical modes at Γ are these. Modes within 0.005 THz share their mean. No separate long-range electric term is added to the phonons, so the splitting of longitudinal from transverse optical modes is missing at Γ and rough near it.

| Mode | THz | Mostly | γ xx | γ yy | γ zz | γ volume |
| --- | --- | --- | --- | --- | --- | --- |
| 4 | 0.35 | Pb 42% | −5.32 | 6.22 | 4.58 | 1.82 |
| 5 | 0.45 | Te 44% | −1.94 | 0.16 | 2.17 | 0.13 |
| 6 | 0.49 | Te 57% | −30.48 | 14.82 | 5.75 | −3.31 |
| 7 | 0.54 | Te 73% | −4.92 | −0.91 | 2.76 | −1.02 |
| 8 | 0.67 | Te 44% | −0.44 | 0.72 | 1.47 | 0.59 |
| 9 | 0.71 | Te 43% | −9.08 | −0.33 | 0.86 | −2.85 |
| 10 | 0.74 | Pb 41% | −2.58 | 1.80 | −0.15 | −0.31 |
| 11 | 0.76 | Te 44% | −11.95 | 4.96 | −0.85 | −2.62 |
| 12 | 0.83 | Te 46% | −5.08 | −1.29 | 1.09 | −1.76 |
| 13 | 0.85 | Te 46% | −1.60 | −1.32 | −0.75 | −1.23 |
| 14 | 0.91 | Te 77% | 0.42 | 0.65 | 6.41 | 2.49 |
| 15 | 0.99 | Te 67% | −3.27 | 3.22 | 1.60 | 0.52 |
| 16 | 1.01 | Te 62% | −2.13 | 1.39 | 1.91 | 0.39 |
| 17 | 1.01 | Te 63% | −3.46 | −0.08 | 0.36 | −1.06 |
| 18 | 1.06 | Te 63% | −0.54 | −0.67 | 4.28 | 1.02 |
| 19 | 1.11 | Te 42% | −1.01 | 0.35 | 3.65 | 1.00 |
| 20 | 1.18 | Te 44% | 2.01 | 1.81 | 3.78 | 2.53 |
| 21 | 1.24 | Pb 48% | 1.25 | 2.12 | 3.83 | 2.40 |
| 22 | 1.26 | Pb 41% | 2.37 | 3.08 | 3.20 | 2.88 |
| 23 | 1.28 | Te 50% | 1.43 | 1.71 | 3.29 | 2.14 |
| 24 | 1.30 | Te 58% | 0.84 | 2.23 | 2.54 | 1.87 |
| 25 | 1.33 | Te 63% | −0.74 | 4.68 | 1.62 | 1.86 |
| 26 | 1.38 | Te 47% | 0.46 | 0.81 | 3.48 | 1.58 |
| 27 | 1.42 | Te 57% | 0.82 | 1.36 | 3.76 | 1.98 |
| 28 | 1.44 | Te 69% | 0.15 | 7.77 | 1.99 | 3.30 |
| 29 | 1.46 | Te 72% | 1.70 | 4.14 | 2.09 | 2.64 |
| 30 | 1.51 | Te 58% | 2.58 | 9.12 | 0.53 | 4.08 |
| 31 | 1.54 | Te 55% | 2.46 | 4.24 | 1.22 | 2.64 |
| 32 | 1.55 | Te 67% | 0.52 | 1.49 | 0.92 | 0.98 |
| 33 | 1.60 | Te 62% | 6.76 | 2.77 | 0.49 | 3.34 |
| 34 | 1.61 | Te 72% | −0.30 | 0.08 | 1.05 | 0.28 |
| 35 | 1.62 | Te 73% | 2.68 | 2.90 | 0.76 | 2.11 |
| 36 | 1.63 | Te 77% | 2.68 | 2.90 | 0.76 | 2.11 |
| 37 | 1.65 | Te 64% | 0.71 | 1.32 | 1.26 | 1.10 |
| 38 | 1.68 | Te 78% | 0.77 | −0.88 | 0.41 | 0.10 |
| 39 | 1.69 | Sn 53% | 4.12 | 3.46 | 0.23 | 2.60 |
| 40 | 1.73 | Te 57% | −0.28 | 0.56 | 1.75 | 0.68 |
| 41 | 1.76 | Sn 55% | 3.17 | 3.86 | 0.84 | 2.62 |
| 42 | 1.78 | Te 52% | 0.25 | 0.60 | 1.49 | 0.78 |
| 43 | 1.81 | Te 48% | 2.23 | 2.84 | 0.28 | 1.78 |
| 44 | 1.84 | Sn 51% | 3.04 | 3.24 | 0.60 | 2.29 |
| 45 | 1.86 | Sn 62% | 3.10 | 5.70 | 0.38 | 3.06 |
| 46 | 1.90 | Te 60% | −0.33 | 0.66 | 1.82 | 0.72 |
| 47 | 1.93 | Sn 52% | 2.62 | 3.29 | −0.32 | 1.86 |
| 48 | 1.95 | Te 58% | −0.66 | 1.72 | 2.92 | 1.33 |
| 49 | 1.99 | Te 58% | 1.57 | 2.93 | 1.31 | 1.94 |
| 50 | 2.01 | Te 62% | 1.63 | 2.63 | 1.24 | 1.84 |
| 51 | 2.03 | Sn 54% | 0.55 | 5.20 | 1.31 | 2.35 |
| 52 | 2.07 | Sn 62% | 2.16 | 2.83 | 0.61 | 1.86 |
| 53 | 2.07 | Te 57% | 2.16 | 2.83 | 0.61 | 1.86 |
| 54 | 2.11 | Te 79% | −0.89 | −0.58 | 2.49 | 0.34 |
| 55 | 2.15 | Te 68% | 0.46 | 0.73 | 2.32 | 1.17 |
| 56 | 2.21 | Te 64% | 1.23 | 1.54 | 2.04 | 1.60 |
| 57 | 2.21 | Te 58% | 2.35 | 2.36 | 0.67 | 1.79 |
| 58 | 2.22 | Te 60% | 2.35 | 2.36 | 0.67 | 1.79 |
| 59 | 2.29 | Te 65% | 1.80 | 2.13 | 1.37 | 1.77 |
| 60 | 2.29 | Te 72% | 1.63 | 1.90 | 1.67 | 1.73 |
| 61 | 2.33 | Te 60% | 3.07 | 2.28 | 0.48 | 1.94 |
| 62 | 2.37 | Te 71% | 1.62 | 2.08 | 0.86 | 1.52 |
| 63 | 2.39 | Te 77% | 0.86 | 1.85 | 1.87 | 1.53 |
| 64 | 2.41 | Te 79% | 0.91 | 1.30 | 2.03 | 1.42 |
| 65 | 2.46 | Te 93% | 0.66 | 0.23 | 1.84 | 0.91 |
| 66 | 2.47 | Te 67% | 2.13 | 1.91 | 0.18 | 1.41 |
| 67 | 2.48 | Te 94% | 0.00 | 0.08 | 1.49 | 0.52 |
| 68 | 2.52 | Te 90% | −0.58 | −1.71 | 0.99 | −0.43 |
| 69 | 2.59 | Te 81% | 0.99 | 0.65 | 2.04 | 1.23 |
| 70 | 2.62 | Te 81% | 0.35 | 0.04 | 1.22 | 0.54 |
| 71 | 2.66 | Te 97% | 0.27 | −0.12 | 0.76 | 0.30 |
| 72 | 2.69 | Te 91% | 0.71 | 0.47 | 0.36 | 0.52 |
| 73 | 2.70 | Te 87% | 1.46 | 1.55 | 0.70 | 1.24 |
| 74 | 2.71 | Te 89% | 1.41 | 1.61 | 1.29 | 1.44 |
| 75 | 2.73 | Te 86% | 1.01 | 1.11 | 1.29 | 1.14 |
| 76 | 2.79 | Te 88% | 0.28 | 0.48 | 0.75 | 0.50 |
| 77 | 2.79 | Te 91% | 0.98 | 1.65 | 0.97 | 1.20 |
| 78 | 2.81 | Te 89% | 0.44 | 0.96 | 1.45 | 0.95 |
| 79 | 2.83 | Te 89% | 0.96 | 1.29 | 1.02 | 1.09 |
| 80 | 2.85 | Te 84% | 1.31 | 1.97 | 1.19 | 1.49 |
| 81 | 2.87 | Te 86% | 1.03 | 1.55 | 1.83 | 1.47 |
| 82 | 2.88 | Te 80% | 0.64 | 2.24 | 0.76 | 1.21 |
| 83 | 2.89 | Te 93% | 0.86 | 1.30 | 0.28 | 0.81 |
| 84 | 2.92 | Te 83% | 0.10 | 1.24 | 0.89 | 0.74 |
| 85 | 2.94 | Te 81% | 0.26 | 1.73 | 1.23 | 1.07 |
| 86 | 2.97 | Te 78% | 1.73 | 2.73 | 0.29 | 1.58 |
| 87 | 2.99 | Te 55% | 1.07 | 1.32 | 1.60 | 1.33 |
| 88 | 2.99 | Te 82% | 0.59 | 2.39 | 0.40 | 1.13 |
| 89 | 3.03 | Te 85% | 1.16 | 1.98 | 1.15 | 1.43 |
| 90 | 3.05 | Te 82% | −0.61 | 1.28 | 0.42 | 0.36 |
| 91 | 3.09 | Te 83% | 0.46 | 1.06 | 0.90 | 0.80 |
| 92 | 3.09 | Te 86% | 1.39 | 2.24 | 0.17 | 1.27 |
| 93 | 3.12 | Te 76% | 0.98 | 0.93 | 1.00 | 0.97 |
| 94 | 3.15 | Te 82% | 0.36 | 0.32 | 0.79 | 0.49 |
| 95 | 3.16 | Te 79% | 0.85 | 1.83 | 0.98 | 1.22 |
| 96 | 3.17 | Te 79% | 1.53 | 2.78 | −0.04 | 1.42 |
| 97 | 3.20 | Te 74% | 1.12 | 1.50 | 1.27 | 1.30 |
| 98 | 3.22 | Te 81% | 0.84 | 1.24 | 1.70 | 1.26 |
| 99 | 3.34 | Te 61% | 1.41 | 1.61 | 1.42 | 1.48 |
| 100 | 3.37 | Te 72% | 1.36 | 1.96 | 0.91 | 1.41 |
| 101 | 3.44 | Te 80% | 0.70 | 1.01 | 1.11 | 0.94 |
| 102 | 3.49 | Te 54% | 1.37 | 1.45 | 0.86 | 1.23 |
| 103 | 3.55 | Te 60% | 1.48 | 1.58 | 0.47 | 1.18 |
| 104 | 3.58 | Te 58% | 1.36 | 1.44 | 0.45 | 1.08 |
| 105 | 3.63 | Te 51% | 1.95 | 2.03 | 0.05 | 1.34 |
| 106 | 3.71 | Te 49% | 0.71 | 1.15 | 0.96 | 0.94 |
| 107 | 3.74 | Te 44% | 0.96 | 1.17 | 1.27 | 1.14 |
| 108 | 3.77 | Sr 58% | 1.45 | 1.77 | 1.75 | 1.66 |
| 109 | 3.80 | Te 45% | 1.25 | 1.36 | 0.87 | 1.16 |
| 110 | 3.84 | Te 51% | 1.18 | 1.58 | 0.25 | 1.00 |
| 111 | 3.87 | Sn 49% | 1.06 | 1.35 | 0.63 | 1.02 |
| 112 | 3.95 | Te 64% | 0.16 | −0.02 | 1.15 | 0.43 |
| 113 | 4.11 | Te 68% | 0.70 | 0.79 | 2.14 | 1.21 |
| 114 | 4.12 | Te 64% | 1.26 | 1.96 | 1.16 | 1.46 |
| 115 | 4.15 | Te 70% | 2.18 | 1.26 | 0.89 | 1.44 |
| 116 | 4.26 | Te 51% | 1.46 | 1.83 | 0.83 | 1.37 |
| 117 | 4.30 | Te 90% | 1.82 | 1.28 | 0.88 | 1.33 |
| 118 | 4.32 | Te 47% | 1.43 | 1.61 | 1.31 | 1.45 |
| 119 | 4.34 | Te 50% | 0.75 | 0.86 | 2.07 | 1.23 |
| 120 | 4.35 | Te 65% | 1.98 | 1.35 | 1.17 | 1.50 |
| 121 | 4.39 | Te 64% | 0.75 | 0.20 | 1.43 | 0.79 |
| 122 | 4.42 | Te 58% | 0.98 | 1.15 | 1.39 | 1.17 |
| 123 | 4.47 | Te 65% | 0.38 | 0.48 | 1.93 | 0.93 |
| 124 | 4.58 | Sn 48% | 0.31 | 0.17 | 1.85 | 0.78 |
| 125 | 4.61 | Sn 48% | 0.36 | 0.22 | 1.79 | 0.79 |
| 126 | 4.74 | Sn 55% | 0.18 | 0.26 | 2.12 | 0.85 |

Over the whole mesh, with the branches numbered by frequency at each wave vector:

| Branch | Range (THz) | Mean γ | Its standard deviation | Heat capacity at 300 K (k) | Mostly |
| --- | --- | --- | --- | --- | --- |
| 1 | 0.14i to 0.81 | 0.82 | 1.49 | 0.981 | Te 44% |
| 2 | 0.16 to 0.84 | 2.31 | 1.18 | 0.999 | Pb 53% |
| 3 | 0.31 to 0.98 | 1.95 | 1.21 | 0.999 | Pb 49% |
| 4 | 0.37 to 1.01 | 2.10 | 1.14 | 0.999 | Te 47% |
| 5 | 0.46 to 1.06 | 2.20 | 0.98 | 0.998 | Pb 45% |
| 6 | 0.52 to 1.09 | 2.33 | 1.30 | 0.998 | Te 45% |
| 7 | 0.60 to 1.20 | 1.42 | 0.88 | 0.998 | Te 47% |
| 8 | 0.69 to 1.22 | 1.42 | 0.86 | 0.998 | Te 49% |
| 9 | 0.72 to 1.24 | 1.29 | 0.68 | 0.998 | Te 50% |
| 10 | 0.75 to 1.26 | 1.48 | 0.64 | 0.998 | Te 51% |
| 11 | 0.78 to 1.28 | 1.37 | 0.78 | 0.997 | Te 53% |
| 12 | 0.81 to 1.32 | 1.36 | 0.72 | 0.997 | Te 53% |
| 13 | 0.85 to 1.35 | 1.54 | 0.66 | 0.997 | Te 55% |
| 14 | 0.86 to 1.36 | 1.45 | 0.66 | 0.997 | Te 53% |
| 15 | 0.94 to 1.38 | 1.46 | 0.65 | 0.997 | Te 53% |
| 16 | 0.99 to 1.41 | 1.43 | 0.63 | 0.997 | Te 55% |
| 17 | 1.03 to 1.42 | 1.41 | 0.68 | 0.997 | Te 56% |
| 18 | 1.06 to 1.43 | 1.49 | 0.59 | 0.997 | Te 55% |
| 19 | 1.08 to 1.46 | 1.50 | 0.55 | 0.996 | Te 55% |
| 20 | 1.18 to 1.47 | 1.60 | 0.46 | 0.996 | Te 54% |
| 21 | 1.20 to 1.49 | 1.62 | 0.42 | 0.996 | Te 55% |
| 22 | 1.24 to 1.50 | 1.62 | 0.37 | 0.996 | Te 56% |
| 23 | 1.27 to 1.53 | 1.57 | 0.35 | 0.996 | Te 55% |
| 24 | 1.30 to 1.55 | 1.61 | 0.33 | 0.996 | Te 58% |
| 25 | 1.33 to 1.57 | 1.63 | 0.28 | 0.996 | Te 58% |
| 26 | 1.35 to 1.59 | 1.70 | 0.33 | 0.995 | Te 57% |
| 27 | 1.38 to 1.63 | 1.72 | 0.32 | 0.995 | Te 56% |
| 28 | 1.40 to 1.66 | 1.80 | 0.41 | 0.995 | Te 60% |
| 29 | 1.43 to 1.69 | 1.91 | 0.54 | 0.995 | Te 57% |
| 30 | 1.44 to 1.71 | 1.75 | 0.37 | 0.995 | Te 57% |
| 31 | 1.47 to 1.73 | 1.85 | 0.43 | 0.994 | Te 58% |
| 32 | 1.49 to 1.75 | 1.86 | 0.50 | 0.994 | Te 58% |
| 33 | 1.51 to 1.79 | 1.89 | 0.68 | 0.994 | Te 56% |
| 34 | 1.53 to 1.80 | 1.79 | 0.69 | 0.994 | Te 55% |
| 35 | 1.55 to 1.85 | 1.70 | 0.35 | 0.994 | Te 55% |
| 36 | 1.60 to 1.85 | 1.68 | 0.49 | 0.994 | Te 55% |
| 37 | 1.63 to 1.87 | 1.64 | 0.42 | 0.993 | Te 56% |
| 38 | 1.65 to 1.91 | 1.65 | 0.40 | 0.993 | Te 56% |
| 39 | 1.68 to 1.93 | 1.66 | 0.42 | 0.993 | Te 56% |
| 40 | 1.73 to 1.95 | 1.67 | 0.48 | 0.993 | Te 56% |
| 41 | 1.75 to 2.00 | 1.77 | 0.43 | 0.992 | Te 57% |
| 42 | 1.79 to 2.02 | 1.83 | 0.43 | 0.992 | Te 57% |
| 43 | 1.82 to 2.04 | 1.68 | 0.45 | 0.992 | Te 59% |
| 44 | 1.85 to 2.08 | 1.86 | 0.59 | 0.992 | Te 56% |
| 45 | 1.87 to 2.11 | 1.76 | 0.30 | 0.991 | Te 57% |
| 46 | 1.91 to 2.13 | 1.57 | 0.37 | 0.991 | Te 62% |
| 47 | 1.93 to 2.16 | 1.65 | 0.50 | 0.991 | Te 60% |
| 48 | 1.96 to 2.21 | 1.76 | 0.45 | 0.991 | Te 62% |
| 49 | 1.97 to 2.23 | 1.79 | 0.43 | 0.990 | Te 63% |
| 50 | 2.01 to 2.25 | 1.78 | 0.37 | 0.990 | Te 66% |
| 51 | 2.05 to 2.28 | 2.12 | 0.53 | 0.990 | Te 62% |
| 52 | 2.07 to 2.32 | 2.11 | 0.42 | 0.990 | Te 60% |
| 53 | 2.08 to 2.35 | 2.04 | 0.43 | 0.989 | Te 63% |
| 54 | 2.10 to 2.36 | 1.97 | 0.52 | 0.989 | Te 64% |
| 55 | 2.14 to 2.39 | 2.06 | 0.47 | 0.989 | Te 67% |
| 56 | 2.16 to 2.41 | 1.82 | 0.38 | 0.989 | Te 72% |
| 57 | 2.19 to 2.43 | 1.83 | 0.47 | 0.988 | Te 72% |
| 58 | 2.21 to 2.45 | 1.67 | 0.38 | 0.988 | Te 75% |
| 59 | 2.28 to 2.46 | 1.78 | 0.42 | 0.988 | Te 74% |
| 60 | 2.31 to 2.49 | 1.63 | 0.33 | 0.988 | Te 76% |
| 61 | 2.33 to 2.51 | 1.68 | 0.33 | 0.987 | Te 77% |
| 62 | 2.37 to 2.53 | 1.56 | 0.32 | 0.987 | Te 78% |
| 63 | 2.39 to 2.55 | 1.52 | 0.26 | 0.987 | Te 80% |
| 64 | 2.41 to 2.57 | 1.59 | 0.42 | 0.987 | Te 79% |
| 65 | 2.45 to 2.58 | 1.54 | 0.33 | 0.987 | Te 80% |
| 66 | 2.48 to 2.60 | 1.59 | 0.37 | 0.986 | Te 80% |
| 67 | 2.51 to 2.63 | 1.54 | 0.42 | 0.986 | Te 81% |
| 68 | 2.54 to 2.68 | 1.62 | 0.29 | 0.986 | Te 79% |
| 69 | 2.57 to 2.69 | 1.59 | 0.33 | 0.985 | Te 78% |
| 70 | 2.60 to 2.71 | 1.50 | 0.41 | 0.985 | Te 79% |
| 71 | 2.63 to 2.73 | 1.45 | 0.36 | 0.985 | Te 79% |
| 72 | 2.66 to 2.75 | 1.40 | 0.36 | 0.985 | Te 82% |
| 73 | 2.68 to 2.77 | 1.34 | 0.34 | 0.984 | Te 81% |
| 74 | 2.71 to 2.79 | 1.44 | 0.34 | 0.984 | Te 82% |
| 75 | 2.72 to 2.82 | 1.46 | 0.26 | 0.984 | Te 82% |
| 76 | 2.74 to 2.83 | 1.44 | 0.29 | 0.984 | Te 82% |
| 77 | 2.76 to 2.86 | 1.42 | 0.24 | 0.983 | Te 82% |
| 78 | 2.77 to 2.89 | 1.36 | 0.33 | 0.983 | Te 82% |
| 79 | 2.81 to 2.90 | 1.38 | 0.30 | 0.983 | Te 82% |
| 80 | 2.84 to 2.92 | 1.35 | 0.28 | 0.983 | Te 83% |
| 81 | 2.86 to 2.93 | 1.35 | 0.23 | 0.982 | Te 83% |
| 82 | 2.87 to 2.95 | 1.33 | 0.22 | 0.982 | Te 83% |
| 83 | 2.89 to 2.97 | 1.31 | 0.22 | 0.982 | Te 83% |
| 84 | 2.91 to 2.99 | 1.28 | 0.20 | 0.982 | Te 83% |
| 85 | 2.93 to 3.01 | 1.27 | 0.22 | 0.981 | Te 82% |
| 86 | 2.94 to 3.03 | 1.24 | 0.22 | 0.981 | Te 81% |
| 87 | 2.95 to 3.05 | 1.26 | 0.21 | 0.981 | Te 80% |
| 88 | 3.00 to 3.06 | 1.28 | 0.24 | 0.981 | Te 80% |
| 89 | 3.01 to 3.09 | 1.12 | 0.24 | 0.980 | Te 81% |
| 90 | 3.03 to 3.11 | 1.05 | 0.27 | 0.980 | Te 80% |
| 91 | 3.06 to 3.13 | 1.03 | 0.26 | 0.980 | Te 80% |
| 92 | 3.08 to 3.15 | 1.07 | 0.24 | 0.980 | Te 80% |
| 93 | 3.10 to 3.18 | 1.11 | 0.24 | 0.979 | Te 80% |
| 94 | 3.12 to 3.20 | 1.13 | 0.19 | 0.979 | Te 81% |
| 95 | 3.13 to 3.25 | 1.09 | 0.23 | 0.979 | Te 79% |
| 96 | 3.16 to 3.27 | 1.07 | 0.27 | 0.978 | Te 77% |
| 97 | 3.19 to 3.32 | 1.05 | 0.23 | 0.978 | Te 74% |
| 98 | 3.22 to 3.35 | 1.01 | 0.25 | 0.978 | Te 74% |
| 99 | 3.24 to 3.38 | 0.98 | 0.28 | 0.977 | Te 69% |
| 100 | 3.29 to 3.40 | 1.02 | 0.24 | 0.977 | Te 70% |
| 101 | 3.33 to 3.47 | 0.85 | 0.28 | 0.976 | Te 66% |
| 102 | 3.36 to 3.48 | 0.85 | 0.34 | 0.975 | Te 66% |
| 103 | 3.39 to 3.55 | 0.81 | 0.32 | 0.975 | Te 63% |
| 104 | 3.42 to 3.59 | 0.73 | 0.37 | 0.974 | Te 62% |
| 105 | 3.45 to 3.62 | 0.61 | 0.51 | 0.974 | Te 68% |
| 106 | 3.49 to 3.69 | 0.65 | 0.35 | 0.973 | Te 61% |
| 107 | 3.51 to 3.73 | 0.56 | 0.43 | 0.972 | Te 64% |
| 108 | 3.57 to 3.78 | 0.66 | 0.43 | 0.972 | Te 62% |
| 109 | 3.64 to 3.83 | 0.58 | 0.41 | 0.971 | Te 66% |
| 110 | 3.67 to 3.86 | 0.71 | 0.31 | 0.971 | Te 59% |
| 111 | 3.70 to 3.94 | 0.76 | 0.38 | 0.970 | Te 60% |
| 112 | 3.73 to 3.97 | 0.62 | 0.33 | 0.969 | Te 69% |
| 113 | 3.77 to 4.09 | 0.84 | 0.47 | 0.968 | Te 63% |
| 114 | 3.85 to 4.10 | 0.79 | 0.40 | 0.967 | Te 71% |
| 115 | 3.94 to 4.15 | 0.86 | 0.43 | 0.966 | Te 70% |
| 116 | 3.96 to 4.25 | 1.10 | 0.46 | 0.965 | Te 63% |
| 117 | 3.99 to 4.28 | 1.43 | 0.35 | 0.964 | Te 46% |
| 118 | 4.21 to 4.31 | 1.51 | 0.32 | 0.962 | Sr 48% |
| 119 | 4.27 to 4.33 | 1.40 | 0.28 | 0.961 | Te 45% |
| 120 | 4.31 to 4.36 | 1.14 | 0.23 | 0.961 | Te 51% |
| 121 | 4.34 to 4.42 | 1.24 | 0.34 | 0.960 | Te 50% |
| 122 | 4.35 to 4.47 | 1.32 | 0.35 | 0.960 | Te 48% |
| 123 | 4.40 to 4.49 | 1.19 | 0.32 | 0.959 | Te 51% |
| 124 | 4.47 to 4.57 | 0.95 | 0.27 | 0.958 | Te 47% |
| 125 | 4.52 to 4.64 | 0.82 | 0.09 | 0.957 | Te 47% |
| 126 | 4.66 to 4.75 | 0.83 | 0.01 | 0.954 | Sn 54% |

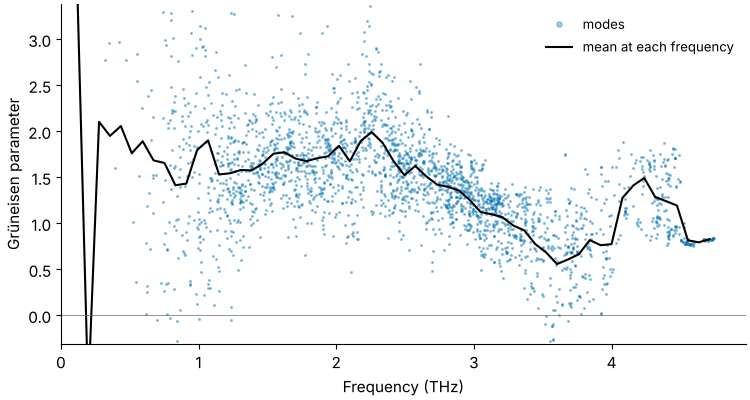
The volume Grüneisen parameters of 2,500 modes of ordering F3-1 picked at random from the mesh, of which 19 lie outside the plot. A positive one softens as the crystal swells. Modes with a negative one hold 1.0% of the heat capacity at 300 K.

#### Expansion to first order

Warming at a fixed cell builds up a thermal pressure, positive in compression, whose slope with temperature is Σ c·γᵢ/V over the modes, where c is a mode's heat capacity. Letting the cell yield turns that into α = S·Σ c·γ/V. At 300 K, Cv = 2.9537 k per atom and V = 31.900 Å³ per atom, so Cv/V = 1.2784 MPa/K.

| Direction | γ, weighted by heat capacity | Thermal pressure's slope (MPa/K) | α (10⁻⁶/K) |
| --- | --- | --- | --- |
| xx | 1.420 | 1.815 | 11.65 |
| yy | 1.631 | 2.085 | 20.24 |
| zz | 1.228 | 1.570 | 17.06 |
| yz | 0.049 | 0.062 | 7.61 |
| xz | 0.175 | 0.224 | 16.87 |
| xy | −0.005 | −0.007 | −0.88 |

The first three add up to a volume coefficient of 49.0×10⁻⁶/K, and the shears are engineering strains. The tensor's principal values are 5.0, 18.9, 25.0×10⁻⁶/K. Zero-point motion alone swells the static cell by 0.28% in volume. The heat capacity at constant pressure adds T·V·α·C·α, which is 0.0654 k per atom at 300 K.

| T (K) | γ = αBV/Cv | α along a (10⁻⁶/K) | along b | along c | α volume | Volume over the static one (%) | Cp (J/(K mol of atoms)) |
| --- | --- | --- | --- | --- | --- | --- | --- |
| 30 | 1.506 | 5.57 | 7.88 | 5.74 | 20.58 | 0.299 | 9.254 |
| 40 | 1.456 | 7.29 | 11.31 | 7.92 | 27.95 | 0.323 | 13.008 |
| 50 | 1.424 | 8.45 | 13.72 | 9.64 | 33.26 | 0.354 | 15.841 |
| 75 | 1.384 | 9.99 | 16.96 | 12.31 | 40.76 | 0.448 | 20.011 |
| 100 | 1.368 | 10.68 | 18.38 | 13.64 | 44.22 | 0.554 | 22.009 |
| 125 | 1.360 | 11.03 | 19.09 | 14.36 | 46.02 | 0.667 | 23.084 |
| 150 | 1.356 | 11.24 | 19.50 | 14.78 | 47.06 | 0.784 | 23.729 |
| 200 | 1.352 | 11.45 | 19.92 | 15.23 | 48.14 | 1.022 | 24.448 |
| 250 | 1.349 | 11.55 | 20.12 | 15.44 | 48.66 | 1.264 | 24.842 |
| 300 | 1.348 | 11.60 | 20.23 | 15.56 | 48.95 | 1.509 | 25.102 |
| 350 | 1.348 | 11.63 | 20.29 | 15.64 | 49.12 | 1.754 | 25.298 |
| 400 | 1.347 | 11.66 | 20.34 | 15.68 | 49.24 | 2.000 | 25.458 |
| 450 | 1.347 | 11.67 | 20.36 | 15.72 | 49.32 | 2.246 | 25.597 |
| 500 | 1.347 | 11.68 | 20.39 | 15.74 | 49.37 | 2.493 | 25.723 |
| 600 | 1.346 | 11.70 | 20.41 | 15.77 | 49.45 | 2.987 | 25.953 |
| 700 | 1.346 | 11.70 | 20.43 | 15.79 | 49.49 | 3.482 | 26.166 |
| 800 | 1.346 | 11.71 | 20.44 | 15.80 | 49.52 | 3.977 | 26.369 |
| 900 | 1.346 | 11.71 | 20.45 | 15.81 | 49.54 | 4.472 | 26.567 |
| 1000 | 1.346 | 11.72 | 20.45 | 15.82 | 49.55 | 4.967 | 26.762 |

Under 30 K the mesh is too coarse for the few modes that count.

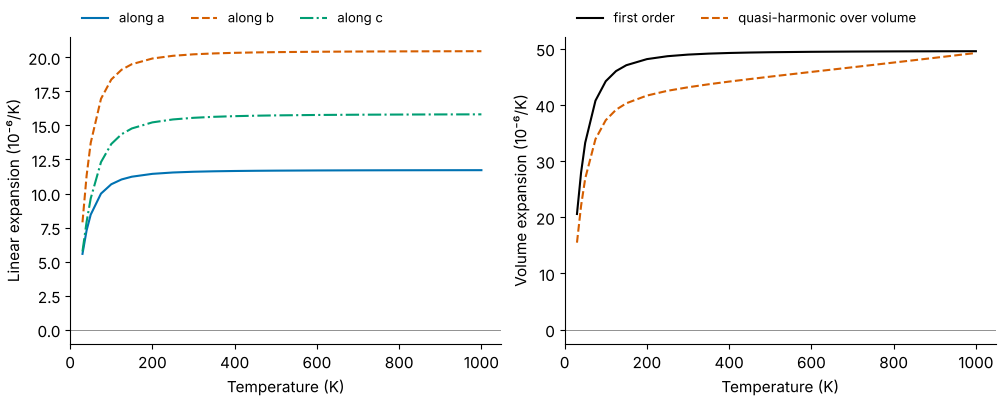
The coefficients of thermal expansion of ordering F3-1, along the conventional cell's axes to first order (left) and of its volume (right). The quasi-harmonic curve ends where its least free energy leaves the volumes in the fit, or at 1,000 K.

#### The quasi-harmonic approximation over volume

At each of these volumes the cell's shape and the atoms were relaxed in the static potential, and the phonons were calculated again. Energies are in meV per atom, the static one being measured from the static minimum.

| Change (%) | Volume (Å³/atom) | Static energy | Static pressure (GPa) | Lowest mode (THz) | Mean (THz) | Phonons' free energy at 0 K | 300 K | 600 K | 900 K | In the fit |
| --- | --- | --- | --- | --- | --- | --- | --- | --- | --- | --- |
| −3.5 | 30.783 | 4.69 | 1.390 | 0.26i | 2.604 | 16.15 | −75.12 | −258.72 | −482.67 | yes |
| −2.0 | 31.262 | 1.49 | 0.765 | 0.20i | 2.557 | 15.86 | −76.41 | −261.27 | −486.50 | yes |
| −1.0 | 31.581 | 0.36 | 0.369 | 0.16i | 2.527 | 15.68 | −77.27 | −262.97 | −489.03 | yes |
| 0.0 | 31.900 | 0.00 | 0.000 | 0.14i | 2.494 | 15.47 | −78.39 | −265.17 | −492.34 | yes |
| 1.0 | 32.219 | 0.33 | −0.334 | 0.08i | 2.467 | 15.30 | −79.26 | −266.91 | −494.93 | yes |
| 2.0 | 32.538 | 1.32 | −0.653 | 0.08i | 2.440 | 15.14 | −80.16 | −268.68 | −497.59 | yes |
| 3.5 | 33.016 | 3.93 | −1.091 | 0.05i | 2.407 | 14.93 | −81.32 | −270.99 | −501.04 | yes |
| 5.0 | 33.495 | 7.78 | −1.474 | 0.02 | 2.375 | 14.73 | −82.56 | −273.44 | −504.72 | yes |
| 7.0 | 34.133 | 14.54 | −1.906 | 0.06 | 2.338 | 14.51 | −84.10 | −276.51 | −509.32 | yes |
| 9.5 | 34.930 | 25.14 | −2.338 | 0.08 | 2.295 | 14.24 | −86.24 | −280.76 | −515.69 | yes |

Modes that are imaginary or under 0.1 THz are left out of the sums, and take their entropy with them. So the fit uses the longest run of volumes round the static one in which a real lowest mode keeps a third of its frequency, the share that is left out changes by under 0.05%, the cell relaxed, and the results lie on smooth curves.

The static energy is fitted by a third-order Birch–Murnaghan curve, which gives the calculated pressures within 0.03 GPa, and the phonons' free energy by a parabola, which misses it at 300 K by at most 0.126 meV per atom. Their sum F is least at the equilibrium volume. There B = V·∂²F/∂V², α = (∂s/∂V)/B with s the entropy, and Cp = Cv + T·V·B·α².

| T (K) | Volume (Å³/atom) | B (GPa) | α volume (10⁻⁶/K) | The same to first order | Cp (J/(K mol of atoms)) |
| --- | --- | --- | --- | --- | --- |
| 0 | 31.9765 | 35.3 | 0.0 | 0.0 | 0.000 |
| 50 | 31.9962 | 35.0 | 26.9 | 33.3 | 15.859 |
| 75 | 32.0211 | 34.8 | 33.9 | 40.8 | 20.005 |
| 100 | 32.0491 | 34.7 | 37.3 | 44.2 | 21.979 |
| 125 | 32.0802 | 34.5 | 39.1 | 46.0 | 23.033 |
| 150 | 32.1123 | 34.3 | 40.3 | 47.1 | 23.658 |
| 200 | 32.1777 | 33.9 | 41.7 | 48.1 | 24.340 |
| 250 | 32.2461 | 33.5 | 42.5 | 48.7 | 24.700 |
| 300 | 32.3145 | 33.1 | 43.1 | 49.0 | 24.929 |
| 350 | 32.3850 | 32.7 | 43.7 | 49.1 | 25.094 |
| 400 | 32.4565 | 32.3 | 44.1 | 49.2 | 25.225 |
| 450 | 32.5281 | 32.0 | 44.6 | 49.3 | 25.337 |
| 500 | 32.6017 | 31.6 | 45.0 | 49.4 | 25.437 |
| 600 | 32.7499 | 30.8 | 45.9 | 49.4 | 25.617 |
| 700 | 32.9013 | 30.1 | 46.7 | 49.5 | 25.785 |
| 800 | 33.0568 | 29.4 | 47.5 | 49.5 | 25.947 |
| 900 | 33.2154 | 28.7 | 48.4 | 49.5 | 26.109 |
| 1000 | 33.3782 | 27.9 | 49.2 | 49.6 | 26.271 |

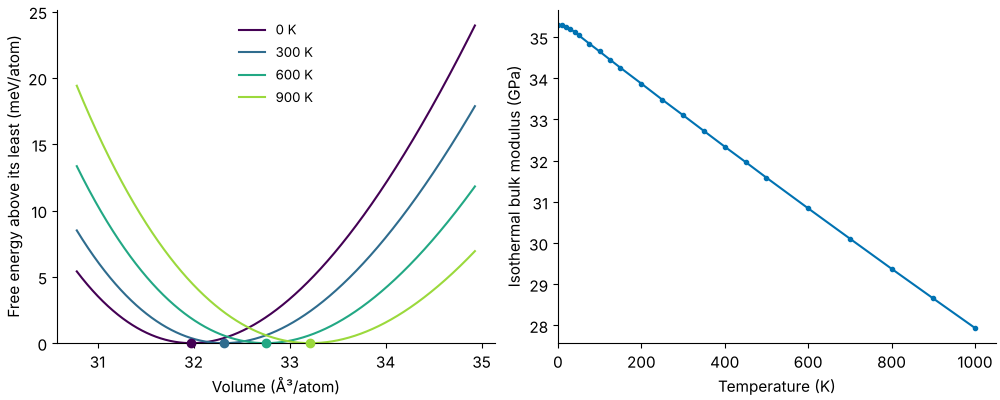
The fitted quasi-harmonic free energy of ordering F3-1 against volume, each curve measured from its own lowest value, with a dot on each minimum that lies inside the range (left). The bulk modulus is the curvature at the minimum (right).

#### Error bars

A repeat of ordering F3-1 in a supercell of 504 atoms had atoms that moved by 0.19 Å under one sign of the yy strain and 0.03 Å under the other, and so fell into another minimum, so it gives no value, and the results are sensitive to those settings.

The fit over volume was repeated without an outer volume.

| Fit | B (GPa) | α volume (10⁻⁶/K) |
| --- | --- | --- |
| All volumes | 33.11 | 43.13 |
| Without the smallest | 33.42 | 43.06 |
| Without the largest | 33.52 | 42.45 |

| Value | Source | Arithmetic | Change |
| --- | --- | --- | --- |
| Volume expansion, first order (10⁻⁶/K) | the two theories | 43.13 − 48.95 | −5.82 |
| Volume expansion, quasi-harmonic over volume (10⁻⁶/K) | the two theories | 48.95 − 43.13 | 5.82 |
| Volume expansion, quasi-harmonic over volume (10⁻⁶/K) | the fit's range | 42.45 − 43.13 | −0.68 |
| Grüneisen parameter, αBV/Cv | the two theories | −5.82 × 0.0275, which is BV/Cv in 10⁶ K | −0.16 |
| Cp (J/(K mol of atoms)) | the expansion's bar | 2 × 5.82/48.95 × 0.54, which is Cp − Cv | 0.13 |
| Bulk modulus, quasi-harmonic over volume (GPa) | the fit's range | 33.52 − 33.11 | 0.41 |

A value's bar is the root of the sum of the squares of its changes, and at least one in the last place that is printed.

### The polymorph's values

| At 300 K | Value | Error bar | The bar covers |
| --- | --- | --- | --- |
| Volume expansion, first order (10⁻⁶/K) | 49.0 | ±5.8 | the two theories |
| Volume expansion, quasi-harmonic over volume (10⁻⁶/K) | 43.1 | ±5.9 | the two theories; the fit's range |
| Grüneisen parameter, αBV/Cv | 1.35 | ±0.16 | the two theories |
| Cp (J/(K mol of atoms)) | 25.10 | ±0.13 | the expansion's bar |
| Vibrational entropy (J/(K mol of atoms)) | 50.54 | not calculated | nothing |
| Static bulk modulus (GPa) | 35.2 | not calculated | nothing |
| Bulk modulus, quasi-harmonic over volume (GPa) | 33.1 | ±0.4 | the fit's range |
| Cp (J/(g K)) | 0.195 | ±0.001 | the expansion's bar |
| Debye temperature of the hot limit, from the mean square frequency (K) | 167 | not calculated | nothing |

The linear expansion of ordering F3-1 at 300 K, to first order and in 10⁻⁶/K, is:

| Run | Along a | Along b | Along c | Least principal value | Middle | Greatest |
| --- | --- | --- | --- | --- | --- | --- |
| Main | 11.6 | 20.2 | 15.6 | 5.0 | 18.9 | 25.0 |

As a test, six supercells were drawn from the harmonic phonons' own distribution of displacements, with zero-point motion. This is the rms force that the harmonic constants miss in them, as a share of the whole, at the first of 100, 300 and 600 K where it passes 40%. The test's supercell is smaller than the phonons', and has harmonic constants of its own. A large share need not shift an element's mean frequency much.

| T (K) | All atoms of ordering F3-1 | Sr | Sn | Te | Pb |
| --- | --- | --- | --- | --- | --- |
| 300 | 39% | 23% | 42% | 38% | 42% |
| 600 | 50% | 36% | 53% | 49% | 55% |

Ordering F3-48's thermal expansion couldn't be calculated. It has atoms that moved by 0.18 Å under one sign of the yy strain and 0.04 Å under the other, and so fell into another minimum, which spoils the derivatives with strain. No bar covers anharmonicity beyond the quasi-harmonic level or the functional's error. A repeat of ordering F3-1 in a supercell of 504 atoms had atoms that moved by 0.19 Å under one sign of the yy strain and 0.03 Å under the other, and so fell into another minimum, so it gives no value, and the results are sensitive to those settings. With the force constants interpolated between the supercell's own wave vectors, ordering F3-1 has imaginary modes down to 0.20i THz, which are left out of any sum that meets them. At q = (−1/18, 2/9, 1/9) in the conventional cell's reciprocal axes, interpolation gives 0.20i THz, and a supercell that holds that wave vector gives 0.28 THz. So that mode is an artefact of the interpolation. In ordering F3-1 50% of the rms force at 600 K isn't harmonic, so its values at that temperature and above are rough. For Pb in ordering F3-1 42% of the rms force isn't harmonic at 300 K, so that element's motion is rough from there. No separate long-range electric term is added to the phonons, so the splitting of longitudinal from transverse optical modes is missing at Γ and rough near it. Values above room temperature assume that the phase survives. The electrons' heat capacity is left out.

## Thermal conductivity of the lattice of polymorph F3

The phonons here are calculated in the learned interatomic potential that was used for the structure search.

Phonons carry heat in two ways. Each mode travels as a particle until it is scattered, which gives κ = Σ c·v·v·τ/V from its heat capacity c, group velocity v and lifetime τ. Where branches lie closer together than their widths, heat also passes between them like a wave. That second part, the coherence, comes from the terms of the Green–Kubo formula that join two different branches at one wave vector, each weighted by a Lorentzian of their difference in frequency with the sum of their widths. It is negligible in simple crystals, but its share grows with temperature, and it can dominate in large or soft cells. Both need the modes' widths, and so the cubic part of the energy.

Polymorph F3 is an ensemble of orderings. The values are for ordering F3-1 (P1, 42 atoms) and ordering F3-48 (P1, 42 atoms), which stand for 72% and 27% of its weight at 300 K, each for itself and for any uncalculated orderings that are assigned to it. Its values are their averages with those weights, scaled to add up to one, at every temperature, and a spread is their weighted standard deviation. Each is a periodic ordering, so disorder within a crystal isn't included.

### Ordering F3-1

The structure (42 atoms in the primitive cell) is at rest in the potential, and its harmonic constants come from a supercell of 1260 atoms.

#### How anharmonic it is

Six supercells were drawn at each temperature from the harmonic phonons' own distribution of displacements, with zero-point motion and without modes under 0.3 THz. The measure is the rms of the force that the harmonic constants miss, over the rms of the whole force. The test's supercell is smaller than the phonons', and has harmonic constants of its own. Perturbation theory is taken here to be rough where that passes 0.4.

| T (K) | All atoms | Sr | Sn | Te | Pb |
| --- | --- | --- | --- | --- | --- |
| 100 | 0.234 | 0.166 | 0.229 | 0.231 | 0.373 |
| 300 | 0.385 | 0.234 | 0.420 | 0.384 | 0.422 |
| 600 | 0.496 | 0.361 | 0.529 | 0.491 | 0.545 |

#### Third-order force constants

Each atom of the primitive cell was moved by ±0.03 Å along each axis, together with each atom within 6.64 Å of it, in a supercell of 168 atoms. That took 51,912 supercells. From the force F on a third atom, Φ = −[F(+,+) − F(+,−) − F(−,+) + F(−,−)]/(4h²), where h is the step. The constants were kept for the 24,504 ordered sets of three atoms, the first in the primitive cell, that all lie within that range of one another. They should not depend on the order of the three, and averaging over the orders changed them by 6.51%. They should also sum to zero over any one atom, since moving the whole crystal costs nothing. The cut-off breaks that rule slightly, and restoring it changed them by 5.78%.

#### Widths

A mode decays into two others, or merges with one, at a rate given by the golden rule, and its width is that rate over 2π. The sum runs over a mesh of 144 wave vectors, of which 74 are distinct, with tetrahedra for the conservation of energy. Natural isotopes add a width that doesn't depend on temperature. Widths here are full widths in THz, and a lifetime is τ = 1/(2π × width). These are the optical modes at Γ. The rule fails for a mode that is wider than its frequency, and overstates the isotopes' width in a flat branch. No separate long-range electric term is added to the phonons, so the splitting of longitudinal from transverse optical modes is missing at Γ and rough near it.

| Mode | THz | Width at 100 K | 300 K | 600 K | From isotopes | Lifetime at 300 K (ps) |
| --- | --- | --- | --- | --- | --- | --- |
| 4 | 0.35 | 0.0141 | 0.0448 | 0.0901 | 0.0000 | 3.55 |
| 5 | 0.45 | 0.0084 | 0.0265 | 0.0533 | 0.0000 | 6.00 |
| 6 | 0.49 | 0.0373 | 0.1197 | 0.2410 | 0.0000 | 1.33 |
| 7 | 0.54 | 0.0085 | 0.0273 | 0.0550 | 0.0000 | 5.83 |
| 8 | 0.67 | 0.0193 | 0.0617 | 0.1241 | 0.0000 | 2.58 |
| 9 | 0.71 | 0.0323 | 0.1038 | 0.2089 | 0.0000 | 1.53 |
| 10 | 0.74 | 0.0322 | 0.1036 | 0.2086 | 0.0000 | 1.54 |
| 11 | 0.76 | 0.0516 | 0.1680 | 0.3387 | 0.0000 | 0.947 |
| 12 | 0.83 | 0.0332 | 0.1060 | 0.2134 | 0.0000 | 1.50 |
| 13 | 0.85 | 0.0176 | 0.0564 | 0.1134 | 0.0000 | 2.82 |
| 14 | 0.91 | 0.0162 | 0.0517 | 0.1040 | 0.0001 | 3.07 |
| 15 | 0.99 | 0.0357 | 0.1144 | 0.2303 | 0.0001 | 1.39 |
| 16 | 1.01 | 0.0358 | 0.1143 | 0.2301 | 0.0001 | 1.39 |
| 17 | 1.01 | 0.0410 | 0.1314 | 0.2644 | 0.0001 | 1.21 |
| 18 | 1.06 | 0.0357 | 0.1145 | 0.2305 | 0.0001 | 1.39 |
| 19 | 1.11 | 0.0263 | 0.0832 | 0.1673 | 0.0001 | 1.91 |
| 20 | 1.18 | 0.0329 | 0.1047 | 0.2105 | 0.0001 | 1.52 |
| 21 | 1.24 | 0.0303 | 0.0970 | 0.1952 | 0.0002 | 1.64 |
| 22 | 1.26 | 0.0266 | 0.0848 | 0.1706 | 0.0002 | 1.87 |
| 23 | 1.28 | 0.0341 | 0.1094 | 0.2203 | 0.0002 | 1.45 |
| 24 | 1.30 | 0.0319 | 0.1016 | 0.2045 | 0.0002 | 1.56 |
| 25 | 1.33 | 0.0462 | 0.1480 | 0.2980 | 0.0002 | 1.07 |
| 26 | 1.38 | 0.0224 | 0.0709 | 0.1424 | 0.0003 | 2.24 |
| 27 | 1.42 | 0.0239 | 0.0760 | 0.1529 | 0.0005 | 2.08 |
| 28 | 1.44 | 0.0570 | 0.1815 | 0.3652 | 0.0003 | 0.875 |
| 29 | 1.46 | 0.0380 | 0.1211 | 0.2437 | 0.0005 | 1.31 |
| 30 | 1.51 | 0.0607 | 0.1934 | 0.3892 | 0.0004 | 0.821 |
| 31 | 1.54 | 0.0523 | 0.1661 | 0.3341 | 0.0004 | 0.956 |
| 32 | 1.55 | 0.0494 | 0.1572 | 0.3162 | 0.0004 | 1.01 |
| 33 | 1.60 | 0.0501 | 0.1595 | 0.3208 | 0.0004 | 0.995 |
| 34 | 1.61 | 0.0505 | 0.1594 | 0.3203 | 0.0004 | 0.996 |
| 35 | 1.62 | 0.0254 | 0.0807 | 0.1624 | 0.0005 | 1.96 |
| 36 | 1.63 | 0.0440 | 0.1362 | 0.2733 | 0.0004 | 1.16 |
| 37 | 1.65 | 0.0408 | 0.1286 | 0.2585 | 0.0005 | 1.23 |
| 38 | 1.68 | 0.0496 | 0.1602 | 0.3226 | 0.0004 | 0.991 |
| 39 | 1.69 | 0.0398 | 0.1263 | 0.2539 | 0.0004 | 1.26 |
| 40 | 1.73 | 0.0310 | 0.0975 | 0.1958 | 0.0005 | 1.63 |
| 41 | 1.76 | 0.0310 | 0.0988 | 0.1988 | 0.0006 | 1.60 |
| 42 | 1.78 | 0.0323 | 0.1010 | 0.2029 | 0.0005 | 1.57 |
| 43 | 1.81 | 0.0290 | 0.0908 | 0.1824 | 0.0005 | 1.74 |
| 44 | 1.84 | 0.0330 | 0.1035 | 0.2079 | 0.0006 | 1.53 |
| 45 | 1.86 | 0.0333 | 0.1054 | 0.2119 | 0.0007 | 1.50 |
| 46 | 1.90 | 0.0338 | 0.1038 | 0.2080 | 0.0008 | 1.52 |
| 47 | 1.93 | 0.0276 | 0.0870 | 0.1749 | 0.0005 | 1.82 |
| 48 | 1.95 | 0.0397 | 0.1230 | 0.2468 | 0.0006 | 1.29 |
| 49 | 1.99 | 0.0453 | 0.1389 | 0.2784 | 0.0005 | 1.14 |
| 50 | 2.01 | 0.0439 | 0.1344 | 0.2694 | 0.0005 | 1.18 |
| 51 | 2.03 | 0.0213 | 0.0670 | 0.1347 | 0.0006 | 2.35 |
| 52 | 2.07 | 0.0251 | 0.0779 | 0.1564 | 0.0006 | 2.03 |
| 53 | 2.07 | 0.0341 | 0.1052 | 0.2111 | 0.0006 | 1.50 |
| 54 | 2.11 | 0.0941 | 0.2833 | 0.5668 | 0.0036 | 0.555 |
| 55 | 2.15 | 0.0328 | 0.1013 | 0.2032 | 0.0008 | 1.56 |
| 56 | 2.21 | 0.0430 | 0.1308 | 0.2620 | 0.0008 | 1.21 |
| 57 | 2.21 | 0.0347 | 0.1067 | 0.2139 | 0.0011 | 1.48 |
| 58 | 2.22 | 0.0352 | 0.1078 | 0.2160 | 0.0009 | 1.46 |
| 59 | 2.29 | 0.0240 | 0.0744 | 0.1494 | 0.0011 | 2.11 |
| 60 | 2.29 | 0.0198 | 0.0627 | 0.1261 | 0.0006 | 2.52 |
| 61 | 2.33 | 0.0375 | 0.1151 | 0.2308 | 0.0012 | 1.37 |
| 62 | 2.37 | 0.0350 | 0.1064 | 0.2132 | 0.0013 | 1.48 |
| 63 | 2.39 | 0.0484 | 0.1483 | 0.2972 | 0.0006 | 1.07 |
| 64 | 2.41 | 0.0411 | 0.1247 | 0.2498 | 0.0023 | 1.25 |
| 65 | 2.46 | 0.0714 | 0.2198 | 0.4408 | 0.0038 | 0.712 |
| 66 | 2.47 | 0.0278 | 0.0844 | 0.1690 | 0.0016 | 1.85 |
| 67 | 2.48 | 0.0741 | 0.2275 | 0.4561 | 0.0036 | 0.689 |
| 68 | 2.52 | 0.0477 | 0.1452 | 0.2908 | 0.0018 | 1.08 |
| 69 | 2.59 | 0.0332 | 0.1001 | 0.2004 | 0.0016 | 1.57 |
| 70 | 2.62 | 0.0330 | 0.0994 | 0.1990 | 0.0015 | 1.58 |
| 71 | 2.66 | 0.0365 | 0.1095 | 0.2190 | 0.0020 | 1.43 |
| 72 | 2.69 | 0.0447 | 0.1339 | 0.2677 | 0.0021 | 1.17 |
| 73 | 2.70 | 0.0344 | 0.1032 | 0.2066 | 0.0014 | 1.52 |
| 74 | 2.71 | 0.0356 | 0.1068 | 0.2136 | 0.0021 | 1.46 |
| 75 | 2.73 | 0.0316 | 0.0942 | 0.1883 | 0.0020 | 1.65 |
| 76 | 2.79 | 0.0538 | 0.1614 | 0.3228 | 0.0025 | 0.971 |
| 77 | 2.79 | 0.0443 | 0.1317 | 0.2633 | 0.0030 | 1.18 |
| 78 | 2.81 | 0.0414 | 0.1241 | 0.2482 | 0.0026 | 1.26 |
| 79 | 2.83 | 0.0484 | 0.1439 | 0.2876 | 0.0023 | 1.09 |
| 80 | 2.85 | 0.0488 | 0.1445 | 0.2886 | 0.0022 | 1.09 |
| 81 | 2.87 | 0.0392 | 0.1161 | 0.2320 | 0.0023 | 1.34 |
| 82 | 2.88 | 0.0646 | 0.1905 | 0.3805 | 0.0026 | 0.824 |
| 83 | 2.89 | 0.0366 | 0.1081 | 0.2160 | 0.0026 | 1.44 |
| 84 | 2.92 | 0.0509 | 0.1506 | 0.3008 | 0.0029 | 1.04 |
| 85 | 2.94 | 0.0494 | 0.1461 | 0.2917 | 0.0037 | 1.06 |
| 86 | 2.97 | 0.0510 | 0.1496 | 0.2986 | 0.0050 | 1.03 |
| 87 | 2.99 | 0.0403 | 0.1195 | 0.2387 | 0.0021 | 1.31 |
| 88 | 2.99 | 0.0524 | 0.1539 | 0.3072 | 0.0025 | 1.02 |
| 89 | 3.03 | 0.0381 | 0.1125 | 0.2247 | 0.0046 | 1.36 |
| 90 | 3.05 | 0.0662 | 0.1950 | 0.3892 | 0.0020 | 0.808 |
| 91 | 3.09 | 0.0409 | 0.1199 | 0.2393 | 0.0026 | 1.30 |
| 92 | 3.09 | 0.0474 | 0.1381 | 0.2754 | 0.0025 | 1.13 |
| 93 | 3.12 | 0.0366 | 0.1077 | 0.2151 | 0.0032 | 1.43 |
| 94 | 3.15 | 0.0396 | 0.1160 | 0.2316 | 0.0040 | 1.33 |
| 95 | 3.16 | 0.0307 | 0.0900 | 0.1795 | 0.0028 | 1.72 |
| 96 | 3.17 | 0.0319 | 0.0928 | 0.1851 | 0.0065 | 1.60 |
| 97 | 3.20 | 0.0443 | 0.1293 | 0.2579 | 0.0026 | 1.21 |
| 98 | 3.22 | 0.0424 | 0.1235 | 0.2464 | 0.0033 | 1.26 |
| 99 | 3.34 | 0.0410 | 0.1192 | 0.2378 | 0.0023 | 1.31 |
| 100 | 3.37 | 0.0531 | 0.1536 | 0.3062 | 0.0012 | 1.03 |
| 101 | 3.44 | 0.0786 | 0.2267 | 0.4517 | 0.0023 | 0.695 |
| 102 | 3.49 | 0.0620 | 0.1792 | 0.3571 | 0.0011 | 0.883 |
| 103 | 3.55 | 0.0556 | 0.1599 | 0.3186 | 0.0010 | 0.989 |
| 104 | 3.58 | 0.0553 | 0.1590 | 0.3167 | 0.0021 | 0.988 |
| 105 | 3.63 | 0.0854 | 0.2446 | 0.4870 | 0.0008 | 0.649 |
| 106 | 3.71 | 0.0874 | 0.2507 | 0.4991 | 0.0016 | 0.631 |
| 107 | 3.74 | 0.0633 | 0.1812 | 0.3608 | 0.0012 | 0.873 |
| 108 | 3.77 | 0.0301 | 0.0869 | 0.1731 | 0.0010 | 1.81 |
| 109 | 3.80 | 0.0684 | 0.1951 | 0.3882 | 0.0012 | 0.811 |
| 110 | 3.84 | 0.1275 | 0.3631 | 0.7225 | 0.0008 | 0.437 |
| 111 | 3.87 | 0.0848 | 0.2419 | 0.4813 | 0.0009 | 0.656 |
| 112 | 3.95 | 0.0581 | 0.1653 | 0.3289 | 0.0051 | 0.934 |
| 113 | 4.11 | 0.0256 | 0.0727 | 0.1446 | 0.0017 | 2.14 |
| 114 | 4.12 | 0.0296 | 0.0840 | 0.1670 | 0.0010 | 1.87 |
| 115 | 4.15 | 0.0306 | 0.0866 | 0.1723 | 0.0011 | 1.81 |
| 116 | 4.26 | 0.0509 | 0.1438 | 0.2858 | 0.0024 | 1.09 |
| 117 | 4.30 | 0.0273 | 0.0769 | 0.1529 | 0.0036 | 1.98 |
| 118 | 4.32 | 0.0351 | 0.0989 | 0.1965 | 0.0031 | 1.56 |
| 119 | 4.34 | 0.0323 | 0.0909 | 0.1806 | 0.0062 | 1.64 |
| 120 | 4.35 | 0.0407 | 0.1146 | 0.2278 | 0.0010 | 1.38 |
| 121 | 4.39 | 0.0455 | 0.1278 | 0.2539 | 0.0044 | 1.20 |
| 122 | 4.42 | 0.0422 | 0.1183 | 0.2351 | 0.0041 | 1.30 |
| 123 | 4.47 | 0.0334 | 0.0936 | 0.1859 | 0.0105 | 1.53 |
| 124 | 4.58 | 0.0247 | 0.0686 | 0.1362 | 0.0098 | 2.03 |
| 125 | 4.61 | 0.0194 | 0.0538 | 0.1068 | 0.0268 | 1.98 |
| 126 | 4.74 | 0.0302 | 0.0836 | 0.1658 | 0.0819 | 0.962 |

Over the whole mesh at 300 K, with the branches numbered by frequency and the means weighted by heat capacity:

| Branch | Mean THz | Heat capacity (kJ/(m³ K)) | Mean speed (km/s) | Mean width (THz) | Particle conductivity (mW/(m K)) |
| --- | --- | --- | --- | --- | --- |
| 1 | 0.63 | 10.1 | 0.681 | 0.0466 | 30.7 |
| 2 | 0.69 | 10.2 | 0.606 | 0.0562 | 16.0 |
| 3 | 0.77 | 10.2 | 0.665 | 0.0434 | 10.4 |
| 4 | 0.82 | 10.3 | 0.643 | 0.0542 | 12.4 |
| 5 | 0.86 | 10.3 | 0.619 | 0.0563 | 11.1 |
| 6 | 0.91 | 10.3 | 0.580 | 0.0596 | 6.6 |
| 7 | 0.97 | 10.3 | 0.640 | 0.0615 | 8.5 |
| 8 | 1.00 | 10.3 | 0.532 | 0.0646 | 4.4 |
| 9 | 1.04 | 10.3 | 0.596 | 0.0642 | 5.6 |
| 10 | 1.06 | 10.3 | 0.603 | 0.0676 | 5.0 |
| 11 | 1.10 | 10.3 | 0.570 | 0.0669 | 3.9 |
| 12 | 1.12 | 10.3 | 0.581 | 0.0674 | 4.1 |
| 13 | 1.15 | 10.3 | 0.640 | 0.0708 | 4.5 |
| 14 | 1.17 | 10.3 | 0.568 | 0.0752 | 3.2 |
| 15 | 1.20 | 10.3 | 0.558 | 0.0716 | 3.5 |
| 16 | 1.23 | 10.3 | 0.513 | 0.0718 | 2.7 |
| 17 | 1.25 | 10.3 | 0.522 | 0.0743 | 2.7 |
| 18 | 1.28 | 10.3 | 0.451 | 0.0759 | 1.9 |
| 19 | 1.30 | 10.3 | 0.377 | 0.0743 | 1.5 |
| 20 | 1.33 | 10.3 | 0.422 | 0.0737 | 1.9 |
| 21 | 1.35 | 10.3 | 0.341 | 0.0719 | 1.3 |
| 22 | 1.38 | 10.3 | 0.312 | 0.0747 | 0.9 |
| 23 | 1.40 | 10.3 | 0.312 | 0.0733 | 0.9 |
| 24 | 1.43 | 10.3 | 0.356 | 0.0700 | 1.3 |
| 25 | 1.45 | 10.3 | 0.340 | 0.0708 | 1.3 |
| 26 | 1.48 | 10.3 | 0.311 | 0.0681 | 1.1 |
| 27 | 1.50 | 10.3 | 0.352 | 0.0696 | 1.4 |
| 28 | 1.53 | 10.3 | 0.402 | 0.0748 | 1.6 |
| 29 | 1.56 | 10.3 | 0.376 | 0.0773 | 1.4 |
| 30 | 1.58 | 10.3 | 0.489 | 0.0784 | 2.5 |
| 31 | 1.61 | 10.2 | 0.417 | 0.0797 | 1.8 |
| 32 | 1.64 | 10.2 | 0.419 | 0.0833 | 1.7 |
| 33 | 1.66 | 10.2 | 0.495 | 0.0859 | 2.7 |
| 34 | 1.69 | 10.2 | 0.384 | 0.0864 | 1.5 |
| 35 | 1.71 | 10.2 | 0.339 | 0.0853 | 1.2 |
| 36 | 1.74 | 10.2 | 0.343 | 0.0872 | 1.2 |
| 37 | 1.77 | 10.2 | 0.394 | 0.0884 | 1.4 |
| 38 | 1.80 | 10.2 | 0.510 | 0.0919 | 2.2 |
| 39 | 1.82 | 10.2 | 0.418 | 0.0903 | 1.7 |
| 40 | 1.85 | 10.2 | 0.303 | 0.0961 | 0.7 |
| 41 | 1.88 | 10.2 | 0.539 | 0.0989 | 2.2 |
| 42 | 1.92 | 10.2 | 0.417 | 0.1046 | 1.4 |
| 43 | 1.95 | 10.2 | 0.391 | 0.1075 | 1.2 |
| 44 | 1.98 | 10.2 | 0.443 | 0.1139 | 1.4 |
| 45 | 2.01 | 10.2 | 0.381 | 0.1136 | 0.9 |
| 46 | 2.04 | 10.2 | 0.397 | 0.1334 | 1.0 |
| 47 | 2.07 | 10.2 | 0.480 | 0.1296 | 1.5 |
| 48 | 2.10 | 10.2 | 0.542 | 0.1315 | 2.1 |
| 49 | 2.13 | 10.2 | 0.585 | 0.1376 | 2.3 |
| 50 | 2.16 | 10.2 | 0.554 | 0.1352 | 2.0 |
| 51 | 2.19 | 10.2 | 0.549 | 0.1219 | 2.0 |
| 52 | 2.21 | 10.2 | 0.493 | 0.1201 | 1.6 |
| 53 | 2.23 | 10.2 | 0.557 | 0.1261 | 2.1 |
| 54 | 2.26 | 10.2 | 0.586 | 0.1232 | 2.3 |
| 55 | 2.29 | 10.2 | 0.520 | 0.1196 | 1.8 |
| 56 | 2.32 | 10.2 | 0.466 | 0.1235 | 1.7 |
| 57 | 2.34 | 10.2 | 0.454 | 0.1209 | 1.7 |
| 58 | 2.36 | 10.2 | 0.378 | 0.1266 | 1.1 |
| 59 | 2.39 | 10.2 | 0.477 | 0.1324 | 1.8 |
| 60 | 2.41 | 10.2 | 0.447 | 0.1332 | 1.3 |
| 61 | 2.43 | 10.2 | 0.342 | 0.1320 | 0.8 |
| 62 | 2.46 | 10.2 | 0.343 | 0.1388 | 0.7 |
| 63 | 2.48 | 10.2 | 0.373 | 0.1352 | 0.8 |
| 64 | 2.50 | 10.2 | 0.340 | 0.1312 | 0.7 |
| 65 | 2.52 | 10.2 | 0.340 | 0.1353 | 0.7 |
| 66 | 2.54 | 10.2 | 0.410 | 0.1322 | 1.2 |
| 67 | 2.57 | 10.2 | 0.306 | 0.1279 | 0.6 |
| 68 | 2.59 | 10.2 | 0.363 | 0.1197 | 1.0 |
| 69 | 2.62 | 10.2 | 0.340 | 0.1206 | 0.9 |
| 70 | 2.65 | 10.2 | 0.259 | 0.1130 | 0.4 |
| 71 | 2.68 | 10.1 | 0.291 | 0.1107 | 0.7 |
| 72 | 2.71 | 10.1 | 0.272 | 0.1129 | 0.5 |
| 73 | 2.73 | 10.1 | 0.332 | 0.1114 | 0.7 |
| 74 | 2.75 | 10.1 | 0.297 | 0.1178 | 0.5 |
| 75 | 2.77 | 10.1 | 0.282 | 0.1110 | 0.5 |
| 76 | 2.79 | 10.1 | 0.255 | 0.1134 | 0.4 |
| 77 | 2.81 | 10.1 | 0.313 | 0.1163 | 0.6 |
| 78 | 2.83 | 10.1 | 0.294 | 0.1199 | 0.6 |
| 79 | 2.85 | 10.1 | 0.285 | 0.1170 | 0.5 |
| 80 | 2.87 | 10.1 | 0.214 | 0.1210 | 0.3 |
| 81 | 2.89 | 10.1 | 0.207 | 0.1224 | 0.2 |
| 82 | 2.91 | 10.1 | 0.199 | 0.1257 | 0.2 |
| 83 | 2.93 | 10.1 | 0.186 | 0.1266 | 0.2 |
| 84 | 2.95 | 10.1 | 0.174 | 0.1272 | 0.2 |
| 85 | 2.96 | 10.1 | 0.216 | 0.1283 | 0.3 |
| 86 | 2.98 | 10.1 | 0.225 | 0.1292 | 0.3 |
| 87 | 3.00 | 10.1 | 0.203 | 0.1254 | 0.3 |
| 88 | 3.02 | 10.1 | 0.224 | 0.1321 | 0.3 |
| 89 | 3.04 | 10.1 | 0.187 | 0.1357 | 0.2 |
| 90 | 3.07 | 10.1 | 0.184 | 0.1385 | 0.2 |
| 91 | 3.09 | 10.1 | 0.196 | 0.1351 | 0.2 |
| 92 | 3.11 | 10.1 | 0.167 | 0.1162 | 0.2 |
| 93 | 3.14 | 10.1 | 0.178 | 0.1165 | 0.2 |
| 94 | 3.16 | 10.1 | 0.200 | 0.1124 | 0.3 |
| 95 | 3.18 | 10.1 | 0.303 | 0.1214 | 0.8 |
| 96 | 3.21 | 10.1 | 0.257 | 0.1233 | 0.4 |
| 97 | 3.23 | 10.1 | 0.232 | 0.1341 | 0.4 |
| 98 | 3.26 | 10.1 | 0.283 | 0.1331 | 0.5 |
| 99 | 3.30 | 10.1 | 0.237 | 0.1368 | 0.3 |
| 100 | 3.33 | 10.1 | 0.272 | 0.1374 | 0.4 |
| 101 | 3.39 | 10.1 | 0.261 | 0.1639 | 0.3 |
| 102 | 3.42 | 10.1 | 0.272 | 0.1781 | 0.4 |
| 103 | 3.46 | 10.0 | 0.303 | 0.2054 | 0.3 |
| 104 | 3.50 | 10.0 | 0.293 | 0.2019 | 0.3 |
| 105 | 3.55 | 10.0 | 0.394 | 0.1838 | 0.6 |
| 106 | 3.59 | 10.0 | 0.315 | 0.2191 | 0.4 |
| 107 | 3.63 | 10.0 | 0.415 | 0.2179 | 0.8 |
| 108 | 3.67 | 10.0 | 0.532 | 0.1969 | 2.2 |
| 109 | 3.71 | 10.0 | 0.395 | 0.2130 | 0.6 |
| 110 | 3.75 | 10.0 | 0.359 | 0.2101 | 0.5 |
| 111 | 3.80 | 10.0 | 0.370 | 0.1772 | 0.7 |
| 112 | 3.85 | 10.0 | 0.454 | 0.1525 | 1.4 |
| 113 | 3.92 | 10.0 | 0.510 | 0.1374 | 1.9 |
| 114 | 3.97 | 10.0 | 0.465 | 0.0989 | 1.9 |
| 115 | 4.02 | 10.0 | 0.298 | 0.1037 | 0.8 |
| 116 | 4.08 | 9.9 | 0.498 | 0.0906 | 2.5 |
| 117 | 4.17 | 9.9 | 0.451 | 0.0960 | 1.9 |
| 118 | 4.25 | 9.9 | 0.269 | 0.0890 | 0.6 |
| 119 | 4.30 | 9.9 | 0.136 | 0.0915 | 0.1 |
| 120 | 4.33 | 9.9 | 0.095 | 0.1106 | 0.1 |
| 121 | 4.38 | 9.9 | 0.131 | 0.1039 | 0.2 |
| 122 | 4.41 | 9.9 | 0.167 | 0.0949 | 0.2 |
| 123 | 4.45 | 9.9 | 0.123 | 0.0913 | 0.1 |
| 124 | 4.51 | 9.9 | 0.100 | 0.0875 | 0.1 |
| 125 | 4.57 | 9.9 | 0.102 | 0.0874 | 0.1 |
| 126 | 4.70 | 9.8 | 0.081 | 0.1487 | 0.0 |

The heat capacity comes to 1.28 MJ/(m³ K), and the last column to 0.242 W/(m K). The mean mode moves at 0.37 km/s and has a width of 0.11 THz, against a mean spacing between branches of 4.75/126 = 0.038 THz. Weighted by the particle conductivity, the median speed is 1.03 km/s, the median lifetime 2.5 ps and the median mean free path 2.4 nm.

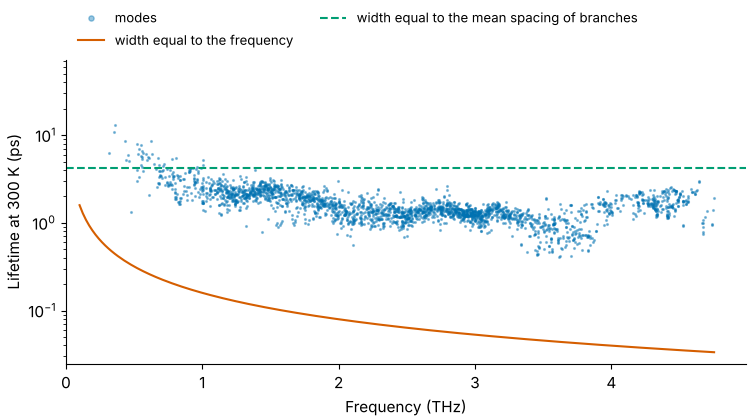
The lifetimes at 300 K of 2,500 modes of ordering F3-1, picked at random from the mesh's distinct wave vectors. Modes below the dashed line overlap their neighbours, as do some above it where branches crowd. Below the solid line a mode would hardly oscillate, and none of those drawn lies there.

#### The conductivity

Conductivities are in W/(m K). x, y and z are the Cartesian axes in which the conventional cell's unit vectors are a = (1.000, 0.000, −0.003), b = (0.000, 1.000, −0.002), c = (−0.010, −0.193, 0.981).

| T (K) | xx | yy | zz | yz | xz | xy | Mean as particles | Mean between branches | Mean in total | Width ÷ frequency, capped at 100%, mean by heat capacity |
| --- | --- | --- | --- | --- | --- | --- | --- | --- | --- | --- |
| 50 | 2.659 | 1.956 | 0.523 | −0.034 | 0.029 | 0.247 | 1.431 | 0.282 | 1.712 | 0.8% |
| 100 | 1.705 | 1.428 | 0.301 | −0.016 | 0.015 | 0.112 | 0.712 | 0.432 | 1.145 | 1.6% |
| 150 | 1.364 | 1.217 | 0.248 | −0.010 | 0.011 | 0.074 | 0.479 | 0.464 | 0.943 | 2.4% |
| 200 | 1.173 | 1.085 | 0.226 | −0.007 | 0.009 | 0.056 | 0.361 | 0.467 | 0.828 | 3.2% |
| 300 | 0.953 | 0.920 | 0.209 | −0.004 | 0.008 | 0.039 | 0.242 | 0.452 | 0.694 | 4.8% |
| 400 | 0.825 | 0.815 | 0.202 | −0.003 | 0.008 | 0.030 | 0.182 | 0.432 | 0.614 | 6.4% |
| 500 | 0.738 | 0.740 | 0.200 | −0.003 | 0.008 | 0.025 | 0.146 | 0.414 | 0.559 | 8.0% |
| 600 | 0.675 | 0.683 | 0.198 | −0.002 | 0.008 | 0.021 | 0.121 | 0.397 | 0.519 | 9.6% |
| 750 | 0.604 | 0.619 | 0.197 | −0.002 | 0.008 | 0.018 | 0.097 | 0.376 | 0.473 | 12.0% |
| 900 | 0.552 | 0.570 | 0.197 | −0.001 | 0.008 | 0.016 | 0.081 | 0.358 | 0.439 | 14.4% |

At 300 K the principal values are 0.208, 0.894 and 0.978, and the terms between branches give 65% of the mean. From 300 to 600 K the mean goes as T to the power −0.42, where particles with a classical heat capacity would give −1. The value at 50 K hangs on few modes, and is the least sure.

With the heat capacity C, the mean conductivity gives the diffusivity κ/C, which sets how fast a change of temperature spreads, and the effusivity √(κC), which sets how much heat a surface takes up.

| T (K) | κ (W/(m K)) | C (MJ/(m³ K)) | Diffusivity (mm²/s) | Effusivity (W √s/(m² K)) |
| --- | --- | --- | --- | --- |
| 100 | 1.14 | 1.14 | 1.01 | 1140 |
| 300 | 0.694 | 1.28 | 0.543 | 940 |
| 600 | 0.519 | 1.29 | 0.401 | 820 |

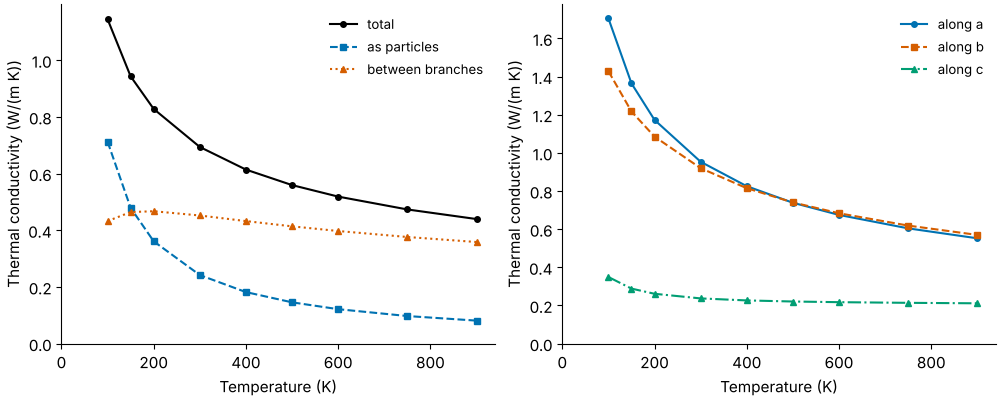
The lattice's thermal conductivity of ordering F3-1, from the first run (on a mesh, with Lorentzian lines), as the mean over directions with its two parts (left), and in total along the conventional cell's axes (right).

#### Which phonons carry it

| Frequency (THz) | Particle conductivity at 300 K (mW/(m K)) |
| --- | --- |
| 0.00 to 0.24 | 14.6 |
| 0.24 to 0.48 | 24.6 |
| 0.48 to 0.71 | 35.9 |
| 0.71 to 0.95 | 28.4 |
| 0.95 to 1.19 | 25.6 |
| 1.19 to 1.43 | 15.8 |
| 1.43 to 1.66 | 14.1 |
| 1.66 to 1.90 | 13.6 |
| 1.90 to 2.14 | 13.6 |
| 2.14 to 2.38 | 15.4 |
| 2.38 to 2.61 | 7.8 |
| 2.61 to 2.85 | 6.9 |
| 2.85 to 3.09 | 2.9 |
| 3.09 to 3.33 | 3.3 |
| 3.33 to 3.57 | 2.1 |
| 3.57 to 3.80 | 5.3 |
| 3.80 to 4.04 | 5.7 |
| 4.04 to 4.28 | 5.2 |
| 4.28 to 4.52 | 0.8 |
| 4.52 to 4.75 | 0.2 |

| Mean free path up to (nm) | Share of the particle conductivity |
| --- | --- |
| 0.24 | 1.0% |
| 0.48 | 5.1% |
| 0.96 | 18.2% |
| 1.9 | 42.7% |
| 3.9 | 63.5% |
| 7.7 | 75.5% |
| 15 | 87.5% |
| 31 | 95.2% |

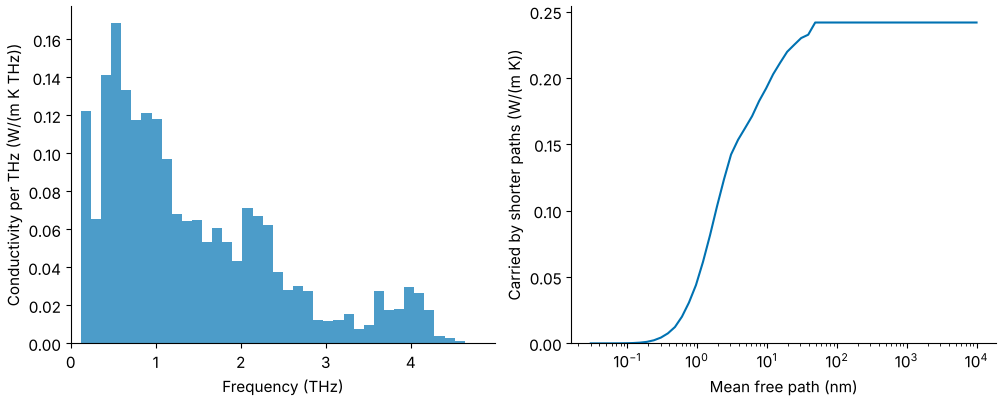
Which phonons of ordering F3-1 carry the particle part of the conductivity at 300 K, by frequency (left) and accumulated over mean free path (right). Half of it comes from under 1.1 THz, and half from paths shorter than 2.4 nm.

Walls a distance L apart add a rate of about v/L to each mode. This is the mean conductivity with them, taking the terms between branches as unchanged, beside that of an isotopically pure crystal.

| T (K) | Large crystal | L = 10 nm | L = 30 nm | L = 100 nm | L = 1,000 nm | No isotopes |
| --- | --- | --- | --- | --- | --- | --- |
| 100 | 1.14 | 0.794 | 0.930 | 1.04 | 1.13 | 1.16 |
| 300 | 0.694 | 0.626 | 0.659 | 0.680 | 0.692 | 0.695 |
| 600 | 0.519 | 0.496 | 0.508 | 0.515 | 0.518 | 0.519 |

#### Convergence

At 300 K, as means over directions in W/(m K):

| Run | Wave vectors | Range of the constants (Å) | As particles | Between branches | Total |
| --- | --- | --- | --- | --- | --- |
| Main | 144 | 6.64 | 0.242 | 0.452 | 0.694 |
| Coarser mesh | 48 | 6.64 | 0.236 | 0.439 | 0.675 |
| Coarser mesh and shorter range | 48 | 5.43 | 0.320 | 0.451 | 0.771 |

The runs' differences give an error bar on the mean at 300 K. Where the finer mesh gives more, what a mesh misses is taken to go as its spacing.

| Source | Arithmetic | Change (W/(m K)) |
| --- | --- | --- |
| Mesh, carried on to an endless one | (0.694 − 0.675)/(∛(144/48) − 1) | 0.043 |
| Range of the constants | 0.771 − 0.675 | 0.096 |

The root of the sum of their squares is 0.105 W/(m K).

A finite mesh misses the longest sound waves, and relaxation times treat collisions that keep the crystal momentum as if they resisted the flow. Both tend to make the value too low, and leaving out four-phonon scattering and defects makes it too high.

### Ordering F3-48

The structure (42 atoms in the primitive cell) is at rest in the potential, and its harmonic constants come from a supercell of 1260 atoms.

#### How anharmonic it is

Six supercells were drawn at each temperature from the harmonic phonons' own distribution of displacements, with zero-point motion and without modes under 0.3 THz. The measure is the rms of the force that the harmonic constants miss, over the rms of the whole force. The test's supercell is smaller than the phonons', and has harmonic constants of its own. Perturbation theory is taken here to be rough where that passes 0.4.

| T (K) | All atoms | Sr | Sn | Pb | Te |
| --- | --- | --- | --- | --- | --- |
| 100 | 0.212 | 0.158 | 0.232 | 0.236 | 0.208 |
| 300 | 0.362 | 0.255 | 0.392 | 0.380 | 0.359 |
| 600 | 0.498 | 0.346 | 0.553 | 0.539 | 0.484 |

#### Third-order force constants

Each atom of the primitive cell was moved by ±0.03 Å along each axis, together with each atom within 6.62 Å of it, in a supercell of 168 atoms. That took 51,912 supercells. From the force F on a third atom, Φ = −[F(+,+) − F(+,−) − F(−,+) + F(−,−)]/(4h²), where h is the step. The constants were kept for the 24,498 ordered sets of three atoms, the first in the primitive cell, that all lie within that range of one another. They should not depend on the order of the three, and averaging over the orders changed them by 5.60%. They should also sum to zero over any one atom, since moving the whole crystal costs nothing. The cut-off breaks that rule slightly, and restoring it changed them by 5.36%.

#### Widths

A mode decays into two others, or merges with one, at a rate given by the golden rule, and its width is that rate over 2π. The sum runs over a mesh of 144 wave vectors, of which 74 are distinct, with tetrahedra for the conservation of energy. Natural isotopes add a width that doesn't depend on temperature. Widths here are full widths in THz, and a lifetime is τ = 1/(2π × width). These are the optical modes at Γ. The rule fails for a mode that is wider than its frequency, and overstates the isotopes' width in a flat branch. No separate long-range electric term is added to the phonons, so the splitting of longitudinal from transverse optical modes is missing at Γ and rough near it.

| Mode | THz | Width at 100 K | 300 K | 600 K | From isotopes | Lifetime at 300 K (ps) |
| --- | --- | --- | --- | --- | --- | --- |
| 4 | 0.43 | 0.0126 | 0.0403 | 0.0812 | 0.0000 | 3.95 |
| 5 | 0.44 | 0.0075 | 0.0241 | 0.0484 | 0.0000 | 6.62 |
| 6 | 0.52 | 0.0255 | 0.0815 | 0.1640 | 0.0000 | 1.95 |
| 7 | 0.57 | 0.0063 | 0.0203 | 0.0409 | 0.0000 | 7.83 |
| 8 | 0.67 | 0.0247 | 0.0801 | 0.1615 | 0.0000 | 1.99 |
| 9 | 0.71 | 0.0528 | 0.1712 | 0.3451 | 0.0000 | 0.929 |
| 10 | 0.80 | 0.0261 | 0.0835 | 0.1681 | 0.0000 | 1.90 |
| 11 | 0.84 | 0.0346 | 0.1111 | 0.2236 | 0.0001 | 1.43 |
| 12 | 0.87 | 0.0197 | 0.0633 | 0.1275 | 0.0001 | 2.51 |
| 13 | 0.89 | 0.0229 | 0.0729 | 0.1466 | 0.0001 | 2.18 |
| 14 | 0.91 | 0.0208 | 0.0658 | 0.1323 | 0.0001 | 2.42 |
| 15 | 0.93 | 0.0223 | 0.0716 | 0.1441 | 0.0001 | 2.22 |
| 16 | 0.99 | 0.0213 | 0.0688 | 0.1386 | 0.0001 | 2.31 |
| 17 | 1.03 | 0.0287 | 0.0917 | 0.1844 | 0.0002 | 1.73 |
| 18 | 1.12 | 0.0290 | 0.0931 | 0.1874 | 0.0001 | 1.71 |
| 19 | 1.17 | 0.0332 | 0.1059 | 0.2131 | 0.0002 | 1.50 |
| 20 | 1.21 | 0.0451 | 0.1438 | 0.2894 | 0.0003 | 1.10 |
| 21 | 1.23 | 0.0245 | 0.0781 | 0.1570 | 0.0003 | 2.03 |
| 22 | 1.24 | 0.0309 | 0.0995 | 0.2003 | 0.0002 | 1.60 |
| 23 | 1.33 | 0.0350 | 0.1110 | 0.2232 | 0.0002 | 1.43 |
| 24 | 1.35 | 0.0302 | 0.0959 | 0.1928 | 0.0003 | 1.65 |
| 25 | 1.37 | 0.0169 | 0.0541 | 0.1089 | 0.0003 | 2.93 |
| 26 | 1.40 | 0.0243 | 0.0775 | 0.1558 | 0.0005 | 2.04 |
| 27 | 1.42 | 0.0497 | 0.1574 | 0.3165 | 0.0004 | 1.01 |
| 28 | 1.45 | 0.0144 | 0.0461 | 0.0928 | 0.0005 | 3.42 |
| 29 | 1.49 | 0.0180 | 0.0573 | 0.1152 | 0.0005 | 2.75 |
| 30 | 1.53 | 0.0495 | 0.1555 | 0.3124 | 0.0003 | 1.02 |
| 31 | 1.55 | 0.0260 | 0.0824 | 0.1658 | 0.0006 | 1.92 |
| 32 | 1.59 | 0.0260 | 0.0826 | 0.1661 | 0.0004 | 1.92 |
| 33 | 1.61 | 0.0310 | 0.0979 | 0.1969 | 0.0004 | 1.62 |
| 34 | 1.61 | 0.0309 | 0.0980 | 0.1971 | 0.0004 | 1.62 |
| 35 | 1.62 | 0.0298 | 0.0945 | 0.1899 | 0.0003 | 1.68 |
| 36 | 1.64 | 0.0505 | 0.1599 | 0.3216 | 0.0003 | 0.993 |
| 37 | 1.67 | 0.0361 | 0.1151 | 0.2315 | 0.0004 | 1.38 |
| 38 | 1.67 | 0.0410 | 0.1297 | 0.2607 | 0.0004 | 1.22 |
| 39 | 1.68 | 0.0279 | 0.0885 | 0.1780 | 0.0006 | 1.79 |
| 40 | 1.72 | 0.0353 | 0.1124 | 0.2261 | 0.0004 | 1.41 |
| 41 | 1.77 | 0.0313 | 0.0989 | 0.1988 | 0.0007 | 1.60 |
| 42 | 1.80 | 0.0413 | 0.1282 | 0.2572 | 0.0007 | 1.24 |
| 43 | 1.81 | 0.0645 | 0.2030 | 0.4080 | 0.0005 | 0.782 |
| 44 | 1.84 | 0.0301 | 0.0957 | 0.1925 | 0.0005 | 1.65 |
| 45 | 1.86 | 0.0347 | 0.1084 | 0.2177 | 0.0004 | 1.46 |
| 46 | 1.88 | 0.0435 | 0.1347 | 0.2703 | 0.0005 | 1.18 |
| 47 | 1.88 | 0.0298 | 0.0937 | 0.1882 | 0.0007 | 1.69 |
| 48 | 1.94 | 0.0291 | 0.0911 | 0.1829 | 0.0005 | 1.74 |
| 49 | 1.98 | 0.0354 | 0.1097 | 0.2201 | 0.0004 | 1.45 |
| 50 | 2.00 | 0.0440 | 0.1362 | 0.2733 | 0.0005 | 1.16 |
| 51 | 2.03 | 0.0335 | 0.1046 | 0.2100 | 0.0006 | 1.51 |
| 52 | 2.05 | 0.0504 | 0.1536 | 0.3077 | 0.0006 | 1.03 |
| 53 | 2.07 | 0.0360 | 0.1106 | 0.2218 | 0.0007 | 1.43 |
| 54 | 2.10 | 0.0416 | 0.1269 | 0.2543 | 0.0009 | 1.25 |
| 55 | 2.11 | 0.0350 | 0.1079 | 0.2163 | 0.0009 | 1.46 |
| 56 | 2.16 | 0.0288 | 0.0888 | 0.1782 | 0.0011 | 1.77 |
| 57 | 2.20 | 0.0364 | 0.1118 | 0.2241 | 0.0009 | 1.41 |
| 58 | 2.22 | 0.0342 | 0.1041 | 0.2086 | 0.0011 | 1.51 |
| 59 | 2.24 | 0.0460 | 0.1409 | 0.2824 | 0.0011 | 1.12 |
| 60 | 2.29 | 0.0183 | 0.0579 | 0.1164 | 0.0004 | 2.73 |
| 61 | 2.30 | 0.0438 | 0.1336 | 0.2677 | 0.0012 | 1.18 |
| 62 | 2.38 | 0.0364 | 0.1106 | 0.2216 | 0.0016 | 1.42 |
| 63 | 2.42 | 0.0543 | 0.1643 | 0.3289 | 0.0019 | 0.958 |
| 64 | 2.47 | 0.0503 | 0.1535 | 0.3075 | 0.0023 | 1.02 |
| 65 | 2.48 | 0.0464 | 0.1398 | 0.2798 | 0.0019 | 1.12 |
| 66 | 2.49 | 0.0602 | 0.1842 | 0.3691 | 0.0057 | 0.838 |
| 67 | 2.52 | 0.0529 | 0.1616 | 0.3237 | 0.0025 | 0.970 |
| 68 | 2.56 | 0.0459 | 0.1393 | 0.2790 | 0.0014 | 1.13 |
| 69 | 2.61 | 0.0420 | 0.1262 | 0.2526 | 0.0015 | 1.25 |
| 70 | 2.65 | 0.0356 | 0.1072 | 0.2146 | 0.0023 | 1.45 |
| 71 | 2.67 | 0.0359 | 0.1078 | 0.2157 | 0.0018 | 1.45 |
| 72 | 2.69 | 0.0530 | 0.1579 | 0.3157 | 0.0024 | 0.993 |
| 73 | 2.74 | 0.0336 | 0.1007 | 0.2014 | 0.0015 | 1.56 |
| 74 | 2.75 | 0.0383 | 0.1139 | 0.2276 | 0.0030 | 1.36 |
| 75 | 2.79 | 0.0376 | 0.1120 | 0.2239 | 0.0030 | 1.38 |
| 76 | 2.80 | 0.0450 | 0.1337 | 0.2673 | 0.0018 | 1.17 |
| 77 | 2.82 | 0.0460 | 0.1372 | 0.2742 | 0.0033 | 1.13 |
| 78 | 2.83 | 0.0371 | 0.1108 | 0.2216 | 0.0042 | 1.38 |
| 79 | 2.88 | 0.0366 | 0.1087 | 0.2173 | 0.0018 | 1.44 |
| 80 | 2.88 | 0.0464 | 0.1380 | 0.2757 | 0.0028 | 1.13 |
| 81 | 2.90 | 0.0366 | 0.1090 | 0.2179 | 0.0020 | 1.43 |
| 82 | 2.92 | 0.0846 | 0.2497 | 0.4986 | 0.0025 | 0.631 |
| 83 | 2.94 | 0.0462 | 0.1366 | 0.2729 | 0.0037 | 1.13 |
| 84 | 2.96 | 0.0453 | 0.1343 | 0.2682 | 0.0022 | 1.17 |
| 85 | 2.98 | 0.0496 | 0.1464 | 0.2923 | 0.0021 | 1.07 |
| 86 | 3.00 | 0.0445 | 0.1318 | 0.2632 | 0.0024 | 1.19 |
| 87 | 3.03 | 0.0443 | 0.1295 | 0.2584 | 0.0053 | 1.18 |
| 88 | 3.05 | 0.0458 | 0.1342 | 0.2679 | 0.0032 | 1.16 |
| 89 | 3.07 | 0.0647 | 0.1903 | 0.3798 | 0.0030 | 0.823 |
| 90 | 3.09 | 0.0353 | 0.1039 | 0.2075 | 0.0019 | 1.50 |
| 91 | 3.12 | 0.0337 | 0.0990 | 0.1976 | 0.0023 | 1.57 |
| 92 | 3.15 | 0.0408 | 0.1195 | 0.2385 | 0.0037 | 1.29 |
| 93 | 3.17 | 0.0397 | 0.1161 | 0.2316 | 0.0040 | 1.33 |
| 94 | 3.18 | 0.0433 | 0.1261 | 0.2516 | 0.0039 | 1.22 |
| 95 | 3.25 | 0.0313 | 0.0915 | 0.1825 | 0.0087 | 1.59 |
| 96 | 3.28 | 0.0452 | 0.1312 | 0.2615 | 0.0023 | 1.19 |
| 97 | 3.30 | 0.0484 | 0.1407 | 0.2806 | 0.0020 | 1.12 |
| 98 | 3.30 | 0.0375 | 0.1094 | 0.2182 | 0.0024 | 1.42 |
| 99 | 3.37 | 0.0436 | 0.1268 | 0.2529 | 0.0023 | 1.23 |
| 100 | 3.39 | 0.0468 | 0.1355 | 0.2701 | 0.0018 | 1.16 |
| 101 | 3.44 | 0.0498 | 0.1440 | 0.2870 | 0.0038 | 1.08 |
| 102 | 3.45 | 0.0435 | 0.1260 | 0.2512 | 0.0027 | 1.24 |
| 103 | 3.54 | 0.0526 | 0.1513 | 0.3014 | 0.0029 | 1.03 |
| 104 | 3.56 | 0.0718 | 0.2067 | 0.4118 | 0.0022 | 0.762 |
| 105 | 3.66 | 0.0504 | 0.1451 | 0.2891 | 0.0010 | 1.09 |
| 106 | 3.70 | 0.0811 | 0.2327 | 0.4634 | 0.0009 | 0.681 |
| 107 | 3.77 | 0.0455 | 0.1305 | 0.2599 | 0.0014 | 1.21 |
| 108 | 3.79 | 0.0486 | 0.1390 | 0.2768 | 0.0010 | 1.14 |
| 109 | 3.82 | 0.0769 | 0.2196 | 0.4370 | 0.0013 | 0.721 |
| 110 | 3.83 | 0.1032 | 0.2950 | 0.5873 | 0.0030 | 0.534 |
| 111 | 3.92 | 0.0477 | 0.1356 | 0.2699 | 0.0049 | 1.13 |
| 112 | 3.97 | 0.0699 | 0.1985 | 0.3949 | 0.0014 | 0.796 |
| 113 | 3.98 | 0.0592 | 0.1683 | 0.3348 | 0.0026 | 0.931 |
| 114 | 4.08 | 0.0307 | 0.0870 | 0.1731 | 0.0018 | 1.79 |
| 115 | 4.12 | 0.0275 | 0.0779 | 0.1548 | 0.0038 | 1.95 |
| 116 | 4.13 | 0.0263 | 0.0745 | 0.1481 | 0.0012 | 2.10 |
| 117 | 4.22 | 0.0527 | 0.1487 | 0.2956 | 0.0019 | 1.06 |
| 118 | 4.29 | 0.0349 | 0.0983 | 0.1954 | 0.0049 | 1.54 |
| 119 | 4.32 | 0.0287 | 0.0809 | 0.1608 | 0.0018 | 1.93 |
| 120 | 4.34 | 0.0389 | 0.1096 | 0.2179 | 0.0029 | 1.41 |
| 121 | 4.37 | 0.0411 | 0.1156 | 0.2297 | 0.0052 | 1.32 |
| 122 | 4.42 | 0.0387 | 0.1087 | 0.2160 | 0.0024 | 1.43 |
| 123 | 4.45 | 0.0404 | 0.1135 | 0.2255 | 0.0070 | 1.32 |
| 124 | 4.59 | 0.0224 | 0.0623 | 0.1236 | 0.0161 | 2.03 |
| 125 | 4.62 | 0.0221 | 0.0615 | 0.1220 | 0.0306 | 1.73 |
| 126 | 4.75 | 0.0336 | 0.0930 | 0.1844 | 0.1235 | 0.735 |

Over the whole mesh at 300 K, with the branches numbered by frequency and the means weighted by heat capacity:

| Branch | Mean THz | Heat capacity (kJ/(m³ K)) | Mean speed (km/s) | Mean width (THz) | Particle conductivity (mW/(m K)) |
| --- | --- | --- | --- | --- | --- |
| 1 | 0.65 | 10.2 | 0.762 | 0.0418 | 31.9 |
| 2 | 0.74 | 10.2 | 0.748 | 0.0462 | 24.5 |
| 3 | 0.80 | 10.2 | 0.746 | 0.0504 | 16.3 |
| 4 | 0.84 | 10.3 | 0.633 | 0.0510 | 10.9 |
| 5 | 0.88 | 10.3 | 0.708 | 0.0511 | 15.2 |
| 6 | 0.93 | 10.3 | 0.593 | 0.0578 | 6.2 |
| 7 | 0.96 | 10.3 | 0.642 | 0.0569 | 6.5 |
| 8 | 0.99 | 10.3 | 0.617 | 0.0660 | 5.8 |
| 9 | 1.02 | 10.2 | 0.535 | 0.0607 | 4.2 |
| 10 | 1.05 | 10.2 | 0.534 | 0.0628 | 3.8 |
| 11 | 1.08 | 10.2 | 0.501 | 0.0685 | 3.3 |
| 12 | 1.10 | 10.2 | 0.466 | 0.0614 | 3.2 |
| 13 | 1.12 | 10.2 | 0.441 | 0.0605 | 2.6 |
| 14 | 1.15 | 10.2 | 0.411 | 0.0606 | 2.1 |
| 15 | 1.18 | 10.2 | 0.425 | 0.0637 | 2.1 |
| 16 | 1.21 | 10.2 | 0.398 | 0.0613 | 1.9 |
| 17 | 1.23 | 10.2 | 0.378 | 0.0608 | 1.7 |
| 18 | 1.26 | 10.2 | 0.364 | 0.0636 | 1.5 |
| 19 | 1.29 | 10.2 | 0.314 | 0.0622 | 1.1 |
| 20 | 1.32 | 10.2 | 0.301 | 0.0637 | 1.1 |
| 21 | 1.34 | 10.2 | 0.291 | 0.0665 | 0.9 |
| 22 | 1.37 | 10.2 | 0.309 | 0.0689 | 1.0 |
| 23 | 1.39 | 10.2 | 0.245 | 0.0668 | 0.7 |
| 24 | 1.42 | 10.2 | 0.255 | 0.0689 | 0.7 |
| 25 | 1.44 | 10.2 | 0.267 | 0.0659 | 0.8 |
| 26 | 1.47 | 10.2 | 0.314 | 0.0682 | 1.1 |
| 27 | 1.49 | 10.2 | 0.325 | 0.0671 | 1.2 |
| 28 | 1.52 | 10.2 | 0.347 | 0.0704 | 1.3 |
| 29 | 1.55 | 10.2 | 0.316 | 0.0691 | 1.0 |
| 30 | 1.57 | 10.2 | 0.382 | 0.0714 | 1.6 |
| 31 | 1.60 | 10.2 | 0.332 | 0.0697 | 1.2 |
| 32 | 1.62 | 10.2 | 0.327 | 0.0721 | 1.1 |
| 33 | 1.65 | 10.2 | 0.287 | 0.0736 | 0.8 |
| 34 | 1.67 | 10.2 | 0.296 | 0.0756 | 0.9 |
| 35 | 1.70 | 10.2 | 0.287 | 0.0752 | 0.9 |
| 36 | 1.72 | 10.2 | 0.312 | 0.0791 | 1.0 |
| 37 | 1.75 | 10.2 | 0.284 | 0.0821 | 0.8 |
| 38 | 1.77 | 10.2 | 0.296 | 0.0837 | 0.8 |
| 39 | 1.80 | 10.2 | 0.308 | 0.0924 | 0.7 |
| 40 | 1.83 | 10.2 | 0.265 | 0.0925 | 0.6 |
| 41 | 1.86 | 10.2 | 0.269 | 0.0999 | 0.5 |
| 42 | 1.89 | 10.2 | 0.304 | 0.1032 | 0.7 |
| 43 | 1.93 | 10.2 | 0.329 | 0.0991 | 0.9 |
| 44 | 1.96 | 10.2 | 0.356 | 0.1081 | 1.0 |
| 45 | 1.99 | 10.2 | 0.317 | 0.1094 | 0.8 |
| 46 | 2.02 | 10.2 | 0.326 | 0.1150 | 0.7 |
| 47 | 2.05 | 10.2 | 0.269 | 0.1156 | 0.5 |
| 48 | 2.09 | 10.2 | 0.416 | 0.1194 | 1.1 |
| 49 | 2.12 | 10.2 | 0.399 | 0.1207 | 1.0 |
| 50 | 2.15 | 10.2 | 0.407 | 0.1230 | 1.0 |
| 51 | 2.17 | 10.2 | 0.371 | 0.1238 | 0.8 |
| 52 | 2.20 | 10.2 | 0.353 | 0.1193 | 0.8 |
| 53 | 2.23 | 10.2 | 0.368 | 0.1178 | 0.9 |
| 54 | 2.25 | 10.2 | 0.386 | 0.1166 | 1.0 |
| 55 | 2.28 | 10.2 | 0.459 | 0.1222 | 1.4 |
| 56 | 2.31 | 10.2 | 0.421 | 0.1274 | 1.2 |
| 57 | 2.34 | 10.2 | 0.397 | 0.1282 | 1.0 |
| 58 | 2.36 | 10.2 | 0.440 | 0.1228 | 1.4 |
| 59 | 2.38 | 10.1 | 0.384 | 0.1295 | 1.1 |
| 60 | 2.41 | 10.1 | 0.369 | 0.1288 | 0.9 |
| 61 | 2.44 | 10.1 | 0.337 | 0.1396 | 0.7 |
| 62 | 2.46 | 10.1 | 0.294 | 0.1429 | 0.4 |
| 63 | 2.49 | 10.1 | 0.298 | 0.1369 | 0.5 |
| 64 | 2.51 | 10.1 | 0.338 | 0.1342 | 0.7 |
| 65 | 2.53 | 10.1 | 0.233 | 0.1343 | 0.4 |
| 66 | 2.55 | 10.1 | 0.266 | 0.1417 | 0.5 |
| 67 | 2.58 | 10.1 | 0.304 | 0.1318 | 0.6 |
| 68 | 2.60 | 10.1 | 0.239 | 0.1257 | 0.4 |
| 69 | 2.63 | 10.1 | 0.280 | 0.1292 | 0.5 |
| 70 | 2.66 | 10.1 | 0.286 | 0.1245 | 0.4 |
| 71 | 2.69 | 10.1 | 0.211 | 0.1281 | 0.2 |
| 72 | 2.72 | 10.1 | 0.205 | 0.1258 | 0.3 |
| 73 | 2.74 | 10.1 | 0.196 | 0.1254 | 0.2 |
| 74 | 2.76 | 10.1 | 0.214 | 0.1194 | 0.3 |
| 75 | 2.79 | 10.1 | 0.260 | 0.1190 | 0.4 |
| 76 | 2.81 | 10.1 | 0.225 | 0.1221 | 0.3 |
| 77 | 2.83 | 10.1 | 0.205 | 0.1185 | 0.3 |
| 78 | 2.85 | 10.1 | 0.181 | 0.1211 | 0.2 |
| 79 | 2.87 | 10.1 | 0.234 | 0.1245 | 0.3 |
| 80 | 2.89 | 10.1 | 0.222 | 0.1220 | 0.3 |
| 81 | 2.91 | 10.1 | 0.208 | 0.1293 | 0.2 |
| 82 | 2.93 | 10.1 | 0.219 | 0.1278 | 0.3 |
| 83 | 2.95 | 10.1 | 0.228 | 0.1279 | 0.3 |
| 84 | 2.97 | 10.1 | 0.234 | 0.1288 | 0.3 |
| 85 | 3.00 | 10.1 | 0.199 | 0.1268 | 0.2 |
| 86 | 3.02 | 10.1 | 0.222 | 0.1271 | 0.3 |
| 87 | 3.04 | 10.1 | 0.166 | 0.1269 | 0.2 |
| 88 | 3.06 | 10.1 | 0.211 | 0.1278 | 0.3 |
| 89 | 3.09 | 10.1 | 0.197 | 0.1334 | 0.2 |
| 90 | 3.11 | 10.1 | 0.173 | 0.1277 | 0.2 |
| 91 | 3.14 | 10.1 | 0.161 | 0.1203 | 0.2 |
| 92 | 3.16 | 10.1 | 0.198 | 0.1216 | 0.2 |
| 93 | 3.18 | 10.1 | 0.181 | 0.1219 | 0.2 |
| 94 | 3.20 | 10.1 | 0.195 | 0.1258 | 0.2 |
| 95 | 3.23 | 10.0 | 0.151 | 0.1295 | 0.1 |
| 96 | 3.26 | 10.0 | 0.240 | 0.1307 | 0.3 |
| 97 | 3.29 | 10.0 | 0.195 | 0.1366 | 0.2 |
| 98 | 3.32 | 10.0 | 0.259 | 0.1373 | 0.3 |
| 99 | 3.35 | 10.0 | 0.221 | 0.1557 | 0.2 |
| 100 | 3.38 | 10.0 | 0.225 | 0.1855 | 0.2 |
| 101 | 3.42 | 10.0 | 0.280 | 0.1733 | 0.3 |
| 102 | 3.46 | 10.0 | 0.353 | 0.1664 | 0.6 |
| 103 | 3.50 | 10.0 | 0.307 | 0.1742 | 0.4 |
| 104 | 3.54 | 10.0 | 0.278 | 0.1671 | 0.3 |
| 105 | 3.59 | 10.0 | 0.280 | 0.1578 | 0.4 |
| 106 | 3.62 | 10.0 | 0.319 | 0.1626 | 0.5 |
| 107 | 3.66 | 10.0 | 0.388 | 0.1732 | 0.7 |
| 108 | 3.70 | 10.0 | 0.337 | 0.1571 | 0.6 |
| 109 | 3.74 | 10.0 | 0.356 | 0.1636 | 0.9 |
| 110 | 3.77 | 10.0 | 0.298 | 0.1788 | 0.4 |
| 111 | 3.82 | 10.0 | 0.324 | 0.1567 | 0.5 |
| 112 | 3.86 | 10.0 | 0.262 | 0.1322 | 0.5 |
| 113 | 3.90 | 9.9 | 0.316 | 0.1407 | 0.8 |
| 114 | 3.94 | 9.9 | 0.299 | 0.1134 | 0.7 |
| 115 | 4.01 | 9.9 | 0.481 | 0.0978 | 1.9 |
| 116 | 4.06 | 9.9 | 0.278 | 0.0980 | 0.7 |
| 117 | 4.11 | 9.9 | 0.314 | 0.0996 | 0.9 |
| 118 | 4.18 | 9.9 | 0.382 | 0.0896 | 1.6 |
| 119 | 4.24 | 9.9 | 0.284 | 0.0949 | 0.6 |
| 120 | 4.30 | 9.9 | 0.167 | 0.0922 | 0.2 |
| 121 | 4.35 | 9.9 | 0.115 | 0.1122 | 0.1 |
| 122 | 4.39 | 9.9 | 0.167 | 0.0911 | 0.2 |
| 123 | 4.44 | 9.9 | 0.188 | 0.0926 | 0.3 |
| 124 | 4.53 | 9.8 | 0.079 | 0.0980 | 0.0 |
| 125 | 4.58 | 9.8 | 0.093 | 0.0882 | 0.1 |
| 126 | 4.72 | 9.8 | 0.068 | 0.1708 | 0.0 |

The heat capacity comes to 1.27 MJ/(m³ K), and the last column to 0.210 W/(m K). The mean mode moves at 0.32 km/s and has a width of 0.11 THz, against a mean spacing between branches of 4.76/126 = 0.038 THz. Weighted by the particle conductivity, the median speed is 1.03 km/s, the median lifetime 3.5 ps and the median mean free path 3.5 nm.

#### The conductivity

Conductivities are in W/(m K). x, y and z are the Cartesian axes in which the conventional cell's unit vectors are a = (1.000, 0.000, 0.002), b = (0.000, 1.000, −0.001), c = (−0.013, −0.200, 0.980).

| T (K) | xx | yy | zz | yz | xz | xy | Mean as particles | Mean between branches | Mean in total | Width ÷ frequency, capped at 100%, mean by heat capacity |
| --- | --- | --- | --- | --- | --- | --- | --- | --- | --- | --- |
| 50 | 2.332 | 1.608 | 0.618 | 0.042 | −0.020 | −0.002 | 1.333 | 0.187 | 1.519 | 0.7% |
| 100 | 1.387 | 1.079 | 0.352 | 0.022 | −0.007 | −0.013 | 0.631 | 0.308 | 0.939 | 1.5% |
| 150 | 1.093 | 0.909 | 0.287 | 0.017 | −0.003 | −0.014 | 0.420 | 0.343 | 0.763 | 2.3% |
| 200 | 0.939 | 0.813 | 0.259 | 0.014 | −0.001 | −0.014 | 0.315 | 0.355 | 0.670 | 3.1% |
| 300 | 0.770 | 0.702 | 0.234 | 0.011 | 0.001 | −0.013 | 0.210 | 0.358 | 0.568 | 4.6% |
| 400 | 0.675 | 0.634 | 0.223 | 0.010 | 0.002 | −0.013 | 0.158 | 0.353 | 0.511 | 6.1% |
| 500 | 0.612 | 0.586 | 0.218 | 0.009 | 0.003 | −0.012 | 0.126 | 0.346 | 0.472 | 7.6% |
| 600 | 0.566 | 0.550 | 0.214 | 0.008 | 0.004 | −0.012 | 0.105 | 0.338 | 0.444 | 9.2% |
| 750 | 0.516 | 0.508 | 0.211 | 0.007 | 0.004 | −0.011 | 0.084 | 0.327 | 0.412 | 11.4% |
| 900 | 0.478 | 0.476 | 0.208 | 0.007 | 0.005 | −0.010 | 0.070 | 0.317 | 0.387 | 13.7% |

At 300 K the principal values are 0.234, 0.699 and 0.772, and the terms between branches give 63% of the mean. From 300 to 600 K the mean goes as T to the power −0.36, where particles with a classical heat capacity would give −1. The value at 50 K hangs on few modes, and is the least sure.

With the heat capacity C, the mean conductivity gives the diffusivity κ/C, which sets how fast a change of temperature spreads, and the effusivity √(κC), which sets how much heat a surface takes up.

| T (K) | κ (W/(m K)) | C (MJ/(m³ K)) | Diffusivity (mm²/s) | Effusivity (W √s/(m² K)) |
| --- | --- | --- | --- | --- |
| 100 | 0.939 | 1.13 | 0.828 | 1030 |
| 300 | 0.568 | 1.27 | 0.446 | 850 |
| 600 | 0.444 | 1.29 | 0.344 | 760 |

#### Which phonons carry it

| Frequency (THz) | Particle conductivity at 300 K (mW/(m K)) |
| --- | --- |
| 0.00 to 0.24 | 6.9 |
| 0.24 to 0.48 | 33.3 |
| 0.48 to 0.71 | 47.0 |
| 0.71 to 0.95 | 30.0 |
| 0.95 to 1.19 | 23.1 |
| 1.19 to 1.43 | 9.4 |
| 1.43 to 1.67 | 9.9 |
| 1.67 to 1.90 | 6.7 |
| 1.90 to 2.14 | 6.7 |
| 2.14 to 2.38 | 9.2 |
| 2.38 to 2.62 | 5.2 |
| 2.62 to 2.86 | 3.0 |
| 2.86 to 3.09 | 2.9 |
| 3.09 to 3.33 | 2.1 |
| 3.33 to 3.57 | 2.2 |
| 3.57 to 3.81 | 3.7 |
| 3.81 to 4.05 | 4.2 |
| 4.05 to 4.28 | 3.7 |
| 4.28 to 4.52 | 0.8 |
| 4.52 to 4.76 | 0.1 |

| Mean free path up to (nm) | Share of the particle conductivity |
| --- | --- |
| 0.24 | 1.2% |
| 0.48 | 6.6% |
| 0.96 | 19.4% |
| 1.9 | 37.9% |
| 3.9 | 51.4% |
| 7.7 | 62.6% |
| 15 | 84.7% |
| 31 | 94.2% |

Walls a distance L apart add a rate of about v/L to each mode. This is the mean conductivity with them, taking the terms between branches as unchanged, beside that of an isotopically pure crystal.

| T (K) | Large crystal | L = 10 nm | L = 30 nm | L = 100 nm | L = 1,000 nm | No isotopes |
| --- | --- | --- | --- | --- | --- | --- |
| 100 | 0.939 | 0.597 | 0.718 | 0.828 | 0.923 | 0.948 |
| 300 | 0.568 | 0.499 | 0.532 | 0.554 | 0.567 | 0.570 |
| 600 | 0.444 | 0.420 | 0.433 | 0.440 | 0.443 | 0.444 |

#### Convergence

At 300 K, as means over directions in W/(m K):

| Run | Wave vectors | Range of the constants (Å) | As particles | Between branches | Total |
| --- | --- | --- | --- | --- | --- |
| Main | 144 | 6.62 | 0.210 | 0.358 | 0.568 |
| Coarser mesh | 48 | 6.62 | 0.193 | 0.349 | 0.542 |
| Coarser mesh and shorter range | 48 | 5.42 | 0.263 | 0.351 | 0.614 |

The runs' differences give an error bar on the mean at 300 K. Where the finer mesh gives more, what a mesh misses is taken to go as its spacing.

| Source | Arithmetic | Change (W/(m K)) |
| --- | --- | --- |
| Mesh, carried on to an endless one | (0.568 − 0.542)/(∛(144/48) − 1) | 0.059 |
| Range of the constants | 0.614 − 0.542 | 0.072 |

The root of the sum of their squares is 0.093 W/(m K).

A finite mesh misses the longest sound waves, and relaxation times treat collisions that keep the crystal momentum as if they resisted the flow. Both tend to make the value too low, and leaving out four-phonon scattering and defects makes it too high.

### The polymorph's values

| T (K) | Mean over directions (W/(m K)) | Share from coherence between branches | Spread among orderings |
| --- | --- | --- | --- |
| 100 | 1.09 | 37% | 0.091 |
| 200 | 0.785 | 56% | 0.070 |
| 300 | 0.660 | 65% | 0.056 |
| 600 | 0.498 | 77% | 0.033 |
| 900 | 0.425 | 82% | 0.023 |

At 300 K the mean is 0.66 ± 0.10 W/(m K). That bar is the mean's alone, and covers the mesh and the range of the third-order constants, but those constants weren't tested against DFT for ordering F3-1 or ordering F3-48. It doesn't cover the harmonic supercell's size, four-phonon scattering, the shift of frequencies with temperature or defects, which may matter more.

At 300 K ordering F3-1 conducts 0.953, 0.920 and 0.237 W/(m K) along its conventional axes a, b and c. Half of its particle part comes from mean free paths under 2.4 nm, and grains of 30 nm would bring the average over the orderings down to 0.625 W/(m K).

The error bar is the weighted mean of the orderings' own, which are 0.105 for ordering F3-1 and 0.093 for ordering F3-48. This is the lattice's part alone. If it is a metal, as in the DFT that relaxed it, the electrons carry heat too and scatter the phonons, and both are left out. With the force constants interpolated between the supercell's own wave vectors, ordering F3-1 has imaginary modes down to 0.20i THz, which are left out of any sum that meets them. At q = (−1/18, 2/9, 1/9) in the conventional cell's reciprocal axes, interpolation gives 0.20i THz, and a supercell that holds that wave vector gives 0.28 THz. So that mode is an artefact of the interpolation. In ordering F3-1 50% of the rms force at 600 K isn't harmonic, so its values at that temperature and above are rough. For Pb in ordering F3-1 42% of the rms force isn't harmonic at 300 K, so that element's motion is rough from there. In ordering F3-48 50% of the rms force at 600 K isn't harmonic, so its values at that temperature and above are rough. No separate long-range electric term is added to the phonons, so the splitting of longitudinal from transverse optical modes is missing at Γ and rough near it. The values are for a perfect crystal, and assume that the phase survives at each temperature.



## Powder patterns and thermal motion of polymorph F3

DFT here is VASP in r²SCAN+rVV10.

The phonons here are calculated in the learned interatomic potential that was used for the structure search.

A powder pattern is how a laboratory would recognise the phase. The lines' places follow from the cell by Bragg's law, λ = 2d sin θ, and their strengths from the structure factor F = Σ f·exp(−2π² g·U·g)·exp(2πi g·r), summed over the atoms. Here g is the reciprocal vector of length 1/d, r an atom's place, U its tensor of mean square displacements, and f its scattering strength. For X-rays f starts at the atomic number and falls with sin θ/λ, and for neutrons it's a fixed length, which doesn't grow with the atomic number. Both come from standard tables for neutral, natural atoms. The wavelength is set to λ = 1.5406 Å (copper Kα₁) throughout.

Polymorph F3 is an ensemble of orderings. Patterns were simulated for ordering F3-1 (P1, 42 atoms) and ordering F3-48 (P1, 42 atoms), which stand for 72% and 27% of its weight at 300 K, each for itself and for any uncalculated orderings that are assigned to it. The drawn pattern is their sum with those weights. Each is a periodic ordering, so disorder within a crystal isn't included.

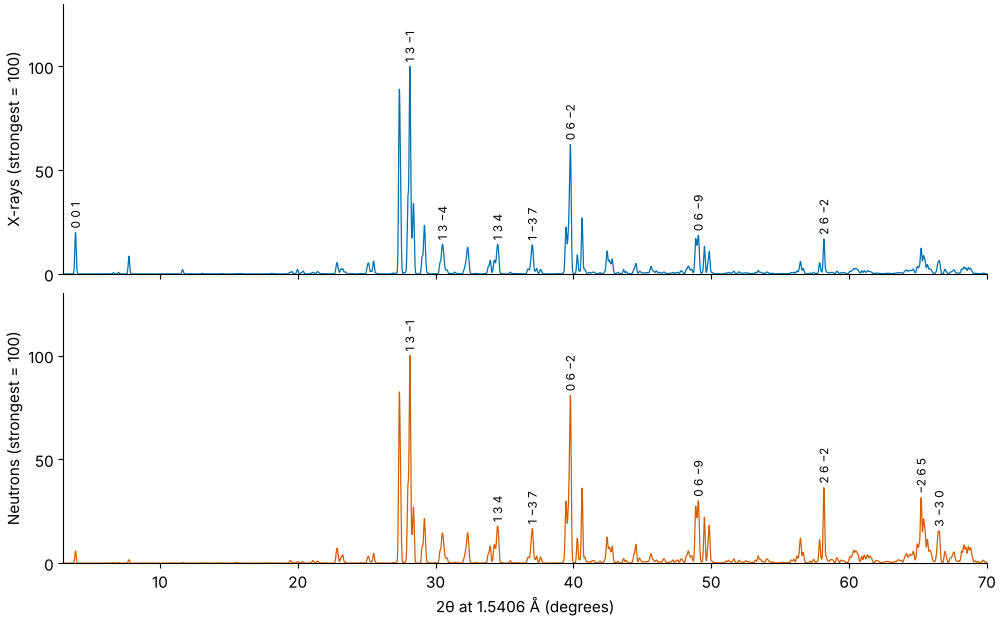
The calculated powder pattern of ordering F3-1 and ordering F3-48, added by their weights as separate crystallites, for X-rays (top) and neutrons (bottom). Lines are given a full width of 0.12°, and some strong peaks are labelled, in the conventional cell of ordering F3-1, by the reflection that adds the most at their top. Every ordering is drawn in its static cell, since not all have an expansion.

### Ordering F3-1

DFT's static cell, in P1, has a = 4.437, b = 13.582 and c = 23.220 Å, with α = 101.0°, β = 90.4° and γ = 90.0°. The thermal strain comes from the learned potential's phonons in twelve strained cells. To first order it is the elastic compliance times Σ E·γ/V, where E is a mode's energy with its zero-point part, γ its Grüneisen tensor and V the volume. At 300 K that gives 0.36%, 0.62% and 0.48% along a, b and c. The cell then has a = 4.453, b = 13.667 and c = 23.332 Å, with α = 100.9°, β = 90.1° and γ = 90.0°, which is 1.5% larger in volume. The fractional coordinates are left as DFT's.

#### Thermal motion

An atom of mass m has U = Σ E·e·e*/(m·ω²), averaged over the mesh's wave vectors and summed over the branches, where E is a mode's energy with its zero-point part and e the atom's part of its eigenvector. These come from the learned potential's harmonic phonons, on a mesh of 18×6×4. A finite mesh misses a little of the longest waves' motion. At 300 K the distinct sites have the following, in Å², with B = 8π²U for the mean.

| Element and Wyckoff letter | x | y | z | Least U | Middle | Greatest | Mean U | B |
| --- | --- | --- | --- | --- | --- | --- | --- | --- |
| Sr a | 0.2968 | 0.3017 | 0.8349 | 0.0118 | 0.0123 | 0.0204 | 0.0148 | 1.17 |
| Sr a | 0.3073 | 0.6343 | 0.8306 | 0.0116 | 0.0124 | 0.0208 | 0.0149 | 1.18 |
| Sr a | 0.3086 | 0.9665 | 0.8312 | 0.0118 | 0.0121 | 0.0208 | 0.0149 | 1.18 |
| Sn a | 0.8131 | 0.1886 | 0.0001 | 0.0155 | 0.0202 | 0.0216 | 0.0191 | 1.51 |
| Sn a | 0.3216 | 0.1656 | 0.4280 | 0.0165 | 0.0196 | 0.0197 | 0.0186 | 1.47 |
| Sn a | 0.3206 | 0.4012 | 0.1410 | 0.0165 | 0.0170 | 0.0182 | 0.0173 | 1.36 |
| Sn a | 0.8133 | 0.5227 | 0.0007 | 0.0145 | 0.0231 | 0.0246 | 0.0207 | 1.64 |
| Sn a | 0.3271 | 0.4989 | 0.4253 | 0.0175 | 0.0190 | 0.0206 | 0.0190 | 1.50 |
| Sn a | 0.3207 | 0.7388 | 0.1408 | 0.0168 | 0.0171 | 0.0180 | 0.0173 | 1.36 |
| Sn a | 0.8127 | 0.8550 | 0.9994 | 0.0157 | 0.0198 | 0.0217 | 0.0190 | 1.50 |
| Sn a | 0.3268 | 0.8303 | 0.4258 | 0.0174 | 0.0190 | 0.0206 | 0.0190 | 1.50 |
| Sn a | 0.3212 | 0.0692 | 0.1392 | 0.0175 | 0.0177 | 0.0181 | 0.0178 | 1.40 |
| Te a | 0.3752 | 0.2044 | 0.5548 | 0.0138 | 0.0163 | 0.0167 | 0.0156 | 1.23 |
| Te a | 0.8028 | 0.4831 | 0.8749 | 0.0115 | 0.0124 | 0.0143 | 0.0128 | 1.01 |
| Te a | 0.8245 | 0.3302 | 0.4205 | 0.0147 | 0.0155 | 0.0189 | 0.0164 | 1.29 |
| Te a | 0.8199 | 0.2393 | 0.1480 | 0.0130 | 0.0137 | 0.0157 | 0.0141 | 1.12 |
| Te a | 0.3101 | 0.3596 | 0.0059 | 0.0133 | 0.0139 | 0.0160 | 0.0144 | 1.14 |
| Te a | 0.3107 | 0.4546 | 0.2813 | 0.0128 | 0.0142 | 0.0193 | 0.0154 | 1.22 |
| Te a | 0.8135 | 0.2826 | 0.2867 | 0.0108 | 0.0178 | 0.0296 | 0.0194 | 1.53 |
| Te a | 0.7730 | 0.2621 | 0.7157 | 0.0145 | 0.0150 | 0.0152 | 0.0149 | 1.18 |
| Te a | 0.3300 | 0.4267 | 0.7162 | 0.0131 | 0.0163 | 0.0199 | 0.0164 | 1.30 |
| Te a | 0.3732 | 0.5329 | 0.5522 | 0.0135 | 0.0152 | 0.0172 | 0.0153 | 1.21 |
| Te a | 0.8082 | 0.8142 | 0.8736 | 0.0118 | 0.0121 | 0.0144 | 0.0127 | 1.01 |
| Te a | 0.8327 | 0.6647 | 0.4260 | 0.0141 | 0.0141 | 0.0162 | 0.0148 | 1.17 |
| Te a | 0.8237 | 0.5717 | 0.1442 | 0.0128 | 0.0132 | 0.0191 | 0.0150 | 1.19 |
| Te a | 0.3105 | 0.6921 | 0.0065 | 0.0134 | 0.0135 | 0.0164 | 0.0144 | 1.14 |
| Te a | 0.3104 | 0.7795 | 0.2819 | 0.0124 | 0.0142 | 0.0196 | 0.0154 | 1.22 |
| Te a | 0.8751 | 0.6172 | 0.2812 | 0.0140 | 0.0171 | 0.0247 | 0.0186 | 1.47 |
| Te a | 0.8204 | 0.5970 | 0.7123 | 0.0120 | 0.0160 | 0.0190 | 0.0156 | 1.24 |
| Te a | 0.2723 | 0.7604 | 0.7107 | 0.0136 | 0.0153 | 0.0185 | 0.0158 | 1.25 |
| Te a | 0.3731 | 0.8745 | 0.5529 | 0.0135 | 0.0151 | 0.0172 | 0.0153 | 1.20 |
| Te a | 0.8051 | 0.1470 | 0.8744 | 0.0116 | 0.0123 | 0.0142 | 0.0127 | 1.00 |
| Te a | 0.8242 | 0.9962 | 0.4207 | 0.0146 | 0.0156 | 0.0166 | 0.0156 | 1.23 |
| Te a | 0.8199 | 0.9067 | 0.1482 | 0.0127 | 0.0140 | 0.0155 | 0.0141 | 1.11 |
| Te a | 0.3121 | 0.0256 | 0.0059 | 0.0135 | 0.0138 | 0.0152 | 0.0142 | 1.12 |
| Te a | 0.3786 | 0.1174 | 0.2831 | 0.0126 | 0.0141 | 0.0167 | 0.0145 | 1.14 |
| Te a | 0.8135 | 0.9550 | 0.2871 | 0.0111 | 0.0175 | 0.0297 | 0.0194 | 1.53 |
| Te a | 0.8248 | 0.9245 | 0.7130 | 0.0126 | 0.0157 | 0.0182 | 0.0155 | 1.22 |
| Te a | 0.3272 | 0.0978 | 0.7166 | 0.0125 | 0.0153 | 0.0198 | 0.0158 | 1.25 |
| Pb a | 0.9329 | 0.3814 | 0.5969 | 0.0201 | 0.0272 | 0.0375 | 0.0283 | 2.23 |
| Pb a | 0.9241 | 0.7104 | 0.5817 | 0.0211 | 0.0240 | 0.0373 | 0.0275 | 2.17 |
| Pb a | 0.9312 | 0.0492 | 0.5978 | 0.0202 | 0.0260 | 0.0317 | 0.0260 | 2.05 |

| T (K) | Mean U of Sr | Mean U of Sn | Mean U of Te | Mean U of Pb |
| --- | --- | --- | --- | --- |
| 0 | 0.0022 | 0.0022 | 0.0019 | 0.0021 |
| 100 | 0.0054 | 0.0065 | 0.0054 | 0.0093 |
| 200 | 0.0100 | 0.0125 | 0.0103 | 0.0182 |
| 300 | 0.0149 | 0.0186 | 0.0153 | 0.0273 |
| 400 | 0.0198 | 0.0248 | 0.0204 | 0.0363 |
| 600 | 0.0295 | 0.0371 | 0.0305 | 0.0544 |
| 900 | 0.0442 | 0.0556 | 0.0457 | 0.0816 |

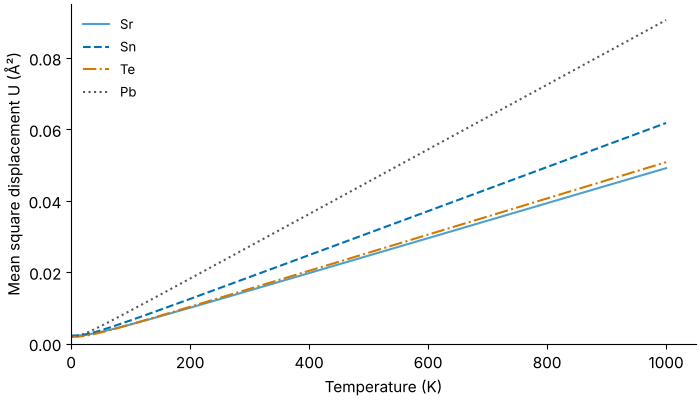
The harmonic mean square displacement along one direction in ordering F3-1, averaged over directions and over each element's atoms. What remains at 0 K is zero-point motion.

#### The strongest X-ray line, worked through

For 0 0 7, d = 3.2732 Å, so 2θ = 27.22° and sin θ/λ = 0.1528 per Å. Each element's sum is over its atoms in the calculated cell of 42, and holds their phases and thermal factors.

| Element | f (electrons) | Sum, real part | Imaginary part |
| --- | --- | --- | --- |
| Sr | 32.03 | 1.315 | −2.561 |
| Sn | 43.14 | 8.692 | −0.593 |
| Te | 44.66 | 24.127 | −0.191 |
| Pb | 73.41 | 1.628 | 2.117 |

Adding f times each sum gives |F| = 1614.6 electrons. The line's strength is |F|² times the number of equivalent reflections, 2, times the Lorentz and polarisation factor (1 + cos²2θ)/(sin²θ·cos θ) = 33.3. Neutrons have the same form without the factor 1 + cos²2θ.

#### Lines

From 2θ = 3.1° to 70°, 195 distinct reflections reach 1% of the strongest for X-rays or for neutrons. These are the 150 strongest. Reflections that overlap are listed apart.

| h k l | d (Å) | 2θ (°) | Equivalents | X-ray F (electrons) | X-ray strength (strongest = 100) | Neutron F (fm) | Neutron strength (strongest = 100) |
| --- | --- | --- | --- | --- | --- | --- | --- |
| 0 0 1 | 22.9126 | 3.85 | 2 | 98.6 | 19.8 | 8.7 | 7.6 |
| 0 0 2 | 11.4563 | 7.71 | 2 | 135.3 | 9.3 | 9.0 | 2.0 |
| 0 0 3 | 7.6375 | 11.58 | 2 | 99.5 | 2.2 | 2.8 | 0.1 |
| 1 0 1 | 4.3697 | 20.31 | 2 | 151.9 | 1.6 | 13.4 | 0.7 |
| 0 3 2 | 3.9237 | 22.64 | 2 | 239.5 | 3.2 | 38.3 | 4.4 |
| 0 3 −4 | 3.9012 | 22.78 | 2 | 230.5 | 3.0 | 38.8 | 4.4 |
| 1 0 −3 | 3.8504 | 23.08 | 2 | 218.8 | 2.6 | 32.0 | 2.9 |
| 1 0 3 | 3.8436 | 23.12 | 2 | 223.6 | 2.7 | 40.4 | 4.7 |
| 0 3 3 | 3.5768 | 24.87 | 2 | 277.5 | 3.6 | 29.8 | 2.2 |
| 0 3 −5 | 3.5541 | 25.03 | 2 | 310.5 | 4.4 | 34.5 | 2.9 |
| 1 0 4 | 3.5123 | 25.34 | 2 | 379.1 | 6.4 | 46.2 | 5.1 |
| 0 0 7 | 3.2732 | 27.22 | 2 | 1614.6 | 100.0 | 218.6 | 100.0 |
| 1 −3 1 | 3.1852 | 27.99 | 2 | 1261.9 | 57.6 | 178.0 | 62.9 |
| 1 3 −1 | 3.1836 | 28.00 | 2 | 1291.3 | 60.2 | 181.9 | 65.6 |
| 1 −3 0 | 3.1575 | 28.24 | 2 | 742.4 | 19.6 | 93.0 | 16.9 |
| 1 3 0 | 3.1547 | 28.27 | 2 | 353.7 | 4.4 | 43.3 | 3.7 |
| 1 −3 2 | 3.1523 | 28.29 | 2 | 349.3 | 4.3 | 44.1 | 3.8 |
| 1 3 −2 | 3.1520 | 28.29 | 2 | 668.0 | 15.8 | 83.4 | 13.5 |
| −1 3 1 | 3.0736 | 29.03 | 2 | 658.3 | 14.5 | 88.3 | 14.4 |
| 1 3 1 | 3.0698 | 29.06 | 2 | 335.1 | 3.7 | 44.7 | 3.7 |
| 1 3 −3 | 3.0649 | 29.11 | 2 | 610.1 | 12.4 | 81.3 | 12.2 |
| 1 −3 3 | 3.0641 | 29.12 | 2 | 274.5 | 2.5 | 37.4 | 2.6 |
| −1 3 2 | 2.9461 | 30.31 | 2 | 560.0 | 9.6 | 79.2 | 10.7 |
| 1 3 2 | 2.9418 | 30.36 | 2 | 382.3 | 4.4 | 51.0 | 4.4 |
| 0 3 5 | 2.9360 | 30.42 | 2 | 206.5 | 1.3 | 32.5 | 1.8 |
| 1 3 −4 | 2.9353 | 30.43 | 2 | 548.1 | 9.1 | 76.9 | 10.0 |
| 1 −3 4 | 2.9336 | 30.45 | 2 | 330.3 | 3.3 | 43.3 | 3.2 |
| 1 0 −6 | 2.9018 | 30.79 | 2 | 245.2 | 1.8 | 38.2 | 2.4 |
| −1 3 3 | 2.7909 | 32.04 | 2 | 426.4 | 4.9 | 63.1 | 6.1 |
| 1 3 3 | 2.7864 | 32.10 | 2 | 508.9 | 7.0 | 74.3 | 8.5 |
| 1 3 −5 | 2.7790 | 32.18 | 2 | 459.6 | 5.7 | 68.0 | 7.0 |
| 1 −3 5 | 2.7767 | 32.21 | 2 | 493.8 | 6.5 | 72.1 | 7.9 |
| 0 3 6 | 2.6665 | 33.58 | 2 | 396.4 | 3.8 | 60.1 | 5.1 |
| 0 3 −8 | 2.6500 | 33.80 | 2 | 405.3 | 4.0 | 62.1 | 5.4 |
| 1 0 −7 | 2.6400 | 33.93 | 2 | 347.0 | 2.9 | 51.6 | 3.7 |
| 1 0 7 | 2.6349 | 34.00 | 2 | 386.9 | 3.6 | 60.8 | 5.1 |
| −1 3 4 | 2.6229 | 34.16 | 2 | 389.8 | 3.6 | 61.1 | 5.1 |
| 1 3 4 | 2.6184 | 34.22 | 2 | 611.4 | 8.8 | 92.5 | 11.7 |
| 1 3 −6 | 2.6108 | 34.32 | 2 | 449.7 | 4.7 | 69.4 | 6.5 |
| 1 −3 6 | 2.6081 | 34.36 | 2 | 627.7 | 9.2 | 95.1 | 12.2 |
| −1 3 5 | 2.4533 | 36.60 | 2 | 303.1 | 1.9 | 46.6 | 2.6 |
| 1 3 5 | 2.4491 | 36.66 | 2 | 631.9 | 8.1 | 92.6 | 10.3 |
| 1 3 −7 | 2.4416 | 36.78 | 2 | 347.3 | 2.4 | 51.6 | 3.2 |
| 1 −3 7 | 2.4388 | 36.82 | 2 | 671.1 | 9.0 | 98.4 | 11.5 |
| 0 3 7 | 2.4318 | 36.93 | 2 | 259.3 | 1.3 | 39.0 | 1.8 |
| 0 3 −9 | 2.4176 | 37.16 | 2 | 294.3 | 1.7 | 44.9 | 2.4 |
| 1 0 8 | 2.4067 | 37.33 | 2 | 354.6 | 2.4 | 55.3 | 3.6 |
| 0 0 10 | 2.2913 | 39.29 | 2 | 332.6 | 1.9 | 51.3 | 2.8 |
| −1 3 6 | 2.2897 | 39.32 | 2 | 992.4 | 17.0 | 151.6 | 24.3 |
| 1 3 6 | 2.2857 | 39.39 | 2 | 907.6 | 14.2 | 137.1 | 19.8 |
| 1 3 −8 | 2.2786 | 39.52 | 2 | 989.1 | 16.7 | 151.0 | 23.9 |
| 0 6 −2 | 2.2777 | 39.53 | 2 | 1619.7 | 44.8 | 244.5 | 62.6 |
| 1 −3 8 | 2.2760 | 39.57 | 2 | 873.5 | 13.0 | 132.3 | 18.3 |
| 2 0 0 | 2.2266 | 40.48 | 2 | 1417.5 | 32.6 | 217.1 | 47.3 |
| 2 0 −1 | 2.2166 | 40.67 | 2 | 357.6 | 2.1 | 49.1 | 2.4 |
| 2 0 −3 | 2.1388 | 42.22 | 2 | 259.6 | 1.0 | 44.8 | 1.9 |
| −1 3 7 | 2.1361 | 42.27 | 2 | 704.0 | 7.3 | 98.7 | 9.1 |
| 1 3 7 | 2.1325 | 42.35 | 2 | 582.4 | 5.0 | 80.7 | 6.0 |
| 1 3 −9 | 2.1260 | 42.49 | 2 | 664.1 | 6.4 | 93.2 | 8.0 |
| 1 −3 9 | 2.1234 | 42.54 | 2 | 602.2 | 5.3 | 83.5 | 6.4 |
| 0 3 9 | 2.0523 | 44.09 | 2 | 419.8 | 2.4 | 73.1 | 4.6 |
| 0 3 −11 | 2.0416 | 44.33 | 2 | 388.4 | 2.0 | 68.2 | 4.0 |
| 1 0 −10 | 2.0391 | 44.39 | 2 | 462.1 | 2.8 | 79.4 | 5.4 |
| 1 0 10 | 2.0357 | 44.47 | 2 | 322.8 | 1.4 | 57.8 | 2.8 |
| −1 3 8 | 1.9945 | 45.44 | 2 | 374.4 | 1.8 | 50.7 | 2.1 |
| 1 3 −10 | 1.9853 | 45.66 | 2 | 340.9 | 1.4 | 45.9 | 1.7 |
| 2 0 6 | 1.9218 | 47.26 | 2 | 281.1 | 0.9 | 49.9 | 1.9 |
| 0 3 10 | 1.8990 | 47.86 | 2 | 439.2 | 2.1 | 69.0 | 3.6 |
| 0 3 −12 | 1.8897 | 48.11 | 2 | 455.0 | 2.3 | 71.7 | 3.8 |
| 2 3 3 | 1.8889 | 48.14 | 2 | 315.4 | 1.1 | 48.2 | 1.7 |
| 1 0 −11 | 1.8882 | 48.15 | 2 | 382.5 | 1.6 | 59.6 | 2.6 |
| 2 −3 5 | 1.8862 | 48.21 | 2 | 311.2 | 1.1 | 48.5 | 1.7 |
| 1 0 11 | 1.8853 | 48.23 | 2 | 489.0 | 2.6 | 77.6 | 4.4 |
| 0 6 5 | 1.8754 | 48.50 | 2 | 1302.2 | 18.3 | 207.7 | 31.6 |
| 0 6 −9 | 1.8639 | 48.82 | 2 | 1258.6 | 16.8 | 201.4 | 29.4 |
| 2 0 −7 | 1.8428 | 49.42 | 2 | 1228.4 | 15.6 | 199.2 | 28.2 |
| 2 0 7 | 1.8393 | 49.52 | 2 | 1086.3 | 12.1 | 175.4 | 21.8 |
| 2 0 −8 | 1.7596 | 51.92 | 2 | 344.6 | 1.1 | 49.5 | 1.6 |
| 1 6 5 | 1.7274 | 52.97 | 2 | 317.6 | 0.9 | 56.6 | 2.0 |
| 1 6 −9 | 1.7198 | 53.22 | 2 | 301.3 | 0.8 | 52.2 | 1.7 |
| 1 −6 9 | 1.7189 | 53.25 | 2 | 304.5 | 0.8 | 55.6 | 1.9 |
| 2 3 6 | 1.7074 | 53.63 | 2 | 299.2 | 0.8 | 54.9 | 1.9 |
| 2 −3 8 | 1.7036 | 53.76 | 2 | 278.2 | 0.7 | 51.7 | 1.6 |
| 1 −6 10 | 1.6500 | 55.66 | 2 | 306.7 | 0.7 | 55.1 | 1.8 |
| −1 3 11 | 1.6420 | 55.95 | 2 | 358.0 | 1.0 | 66.1 | 2.5 |
| 2 3 7 | 1.6406 | 56.01 | 2 | 340.4 | 0.9 | 61.4 | 2.2 |
| 1 3 11 | 1.6397 | 56.04 | 2 | 319.5 | 0.8 | 59.0 | 2.0 |
| 2 −3 9 | 1.6366 | 56.15 | 2 | 352.7 | 1.0 | 63.9 | 2.3 |
| 0 0 14 | 1.6366 | 56.16 | 2 | 815.8 | 5.1 | 133.3 | 10.2 |
| 1 3 −13 | 1.6352 | 56.21 | 2 | 370.2 | 1.1 | 67.9 | 2.7 |
| 1 −3 13 | 1.6334 | 56.28 | 2 | 302.5 | 0.7 | 56.3 | 1.8 |
| 2 0 10 | 1.5952 | 57.75 | 2 | 336.9 | 0.8 | 60.5 | 2.0 |
| 2 −6 2 | 1.5926 | 57.85 | 2 | 1127.8 | 9.2 | 196.9 | 21.3 |
| 2 6 −2 | 1.5918 | 57.88 | 2 | 1212.5 | 10.6 | 210.4 | 24.3 |
| −1 3 12 | 1.5461 | 59.76 | 2 | 383.3 | 1.0 | 71.4 | 2.7 |
| 1 3 12 | 1.5440 | 59.85 | 2 | 465.4 | 1.4 | 85.8 | 3.8 |
| 0 3 13 | 1.5434 | 59.88 | 2 | 348.6 | 0.8 | 63.7 | 2.1 |
| 1 3 −14 | 1.5399 | 60.03 | 2 | 399.6 | 1.1 | 74.1 | 2.9 |
| 1 −3 14 | 1.5383 | 60.10 | 2 | 455.9 | 1.4 | 84.3 | 3.7 |
| 1 0 −14 | 1.5372 | 60.15 | 2 | 341.8 | 0.8 | 63.2 | 2.1 |
| 0 3 −15 | 1.5370 | 60.15 | 2 | 340.5 | 0.8 | 62.2 | 2.0 |
| 0 0 15 | 1.5275 | 60.57 | 2 | 433.3 | 1.2 | 73.6 | 2.8 |
| −1 6 8 | 1.5238 | 60.73 | 2 | 391.4 | 1.0 | 75.3 | 2.9 |
| 1 6 8 | 1.5221 | 60.81 | 2 | 298.9 | 0.6 | 59.8 | 1.8 |
| 1 6 −12 | 1.5147 | 61.13 | 2 | 364.4 | 0.8 | 71.1 | 2.6 |
| −2 3 9 | 1.5106 | 61.32 | 2 | 366.8 | 0.9 | 70.9 | 2.5 |
| 2 3 −11 | 1.5060 | 61.53 | 2 | 370.0 | 0.9 | 71.7 | 2.6 |
| −1 3 13 | 1.4593 | 63.72 | 2 | 437.4 | 1.1 | 76.0 | 2.8 |
| 1 3 13 | 1.4574 | 63.81 | 2 | 393.4 | 0.9 | 68.3 | 2.2 |
| 1 6 9 | 1.4564 | 63.86 | 2 | 417.0 | 1.0 | 73.4 | 2.6 |
| 1 3 −15 | 1.4537 | 64.00 | 2 | 423.1 | 1.0 | 73.8 | 2.6 |
| 1 −3 15 | 1.4522 | 64.07 | 2 | 392.1 | 0.9 | 68.5 | 2.2 |
| 1 6 −13 | 1.4493 | 64.21 | 2 | 352.0 | 0.7 | 61.2 | 1.8 |
| 1 −6 13 | 1.4483 | 64.26 | 2 | 408.1 | 1.0 | 72.1 | 2.4 |
| 2 3 10 | 1.4434 | 64.51 | 2 | 378.0 | 0.8 | 67.3 | 2.1 |
| 2 −3 12 | 1.4396 | 64.70 | 2 | 357.6 | 0.7 | 63.9 | 1.9 |
| 1 −9 3 | 1.4375 | 64.81 | 2 | 817.8 | 3.8 | 151.6 | 10.7 |
| 1 9 −3 | 1.4370 | 64.83 | 2 | 875.1 | 4.3 | 161.4 | 12.1 |
| −2 6 5 | 1.4355 | 64.91 | 2 | 1007.0 | 5.7 | 182.4 | 15.4 |
| 1 −9 2 | 1.4352 | 64.92 | 2 | 544.1 | 1.7 | 89.5 | 3.7 |
| 1 9 −4 | 1.4337 | 65.00 | 2 | 399.6 | 0.9 | 65.8 | 2.0 |
| 2 6 5 | 1.4333 | 65.02 | 2 | 942.2 | 5.0 | 169.4 | 13.3 |
| 2 6 −9 | 1.4298 | 65.20 | 2 | 1049.2 | 6.1 | 189.4 | 16.5 |
| 2 −6 9 | 1.4287 | 65.25 | 2 | 896.5 | 4.4 | 162.3 | 12.1 |
| 1 −9 1 | 1.4275 | 65.32 | 2 | 464.1 | 1.2 | 81.2 | 3.0 |
| 1 9 −5 | 1.4249 | 65.45 | 2 | 368.8 | 0.7 | 63.6 | 1.9 |
| 1 −9 0 | 1.4144 | 66.00 | 2 | 385.2 | 0.8 | 70.7 | 2.3 |
| 3 −3 1 | 1.4116 | 66.15 | 2 | 630.4 | 2.1 | 120.6 | 6.6 |
| 3 3 −1 | 1.4111 | 66.17 | 2 | 671.1 | 2.4 | 127.3 | 7.3 |
| 1 9 −6 | 1.4108 | 66.19 | 2 | 362.3 | 0.7 | 64.9 | 1.9 |
| 3 −3 0 | 1.4092 | 66.27 | 2 | 689.5 | 2.5 | 117.7 | 6.2 |
| 3 3 −2 | 1.4085 | 66.31 | 2 | 663.5 | 2.4 | 112.9 | 5.7 |
| −3 3 1 | 1.4016 | 66.67 | 2 | 485.0 | 1.2 | 87.8 | 3.4 |
| 3 3 −3 | 1.4005 | 66.73 | 2 | 490.6 | 1.3 | 88.1 | 3.5 |
| 1 9 1 | 1.3956 | 67.00 | 2 | 355.9 | 0.7 | 66.3 | 2.0 |
| 1 9 −7 | 1.3920 | 67.20 | 2 | 332.4 | 0.6 | 62.7 | 1.7 |
| 1 −9 7 | 1.3920 | 67.20 | 2 | 326.6 | 0.6 | 61.2 | 1.7 |
| −3 3 2 | 1.3890 | 67.36 | 2 | 317.3 | 0.5 | 61.3 | 1.7 |
| 3 3 −4 | 1.3876 | 67.44 | 2 | 338.1 | 0.6 | 64.7 | 1.8 |
| −1 3 14 | 1.3806 | 67.83 | 2 | 691.8 | 2.4 | 123.0 | 6.6 |
| 1 3 14 | 1.3789 | 67.92 | 2 | 746.4 | 2.8 | 132.4 | 7.6 |
| 1 3 −16 | 1.3755 | 68.11 | 2 | 699.1 | 2.5 | 124.4 | 6.7 |
| 1 −3 16 | 1.3741 | 68.19 | 2 | 758.7 | 2.9 | 134.8 | 7.9 |
| 1 9 2 | 1.3733 | 68.24 | 2 | 396.9 | 0.8 | 76.6 | 2.5 |
| 1 9 −8 | 1.3690 | 68.48 | 2 | 342.6 | 0.6 | 67.0 | 1.9 |
| 1 −9 8 | 1.3689 | 68.49 | 2 | 431.8 | 0.9 | 83.4 | 3.0 |
| 3 3 4 | 1.3487 | 69.66 | 2 | 375.7 | 0.7 | 74.7 | 2.3 |
| 0 0 17 | 1.3478 | 69.71 | 2 | 425.7 | 0.9 | 83.6 | 2.9 |
| 3 −3 6 | 1.3475 | 69.73 | 2 | 355.8 | 0.6 | 71.5 | 2.1 |
| 1 9 3 | 1.3474 | 69.74 | 2 | 403.9 | 0.8 | 75.2 | 2.4 |

### Ordering F3-48

DFT's static cell, in P1, has a = 4.474, b = 13.603 and c = 23.174 Å, with α = 101.3°, β = 90.7° and γ = 90.0°. No thermal expansion could be calculated for it, so that cell is used, and a warm sample's lines would shift.

#### Thermal motion

An atom of mass m has U = Σ E·e·e*/(m·ω²), averaged over the mesh's wave vectors and summed over the branches, where E is a mode's energy with its zero-point part and e the atom's part of its eigenvector. These come from the learned potential's harmonic phonons, on a mesh of 18×6×4. A finite mesh misses a little of the longest waves' motion. At 300 K the distinct sites have the following, in Å², with B = 8π²U for the mean.

| Element and Wyckoff letter | x | y | z | Least U | Middle | Greatest | Mean U | B |
| --- | --- | --- | --- | --- | --- | --- | --- | --- |
| Sr a | 0.2843 | 0.3023 | 0.8365 | 0.0122 | 0.0128 | 0.0203 | 0.0151 | 1.19 |
| Sr a | 0.2978 | 0.6345 | 0.8304 | 0.0123 | 0.0125 | 0.0203 | 0.0151 | 1.19 |
| Sr a | 0.2978 | 0.9654 | 0.8309 | 0.0121 | 0.0131 | 0.0210 | 0.0154 | 1.21 |
| Sn a | 0.8054 | 0.1981 | 0.9991 | 0.0155 | 0.0202 | 0.0237 | 0.0198 | 1.56 |
| Pb a | 0.3160 | 0.1661 | 0.4304 | 0.0170 | 0.0218 | 0.0221 | 0.0203 | 1.60 |
| Sn a | 0.3174 | 0.3993 | 0.1402 | 0.0172 | 0.0181 | 0.0190 | 0.0181 | 1.43 |
| Sn a | 0.8059 | 0.5349 | 0.0017 | 0.0146 | 0.0241 | 0.0298 | 0.0228 | 1.80 |
| Sn a | 0.3276 | 0.5003 | 0.4264 | 0.0175 | 0.0195 | 0.0221 | 0.0197 | 1.55 |
| Sn a | 0.3174 | 0.7333 | 0.1412 | 0.0172 | 0.0180 | 0.0186 | 0.0180 | 1.42 |
| Sn a | 0.8062 | 0.8662 | 0.9979 | 0.0162 | 0.0198 | 0.0221 | 0.0194 | 1.53 |
| Sn a | 0.3256 | 0.8292 | 0.4272 | 0.0174 | 0.0198 | 0.0212 | 0.0194 | 1.53 |
| Pb a | 0.3160 | 0.0654 | 0.1388 | 0.0182 | 0.0196 | 0.0199 | 0.0192 | 1.52 |
| Te a | 0.3897 | 0.2057 | 0.5611 | 0.0139 | 0.0173 | 0.0190 | 0.0167 | 1.32 |
| Te a | 0.7919 | 0.4839 | 0.8757 | 0.0122 | 0.0127 | 0.0148 | 0.0132 | 1.05 |
| Te a | 0.8242 | 0.3361 | 0.4211 | 0.0154 | 0.0158 | 0.0181 | 0.0164 | 1.30 |
| Te a | 0.8179 | 0.2394 | 0.1486 | 0.0134 | 0.0144 | 0.0175 | 0.0151 | 1.19 |
| Te a | 0.3044 | 0.3575 | 0.0045 | 0.0143 | 0.0149 | 0.0162 | 0.0152 | 1.20 |
| Te a | 0.3161 | 0.4548 | 0.2812 | 0.0131 | 0.0150 | 0.0199 | 0.0160 | 1.26 |
| Te a | 0.8210 | 0.2817 | 0.2866 | 0.0117 | 0.0191 | 0.0290 | 0.0199 | 1.57 |
| Te a | 0.7551 | 0.2628 | 0.7174 | 0.0143 | 0.0150 | 0.0157 | 0.0150 | 1.18 |
| Te a | 0.3196 | 0.4264 | 0.7180 | 0.0128 | 0.0154 | 0.0202 | 0.0161 | 1.27 |
| Te a | 0.3822 | 0.5377 | 0.5539 | 0.0141 | 0.0162 | 0.0175 | 0.0160 | 1.26 |
| Te a | 0.7983 | 0.8133 | 0.8719 | 0.0121 | 0.0124 | 0.0150 | 0.0132 | 1.04 |
| Te a | 0.8359 | 0.6660 | 0.4302 | 0.0137 | 0.0142 | 0.0166 | 0.0148 | 1.17 |
| Te a | 0.8200 | 0.5647 | 0.1411 | 0.0128 | 0.0136 | 0.0197 | 0.0154 | 1.21 |
| Te a | 0.3046 | 0.6896 | 0.0062 | 0.0143 | 0.0150 | 0.0170 | 0.0155 | 1.22 |
| Te a | 0.3168 | 0.7759 | 0.2827 | 0.0131 | 0.0150 | 0.0202 | 0.0161 | 1.27 |
| Te a | 0.8892 | 0.6153 | 0.2803 | 0.0149 | 0.0179 | 0.0261 | 0.0196 | 1.55 |
| Te a | 0.8117 | 0.5980 | 0.7125 | 0.0126 | 0.0158 | 0.0186 | 0.0157 | 1.24 |
| Te a | 0.2464 | 0.7590 | 0.7069 | 0.0137 | 0.0154 | 0.0211 | 0.0167 | 1.32 |
| Te a | 0.3861 | 0.8756 | 0.5553 | 0.0138 | 0.0163 | 0.0175 | 0.0158 | 1.25 |
| Te a | 0.7944 | 0.1471 | 0.8732 | 0.0117 | 0.0130 | 0.0142 | 0.0130 | 1.02 |
| Te a | 0.8243 | 0.9905 | 0.4214 | 0.0151 | 0.0160 | 0.0192 | 0.0168 | 1.32 |
| Te a | 0.8169 | 0.8956 | 0.1489 | 0.0136 | 0.0143 | 0.0175 | 0.0151 | 1.20 |
| Te a | 0.3061 | 0.0224 | 0.0015 | 0.0149 | 0.0156 | 0.0156 | 0.0154 | 1.21 |
| Te a | 0.3990 | 0.1159 | 0.2840 | 0.0126 | 0.0155 | 0.0191 | 0.0157 | 1.24 |
| Te a | 0.8209 | 0.9529 | 0.2878 | 0.0117 | 0.0188 | 0.0290 | 0.0199 | 1.57 |
| Te a | 0.8151 | 0.9232 | 0.7119 | 0.0125 | 0.0162 | 0.0184 | 0.0157 | 1.24 |
| Te a | 0.3202 | 0.0981 | 0.7162 | 0.0133 | 0.0151 | 0.0211 | 0.0165 | 1.30 |
| Pb a | 0.9538 | 0.3834 | 0.5973 | 0.0203 | 0.0280 | 0.0329 | 0.0271 | 2.14 |
| Sn a | 0.9550 | 0.7111 | 0.5709 | 0.0206 | 0.0230 | 0.0303 | 0.0246 | 1.95 |
| Sn a | 0.9886 | 0.0522 | 0.5985 | 0.0194 | 0.0249 | 0.0332 | 0.0258 | 2.04 |

| T (K) | Mean U of Sr | Mean U of Sn | Mean U of Pb | Mean U of Te |
| --- | --- | --- | --- | --- |
| 0 | 0.0022 | 0.0023 | 0.0018 | 0.0019 |
| 100 | 0.0055 | 0.0072 | 0.0076 | 0.0056 |
| 200 | 0.0102 | 0.0140 | 0.0148 | 0.0107 |
| 300 | 0.0152 | 0.0209 | 0.0222 | 0.0159 |
| 400 | 0.0201 | 0.0277 | 0.0296 | 0.0212 |
| 600 | 0.0301 | 0.0415 | 0.0443 | 0.0317 |
| 900 | 0.0451 | 0.0623 | 0.0664 | 0.0476 |

#### The strongest X-ray line, worked through

For 0 0 7, d = 3.2456 Å, so 2θ = 27.46° and sin θ/λ = 0.1541 per Å. Each element's sum is over its atoms in the calculated cell of 42, and holds their phases and thermal factors.

| Element | f (electrons) | Sum, real part | Imaginary part |
| --- | --- | --- | --- |
| Sr | 31.98 | 1.351 | −2.528 |
| Sn | 43.06 | 8.062 | 0.466 |
| Pb | 73.30 | 2.313 | 0.765 |
| Te | 44.58 | 24.423 | −0.011 |

Adding f times each sum gives |F| = 1648.6 electrons. The line's strength is |F|² times the number of equivalent reflections, 2, times the Lorentz and polarisation factor (1 + cos²2θ)/(sin²θ·cos θ) = 32.7. Neutrons have the same form without the factor 1 + cos²2θ.

#### Lines

From 2θ = 3.1° to 70°, 185 distinct reflections reach 1% of the strongest for X-rays or for neutrons. These are the 150 strongest. Reflections that overlap are listed apart.

| h k l | d (Å) | 2θ (°) | Equivalents | X-ray F (electrons) | X-ray strength (strongest = 100) | Neutron F (fm) | Neutron strength (strongest = 100) |
| --- | --- | --- | --- | --- | --- | --- | --- |
| 0 0 1 | 22.7189 | 3.89 | 2 | 79.1 | 12.2 | 1.8 | 0.3 |
| 0 1 0 | 13.3368 | 6.62 | 2 | 55.1 | 2.0 | 5.3 | 0.9 |
| 0 1 −1 | 12.6381 | 6.99 | 2 | 63.7 | 2.4 | 6.0 | 1.1 |
| 0 0 2 | 11.3594 | 7.78 | 2 | 85.9 | 3.6 | 4.1 | 0.4 |
| 1 0 1 | 4.3788 | 20.26 | 2 | 165.2 | 1.9 | 16.4 | 1.0 |
| 0 3 −4 | 3.8921 | 22.83 | 2 | 243.0 | 3.2 | 39.9 | 4.6 |
| 0 3 2 | 3.8884 | 22.85 | 2 | 194.3 | 2.0 | 33.9 | 3.3 |
| 1 0 −3 | 3.8733 | 22.94 | 2 | 184.9 | 1.8 | 28.5 | 2.3 |
| 1 0 3 | 3.8305 | 23.20 | 2 | 182.4 | 1.7 | 35.7 | 3.5 |
| 0 3 −5 | 3.5454 | 25.10 | 2 | 228.3 | 2.3 | 27.7 | 1.8 |
| 0 3 3 | 3.5417 | 25.12 | 2 | 198.2 | 1.7 | 21.0 | 1.0 |
| 1 0 4 | 3.4929 | 25.48 | 2 | 272.2 | 3.2 | 37.0 | 3.2 |
| 0 0 7 | 3.2456 | 27.46 | 2 | 1648.6 | 100.0 | 223.2 | 100.0 |
| 1 −3 1 | 3.1849 | 27.99 | 2 | 1244.8 | 54.7 | 175.0 | 59.2 |
| 1 3 −1 | 3.1842 | 28.00 | 2 | 1265.6 | 56.5 | 178.0 | 61.3 |
| 1 0 5 | 3.1678 | 28.15 | 2 | 205.0 | 1.5 | 23.5 | 1.1 |
| 1 3 −2 | 3.1576 | 28.24 | 2 | 763.4 | 20.2 | 95.6 | 17.4 |
| 1 −3 0 | 3.1576 | 28.24 | 2 | 820.1 | 23.3 | 104.2 | 20.6 |
| 1 −3 2 | 3.1504 | 28.31 | 2 | 373.3 | 4.8 | 44.1 | 3.7 |
| 1 3 0 | 3.1491 | 28.32 | 2 | 413.6 | 5.9 | 50.1 | 4.8 |
| 1 3 −3 | 3.0739 | 29.03 | 2 | 613.4 | 12.3 | 84.1 | 12.8 |
| −1 3 1 | 3.0732 | 29.03 | 2 | 645.9 | 13.6 | 87.7 | 13.9 |
| 1 −3 3 | 3.0600 | 29.16 | 2 | 319.9 | 3.3 | 44.1 | 3.5 |
| 1 3 1 | 3.0583 | 29.18 | 2 | 339.6 | 3.7 | 44.5 | 3.5 |
| 1 3 −4 | 2.9456 | 30.32 | 2 | 548.9 | 9.0 | 80.0 | 10.6 |
| −1 3 2 | 2.9445 | 30.33 | 2 | 503.4 | 7.5 | 74.2 | 9.2 |
| 1 −3 4 | 2.9272 | 30.51 | 2 | 278.8 | 2.3 | 39.9 | 2.6 |
| 1 3 2 | 2.9251 | 30.54 | 2 | 240.3 | 1.7 | 35.0 | 2.0 |
| 1 0 −6 | 2.9084 | 30.72 | 2 | 195.3 | 1.1 | 32.0 | 1.7 |
| 1 3 −5 | 2.7892 | 32.06 | 2 | 297.8 | 2.3 | 47.3 | 3.3 |
| −1 3 3 | 2.7878 | 32.08 | 2 | 339.6 | 3.0 | 53.5 | 4.3 |
| 1 −3 5 | 2.7682 | 32.31 | 2 | 425.5 | 4.7 | 63.1 | 5.9 |
| 1 3 3 | 2.7660 | 32.34 | 2 | 478.2 | 5.9 | 71.4 | 7.5 |
| 1 0 −7 | 2.6430 | 33.89 | 2 | 261.6 | 1.6 | 41.9 | 2.4 |
| 0 3 −8 | 2.6405 | 33.92 | 2 | 301.9 | 2.1 | 49.0 | 3.2 |
| 0 3 6 | 2.6378 | 33.96 | 2 | 348.1 | 2.8 | 55.9 | 4.2 |
| 1 3 −6 | 2.6197 | 34.20 | 2 | 389.1 | 3.5 | 60.7 | 4.9 |
| −1 3 4 | 2.6182 | 34.22 | 2 | 349.4 | 2.8 | 55.9 | 4.2 |
| 1 0 7 | 2.6113 | 34.31 | 2 | 317.2 | 2.3 | 52.3 | 3.6 |
| 1 −3 6 | 2.5979 | 34.50 | 2 | 560.8 | 7.1 | 86.9 | 9.9 |
| 1 3 4 | 2.5957 | 34.53 | 2 | 552.6 | 6.9 | 86.2 | 9.7 |
| 1 3 −7 | 2.4489 | 36.67 | 2 | 378.6 | 2.8 | 55.4 | 3.6 |
| −1 3 5 | 2.4473 | 36.69 | 2 | 333.8 | 2.2 | 48.1 | 2.7 |
| 1 −3 7 | 2.4275 | 37.00 | 2 | 727.2 | 10.2 | 107.6 | 13.3 |
| 1 3 5 | 2.4254 | 37.04 | 2 | 690.1 | 9.2 | 101.2 | 11.8 |
| 0 3 −9 | 2.4079 | 37.31 | 2 | 266.3 | 1.3 | 41.1 | 1.9 |
| 0 3 7 | 2.4056 | 37.35 | 2 | 233.5 | 1.0 | 37.0 | 1.5 |
| 1 0 8 | 2.3839 | 37.70 | 2 | 327.4 | 2.0 | 53.1 | 3.1 |
| 1 3 −8 | 2.2842 | 39.42 | 2 | 1002.2 | 16.9 | 153.3 | 24.1 |
| −1 3 6 | 2.2826 | 39.44 | 2 | 997.8 | 16.7 | 152.8 | 23.9 |
| 0 0 10 | 2.2719 | 39.64 | 2 | 279.2 | 1.3 | 45.0 | 2.1 |
| 0 6 −2 | 2.2671 | 39.73 | 2 | 1601.8 | 42.4 | 242.1 | 59.3 |
| 1 −3 8 | 2.2639 | 39.79 | 2 | 920.6 | 13.9 | 137.4 | 19.1 |
| 1 3 6 | 2.2619 | 39.82 | 2 | 938.6 | 14.5 | 140.5 | 19.9 |
| 2 0 0 | 2.2368 | 40.29 | 2 | 1342.4 | 28.8 | 204.0 | 41.0 |
| 2 0 −1 | 2.2288 | 40.44 | 2 | 472.1 | 3.5 | 69.1 | 4.7 |
| 2 0 −2 | 2.2000 | 40.99 | 2 | 230.0 | 0.8 | 41.0 | 1.6 |
| 2 0 −3 | 2.1526 | 41.94 | 2 | 367.9 | 2.0 | 58.8 | 3.2 |
| 2 0 3 | 2.1378 | 42.24 | 2 | 328.5 | 1.6 | 46.7 | 2.0 |
| 1 3 −9 | 2.1298 | 42.41 | 2 | 715.3 | 7.3 | 98.5 | 8.7 |
| −1 3 7 | 2.1284 | 42.44 | 2 | 757.5 | 8.2 | 105.3 | 10.0 |
| 1 −3 9 | 2.1110 | 42.80 | 2 | 549.1 | 4.2 | 74.0 | 4.9 |
| 1 3 7 | 2.1092 | 42.84 | 2 | 576.5 | 4.6 | 78.5 | 5.5 |
| 2 0 −4 | 2.0903 | 43.25 | 2 | 324.3 | 1.4 | 41.7 | 1.5 |
| 2 0 4 | 2.0723 | 43.64 | 2 | 303.9 | 1.2 | 40.5 | 1.4 |
| 0 0 11 | 2.0654 | 43.80 | 2 | 287.7 | 1.1 | 40.5 | 1.4 |
| 1 0 −10 | 2.0361 | 44.46 | 2 | 414.9 | 2.2 | 71.6 | 4.2 |
| 0 3 −11 | 2.0321 | 44.55 | 2 | 375.0 | 1.8 | 66.4 | 3.6 |
| 0 3 9 | 2.0303 | 44.59 | 2 | 352.3 | 1.6 | 62.5 | 3.2 |
| 1 0 10 | 2.0154 | 44.94 | 2 | 249.2 | 0.8 | 46.8 | 1.8 |
| 1 3 −10 | 1.9876 | 45.60 | 2 | 402.8 | 2.0 | 55.7 | 2.5 |
| −1 3 8 | 1.9863 | 45.64 | 2 | 440.1 | 2.3 | 61.0 | 2.9 |
| 1 −3 10 | 1.9704 | 46.03 | 2 | 316.6 | 1.2 | 42.3 | 1.4 |
| 1 3 8 | 1.9688 | 46.07 | 2 | 313.7 | 1.2 | 41.1 | 1.3 |
| 2 0 6 | 1.9153 | 47.43 | 2 | 368.7 | 1.5 | 65.0 | 3.1 |
| 1 0 −11 | 1.8843 | 48.26 | 2 | 285.0 | 0.9 | 46.4 | 1.6 |
| 0 3 −12 | 1.8803 | 48.37 | 2 | 367.7 | 1.4 | 61.3 | 2.7 |
| 0 3 10 | 1.8788 | 48.41 | 2 | 343.7 | 1.3 | 56.8 | 2.3 |
| 1 0 11 | 1.8662 | 48.76 | 2 | 367.8 | 1.4 | 62.1 | 2.7 |
| 0 6 −9 | 1.8595 | 48.94 | 2 | 1283.1 | 17.0 | 204.6 | 29.4 |
| 0 6 5 | 1.8576 | 49.00 | 2 | 1302.1 | 17.5 | 208.0 | 30.4 |
| 2 0 −7 | 1.8528 | 49.13 | 2 | 1167.0 | 13.9 | 189.1 | 25.0 |
| 2 0 7 | 1.8309 | 49.76 | 2 | 1108.2 | 12.2 | 175.9 | 21.2 |
| 2 0 −8 | 1.7681 | 51.65 | 2 | 428.0 | 1.7 | 61.9 | 2.5 |
| 1 6 5 | 1.7111 | 53.51 | 2 | 302.3 | 0.8 | 56.7 | 2.0 |
| 1 3 −13 | 1.6344 | 56.24 | 2 | 311.0 | 0.7 | 59.2 | 2.0 |
| −1 3 11 | 1.6334 | 56.28 | 2 | 296.5 | 0.7 | 56.5 | 1.8 |
| 2 −3 9 | 1.6302 | 56.40 | 2 | 280.4 | 0.6 | 53.9 | 1.6 |
| 2 3 7 | 1.6293 | 56.43 | 2 | 305.5 | 0.7 | 58.3 | 1.9 |
| 0 0 14 | 1.6228 | 56.68 | 2 | 899.2 | 6.0 | 146.0 | 11.8 |
| 1 −3 13 | 1.6215 | 56.72 | 2 | 253.8 | 0.5 | 50.4 | 1.4 |
| 1 3 11 | 1.6204 | 56.77 | 2 | 251.2 | 0.5 | 49.4 | 1.3 |
| 2 0 −10 | 1.6041 | 57.40 | 2 | 284.4 | 0.6 | 54.1 | 1.6 |
| 0 6 8 | 1.6039 | 57.41 | 2 | 264.4 | 0.5 | 49.0 | 1.3 |
| 2 −6 2 | 1.5924 | 57.86 | 2 | 1065.8 | 8.0 | 184.0 | 18.2 |
| 2 6 −2 | 1.5921 | 57.87 | 2 | 1125.6 | 8.9 | 194.3 | 20.2 |
| 2 −6 1 | 1.5894 | 57.98 | 2 | 423.5 | 1.3 | 71.3 | 2.7 |
| 2 6 −3 | 1.5893 | 57.98 | 2 | 333.8 | 0.8 | 54.1 | 1.6 |
| 2 0 10 | 1.5839 | 58.20 | 2 | 278.2 | 0.5 | 52.3 | 1.5 |
| 2 −3 10 | 1.5623 | 59.08 | 2 | 340.5 | 0.8 | 58.6 | 1.8 |
| −2 6 1 | 1.5609 | 59.14 | 2 | 358.2 | 0.9 | 63.5 | 2.1 |
| 1 3 −14 | 1.5384 | 60.09 | 2 | 408.1 | 1.1 | 74.6 | 2.8 |
| −1 3 12 | 1.5375 | 60.13 | 2 | 383.5 | 1.0 | 69.5 | 2.4 |
| 1 0 −14 | 1.5318 | 60.38 | 2 | 291.9 | 0.5 | 55.2 | 1.5 |
| 0 3 13 | 1.5273 | 60.58 | 2 | 313.7 | 0.6 | 58.2 | 1.7 |
| 2 0 −11 | 1.5271 | 60.59 | 2 | 315.2 | 0.6 | 51.7 | 1.3 |
| 1 −3 14 | 1.5268 | 60.60 | 2 | 479.8 | 1.5 | 88.6 | 3.9 |
| 1 3 12 | 1.5257 | 60.65 | 2 | 469.6 | 1.4 | 86.2 | 3.7 |
| 1 6 −12 | 1.5155 | 61.10 | 2 | 373.1 | 0.9 | 72.1 | 2.6 |
| 0 0 15 | 1.5146 | 61.14 | 2 | 398.0 | 1.0 | 66.9 | 2.2 |
| −1 6 8 | 1.5142 | 61.16 | 2 | 307.0 | 0.6 | 60.0 | 1.8 |
| 2 3 −11 | 1.5126 | 61.23 | 2 | 343.1 | 0.7 | 65.7 | 2.1 |
| −2 3 9 | 1.5120 | 61.26 | 2 | 296.3 | 0.5 | 57.3 | 1.6 |
| 2 −6 8 | 1.4636 | 63.51 | 2 | 328.7 | 0.6 | 64.9 | 2.0 |
| 1 3 −15 | 1.4516 | 64.10 | 2 | 487.5 | 1.3 | 84.9 | 3.3 |
| −1 3 13 | 1.4508 | 64.14 | 2 | 490.6 | 1.4 | 85.5 | 3.4 |
| 1 −6 13 | 1.4416 | 64.60 | 2 | 329.8 | 0.6 | 62.5 | 1.8 |
| 1 −3 15 | 1.4411 | 64.62 | 2 | 511.0 | 1.4 | 86.1 | 3.4 |
| 1 3 13 | 1.4401 | 64.67 | 2 | 511.1 | 1.4 | 86.3 | 3.4 |
| 1 6 9 | 1.4401 | 64.67 | 2 | 292.2 | 0.5 | 55.0 | 1.4 |
| 2 6 −9 | 1.4349 | 64.93 | 2 | 987.6 | 5.3 | 178.4 | 14.4 |
| −2 6 5 | 1.4343 | 64.97 | 2 | 942.6 | 4.9 | 170.5 | 13.1 |
| 1 −9 3 | 1.4320 | 65.09 | 2 | 792.9 | 3.4 | 146.0 | 9.6 |
| 1 9 −3 | 1.4318 | 65.09 | 2 | 830.0 | 3.7 | 153.2 | 10.6 |
| 1 9 −4 | 1.4294 | 65.22 | 2 | 466.6 | 1.2 | 74.9 | 2.5 |
| 1 −9 2 | 1.4294 | 65.22 | 2 | 567.1 | 1.7 | 95.1 | 4.1 |
| 2 −6 9 | 1.4250 | 65.45 | 2 | 908.0 | 4.4 | 160.4 | 11.5 |
| 2 6 5 | 1.4239 | 65.50 | 2 | 938.5 | 4.7 | 166.2 | 12.3 |
| 1 9 −5 | 1.4215 | 65.63 | 2 | 374.8 | 0.8 | 68.2 | 2.1 |
| 1 −9 1 | 1.4213 | 65.64 | 2 | 438.6 | 1.0 | 77.1 | 2.6 |
| 3 −3 1 | 1.4166 | 65.88 | 2 | 601.5 | 1.9 | 111.7 | 5.5 |
| 3 3 −1 | 1.4165 | 65.89 | 2 | 622.6 | 2.1 | 115.7 | 5.9 |
| 3 −3 0 | 1.4149 | 65.97 | 2 | 699.9 | 2.6 | 122.6 | 6.6 |
| 3 3 −2 | 1.4148 | 65.97 | 2 | 681.0 | 2.4 | 118.4 | 6.2 |
| 1 9 −6 | 1.4082 | 66.33 | 2 | 412.1 | 0.9 | 77.6 | 2.6 |
| 1 −9 0 | 1.4078 | 66.34 | 2 | 327.0 | 0.6 | 63.4 | 1.8 |
| −3 3 1 | 1.4078 | 66.35 | 2 | 377.1 | 0.7 | 70.2 | 2.2 |
| 3 3 −3 | 1.4077 | 66.35 | 2 | 394.1 | 0.8 | 74.0 | 2.4 |
| 3 −3 3 | 1.4037 | 66.56 | 2 | 313.4 | 0.5 | 58.9 | 1.5 |
| −2 6 6 | 1.3939 | 67.09 | 2 | 391.0 | 0.8 | 63.7 | 1.8 |
| 1 9 1 | 1.3867 | 67.49 | 2 | 373.9 | 0.7 | 72.3 | 2.2 |
| 1 3 −16 | 1.3730 | 68.26 | 2 | 673.7 | 2.2 | 117.7 | 5.8 |
| −1 3 14 | 1.3722 | 68.30 | 2 | 691.4 | 2.3 | 121.2 | 6.2 |
| 1 9 −8 | 1.3676 | 68.56 | 2 | 285.5 | 0.4 | 56.1 | 1.3 |
| 1 −9 8 | 1.3646 | 68.73 | 2 | 375.8 | 0.7 | 74.3 | 2.3 |
| 1 9 2 | 1.3636 | 68.79 | 2 | 356.3 | 0.6 | 72.0 | 2.2 |
| 1 −3 16 | 1.3634 | 68.80 | 2 | 641.0 | 2.0 | 113.7 | 5.4 |
| 1 3 14 | 1.3626 | 68.85 | 2 | 663.7 | 2.1 | 118.1 | 5.8 |
| 3 −3 6 | 1.3480 | 69.70 | 2 | 278.6 | 0.4 | 57.8 | 1.4 |
| 3 3 4 | 1.3476 | 69.73 | 2 | 283.7 | 0.4 | 59.1 | 1.4 |

### Limits

As a test, six supercells were drawn from the harmonic phonons' own distribution of displacements, with zero-point motion. This is the rms force that the harmonic constants miss in them, as a share of the whole, at the first of 100, 300 and 600 K where it passes 40%. The test's supercell is smaller than the phonons', and has harmonic constants of its own. A large share need not shift an element's mean frequency much.

| T (K) | All atoms of ordering F3-1 | Sr | Sn | Te | Pb |
| --- | --- | --- | --- | --- | --- |
| 300 | 39% | 23% | 42% | 38% | 42% |
| 600 | 50% | 36% | 53% | 49% | 55% |

| T (K) | All atoms of ordering F3-48 | Sr | Sn | Pb | Te |
| --- | --- | --- | --- | --- | --- |
| 600 | 50% | 35% | 55% | 54% | 48% |

Texture, absorption, anomalous scattering and diffuse scattering are left out. No thermal expansion could be calculated for ordering F3-48, so its cell is the static one, and a warm sample's lines would shift. Each ordering is periodic, so lines that come only from its order would be weaker, broader or absent in a disordered sample. With the force constants interpolated between the supercell's own wave vectors, ordering F3-1 has imaginary modes down to 0.20i THz, which are left out of any sum that meets them. At q = (−1/18, 2/9, 1/9) in the conventional cell's reciprocal axes, interpolation gives 0.20i THz, and a supercell that holds that wave vector gives 0.28 THz. So that mode is an artefact of the interpolation. In ordering F3-1 50% of the rms force at 600 K isn't harmonic, so its values at that temperature and above are rough. For Pb in ordering F3-1 42% of the rms force isn't harmonic at 300 K, so that element's motion is rough from there. In ordering F3-48 50% of the rms force at 600 K isn't harmonic, so its values at that temperature and above are rough. No separate long-range electric term is added to the phonons, so the splitting of longitudinal from transverse optical modes is missing at Γ and rough near it.

DFT did not finish relaxing ordering F3-1, so its peaks' angles, and their shifts in the learned potential's cell, are for a cell that isn't at DFT's minimum.

## Local structure and the atoms' vibrations of polymorph F3

The phonons here are calculated in the learned interatomic potential that was used for the structure search.

Total scattering and X-ray absorption fine structure see distances between atoms, blurred by vibration. Neighbours tend to move together, so the blur is less than their separate motions would give. For two atoms joined by the unit vector d, the mean square relative displacement is σ² = d·U₁·d + d·U₂·d − 2⟨(d·u₁)(d·u₂)⟩, where U is an atom's own mean square displacement and the last term is summed over all the phonons with their phases.

Polymorph F3 is an ensemble of orderings. This covers ordering F3-1 (P1, 42 atoms) and ordering F3-48 (P1, 42 atoms), which stand for 72% and 27% of its weight at 300 K, each for itself and for any uncalculated orderings that are assigned to it.

### Ordering F3-1

The phonons are the learned potential's, from a supercell of 1260 atoms and a mesh of 18×6×4 wave vectors. Distances are those of its static structure, with no thermal expansion.

#### Near contacts

Each row is a set of contacts that symmetry makes equal, in the first shell of its two elements. Two elements are listed if their shortest distance is within 1.25 times the larger of their nearest-neighbour distances. A shell ends at the widest gap in their distances that begins within 1.35 times the shortest. σ² is in Å². The last column is the share of the two atoms' separate motion at 300 K that their moving together removes.

| Pair | Length (Å) | In the primitive cell | σ² at 20 K | σ² at 100 K | σ² at 200 K | σ² at 300 K | σ² at 450 K | σ² at 600 K | Correlation |
| --- | --- | --- | --- | --- | --- | --- | --- | --- | --- |
| Sr–Te | 3.241 | 1 | 0.0025 | 0.0036 | 0.0062 | 0.0089 | 0.0132 | 0.0175 | 63% |
| Sr–Te | 3.259 | 1 | 0.0026 | 0.0038 | 0.0065 | 0.0095 | 0.0140 | 0.0186 | 61% |
| Sr–Te | 3.259 | 1 | 0.0026 | 0.0038 | 0.0065 | 0.0094 | 0.0139 | 0.0184 | 61% |
| Sr–Te | 3.262 | 1 | 0.0026 | 0.0039 | 0.0066 | 0.0096 | 0.0142 | 0.0188 | 61% |
| Sr–Te | 3.265 | 1 | 0.0026 | 0.0039 | 0.0066 | 0.0096 | 0.0142 | 0.0188 | 60% |
| Sr–Te | 3.266 | 1 | 0.0026 | 0.0038 | 0.0065 | 0.0095 | 0.0140 | 0.0186 | 60% |
| Sr–Te | 3.270 | 1 | 0.0026 | 0.0038 | 0.0066 | 0.0095 | 0.0141 | 0.0187 | 60% |
| Sr–Te | 3.270 | 1 | 0.0026 | 0.0039 | 0.0068 | 0.0098 | 0.0145 | 0.0193 | 61% |
| Sr–Te | 3.283 | 1 | 0.0027 | 0.0041 | 0.0070 | 0.0103 | 0.0152 | 0.0201 | 60% |
| Sr–Te | 3.293 | 1 | 0.0028 | 0.0042 | 0.0073 | 0.0107 | 0.0158 | 0.0210 | 59% |
| Sr–Te | 3.297 | 1 | 0.0027 | 0.0041 | 0.0072 | 0.0105 | 0.0155 | 0.0206 | 59% |
| Sr–Te | 3.312 | 1 | 0.0028 | 0.0044 | 0.0076 | 0.0111 | 0.0164 | 0.0218 | 58% |
| Sr–Te | 3.422 | 1 | 0.0033 | 0.0057 | 0.0103 | 0.0151 | 0.0224 | 0.0298 | 53% |
| Sr–Te | 3.426 | 1 | 0.0033 | 0.0057 | 0.0104 | 0.0152 | 0.0226 | 0.0300 | 52% |
| Sr–Te | 3.439 | 1 | 0.0033 | 0.0060 | 0.0108 | 0.0160 | 0.0237 | 0.0315 | 48% |
| Sr–Te | 3.465 | 1 | 0.0033 | 0.0061 | 0.0110 | 0.0162 | 0.0241 | 0.0320 | 50% |
| Sr–Te | 3.466 | 1 | 0.0033 | 0.0060 | 0.0109 | 0.0161 | 0.0239 | 0.0318 | 49% |
| Sr–Te | 3.495 | 1 | 0.0035 | 0.0068 | 0.0124 | 0.0183 | 0.0272 | 0.0362 | 45% |
| Sr–Te | 3.497 | 1 | 0.0036 | 0.0067 | 0.0124 | 0.0182 | 0.0272 | 0.0361 | 44% |
| Sr–Te | 3.539 | 1 | 0.0037 | 0.0073 | 0.0135 | 0.0199 | 0.0297 | 0.0395 | 40% |
| Sr–Te | 3.543 | 1 | 0.0038 | 0.0074 | 0.0137 | 0.0202 | 0.0301 | 0.0401 | 38% |
| Sr–Te | 3.557 | 1 | 0.0039 | 0.0078 | 0.0145 | 0.0214 | 0.0319 | 0.0425 | 38% |
| Sr–Te | 3.558 | 1 | 0.0039 | 0.0078 | 0.0145 | 0.0214 | 0.0319 | 0.0424 | 38% |
| Sr–Te | 3.571 | 1 | 0.0038 | 0.0075 | 0.0138 | 0.0204 | 0.0304 | 0.0404 | 39% |
| Sr–Te | 3.755 | 1 | 0.0048 | 0.0114 | 0.0216 | 0.0321 | 0.0480 | 0.0639 | 11% |
| Sr–Te | 3.857 | 1 | 0.0050 | 0.0121 | 0.0231 | 0.0343 | 0.0512 | 0.0682 | 7% |
| Sr–Te | 3.880 | 1 | 0.0048 | 0.0115 | 0.0218 | 0.0324 | 0.0483 | 0.0643 | 10% |
| Sn–Te | 2.839 | 1 | 0.0018 | 0.0023 | 0.0037 | 0.0053 | 0.0077 | 0.0102 | 82% |
| Sn–Te | 2.852 | 1 | 0.0019 | 0.0024 | 0.0039 | 0.0055 | 0.0081 | 0.0108 | 81% |
| Sn–Te | 2.855 | 1 | 0.0019 | 0.0024 | 0.0039 | 0.0056 | 0.0082 | 0.0109 | 81% |
| Sn–Te | 2.878 | 1 | 0.0020 | 0.0027 | 0.0044 | 0.0063 | 0.0093 | 0.0123 | 79% |
| Sn–Te | 2.893 | 1 | 0.0020 | 0.0028 | 0.0046 | 0.0067 | 0.0099 | 0.0131 | 80% |
| Sn–Te | 2.894 | 1 | 0.0020 | 0.0028 | 0.0047 | 0.0068 | 0.0099 | 0.0132 | 79% |
| Sn–Te | 3.001 | 1 | 0.0026 | 0.0042 | 0.0074 | 0.0108 | 0.0161 | 0.0213 | 67% |
| Sn–Te | 3.029 | 1 | 0.0027 | 0.0046 | 0.0083 | 0.0122 | 0.0181 | 0.0240 | 63% |
| Sn–Te | 3.041 | 1 | 0.0028 | 0.0048 | 0.0087 | 0.0128 | 0.0190 | 0.0253 | 61% |
| Sn–Te | 3.054 | 1 | 0.0034 | 0.0069 | 0.0129 | 0.0190 | 0.0284 | 0.0378 | 48% |
| Sn–Te | 3.057 | 1 | 0.0034 | 0.0071 | 0.0133 | 0.0198 | 0.0294 | 0.0392 | 48% |
| Sn–Te | 3.083 | 1 | 0.0030 | 0.0053 | 0.0097 | 0.0143 | 0.0213 | 0.0283 | 53% |
| Sn–Te | 3.084 | 1 | 0.0033 | 0.0065 | 0.0121 | 0.0178 | 0.0265 | 0.0353 | 48% |
| Sn–Te | 3.087 | 1 | 0.0030 | 0.0054 | 0.0099 | 0.0145 | 0.0216 | 0.0287 | 53% |
| Sn–Te | 3.093 | 1 | 0.0034 | 0.0068 | 0.0127 | 0.0188 | 0.0280 | 0.0372 | 47% |
| Sn–Te | 3.095 | 1 | 0.0034 | 0.0067 | 0.0125 | 0.0184 | 0.0274 | 0.0365 | 45% |
| Sn–Te | 3.105 | 1 | 0.0035 | 0.0072 | 0.0134 | 0.0198 | 0.0296 | 0.0393 | 43% |
| Sn–Te | 3.114 | 1 | 0.0033 | 0.0065 | 0.0120 | 0.0177 | 0.0264 | 0.0351 | 47% |
| Sn–Te | 3.115 | 1 | 0.0033 | 0.0065 | 0.0120 | 0.0177 | 0.0264 | 0.0351 | 46% |
| Sn–Te | 3.118 | 1 | 0.0032 | 0.0061 | 0.0112 | 0.0165 | 0.0245 | 0.0326 | 46% |
| Sn–Te | 3.124 | 1 | 0.0032 | 0.0062 | 0.0114 | 0.0168 | 0.0251 | 0.0334 | 46% |
| Sn–Te | 3.132 | 1 | 0.0034 | 0.0069 | 0.0128 | 0.0189 | 0.0282 | 0.0375 | 46% |
| Sn–Te | 3.133 | 1 | 0.0034 | 0.0069 | 0.0129 | 0.0190 | 0.0284 | 0.0377 | 46% |
| Sn–Te | 3.151 | 1 | 0.0036 | 0.0075 | 0.0140 | 0.0207 | 0.0308 | 0.0410 | 41% |
| Sn–Te | 3.152 | 1 | 0.0036 | 0.0075 | 0.0140 | 0.0207 | 0.0308 | 0.0410 | 42% |
| Sn–Te | 3.153 | 1 | 0.0030 | 0.0059 | 0.0108 | 0.0159 | 0.0237 | 0.0316 | 53% |
| Sn–Te | 3.154 | 1 | 0.0033 | 0.0065 | 0.0121 | 0.0179 | 0.0266 | 0.0354 | 43% |
| Sn–Te | 3.159 | 1 | 0.0033 | 0.0065 | 0.0121 | 0.0179 | 0.0267 | 0.0356 | 41% |
| Sn–Te | 3.166 | 1 | 0.0035 | 0.0072 | 0.0135 | 0.0199 | 0.0297 | 0.0395 | 42% |
| Sn–Te | 3.167 | 1 | 0.0035 | 0.0073 | 0.0136 | 0.0201 | 0.0299 | 0.0398 | 42% |
| Sn–Te | 3.170 | 1 | 0.0033 | 0.0064 | 0.0119 | 0.0175 | 0.0261 | 0.0347 | 43% |
| Sn–Te | 3.173 | 1 | 0.0037 | 0.0077 | 0.0145 | 0.0215 | 0.0321 | 0.0427 | 38% |
| Sn–Te | 3.173 | 1 | 0.0037 | 0.0077 | 0.0145 | 0.0215 | 0.0321 | 0.0427 | 38% |
| Sn–Te | 3.176 | 1 | 0.0033 | 0.0065 | 0.0120 | 0.0178 | 0.0265 | 0.0353 | 43% |
| Sn–Te | 3.182 | 1 | 0.0036 | 0.0075 | 0.0140 | 0.0208 | 0.0310 | 0.0412 | 40% |
| Sn–Te | 3.183 | 1 | 0.0036 | 0.0075 | 0.0141 | 0.0208 | 0.0311 | 0.0413 | 39% |
| Sn–Te | 3.189 | 1 | 0.0030 | 0.0055 | 0.0101 | 0.0149 | 0.0222 | 0.0295 | 52% |
| Sn–Te | 3.190 | 1 | 0.0034 | 0.0070 | 0.0130 | 0.0193 | 0.0287 | 0.0382 | 40% |
| Sn–Te | 3.196 | 1 | 0.0030 | 0.0055 | 0.0101 | 0.0148 | 0.0221 | 0.0293 | 53% |
| Sn–Te | 3.197 | 1 | 0.0035 | 0.0070 | 0.0131 | 0.0194 | 0.0290 | 0.0385 | 38% |
| Sn–Te | 3.207 | 1 | 0.0038 | 0.0082 | 0.0155 | 0.0230 | 0.0343 | 0.0457 | 34% |
| Sn–Te | 3.214 | 1 | 0.0033 | 0.0063 | 0.0117 | 0.0172 | 0.0256 | 0.0341 | 43% |
| Sn–Te | 3.214 | 1 | 0.0037 | 0.0080 | 0.0151 | 0.0224 | 0.0334 | 0.0444 | 33% |
| Sn–Te | 3.219 | 1 | 0.0033 | 0.0063 | 0.0116 | 0.0172 | 0.0256 | 0.0340 | 42% |
| Sn–Te | 3.226 | 1 | 0.0038 | 0.0083 | 0.0156 | 0.0231 | 0.0344 | 0.0458 | 34% |
| Sn–Te | 3.237 | 1 | 0.0043 | 0.0102 | 0.0195 | 0.0290 | 0.0433 | 0.0577 | 24% |
| Sn–Te | 3.239 | 1 | 0.0038 | 0.0084 | 0.0158 | 0.0234 | 0.0349 | 0.0464 | 31% |
| Sn–Te | 3.239 | 1 | 0.0042 | 0.0098 | 0.0187 | 0.0278 | 0.0415 | 0.0553 | 24% |
| Sn–Te | 3.253 | 1 | 0.0031 | 0.0059 | 0.0109 | 0.0161 | 0.0239 | 0.0318 | 49% |
| Sn–Te | 3.259 | 1 | 0.0031 | 0.0060 | 0.0110 | 0.0163 | 0.0243 | 0.0323 | 49% |
| Sn–Te | 3.283 | 1 | 0.0028 | 0.0051 | 0.0094 | 0.0138 | 0.0205 | 0.0272 | 53% |
| Sn–Te | 3.302 | 1 | 0.0031 | 0.0058 | 0.0107 | 0.0158 | 0.0236 | 0.0314 | 48% |
| Sn–Te | 3.351 | 1 | 0.0033 | 0.0068 | 0.0127 | 0.0188 | 0.0280 | 0.0372 | 40% |
| Sn–Te | 3.357 | 1 | 0.0034 | 0.0069 | 0.0129 | 0.0191 | 0.0285 | 0.0379 | 39% |
| Te–Te | 2.863 | 1 | 0.0022 | 0.0033 | 0.0058 | 0.0084 | 0.0125 | 0.0165 | 76% |
| Te–Te | 2.866 | 1 | 0.0022 | 0.0034 | 0.0058 | 0.0085 | 0.0125 | 0.0167 | 75% |
| Te–Te | 2.881 | 1 | 0.0022 | 0.0033 | 0.0056 | 0.0082 | 0.0121 | 0.0160 | 75% |
| Te–Te | 2.881 | 1 | 0.0022 | 0.0033 | 0.0057 | 0.0082 | 0.0122 | 0.0161 | 74% |
| Te–Te | 2.937 | 1 | 0.0025 | 0.0041 | 0.0072 | 0.0106 | 0.0157 | 0.0208 | 69% |
| Te–Te | 2.938 | 1 | 0.0025 | 0.0043 | 0.0077 | 0.0113 | 0.0168 | 0.0223 | 67% |
| Te–Te | 2.938 | 1 | 0.0025 | 0.0043 | 0.0077 | 0.0113 | 0.0167 | 0.0222 | 67% |
| Te–Te | 2.938 | 1 | 0.0025 | 0.0041 | 0.0072 | 0.0106 | 0.0157 | 0.0209 | 67% |
| Te–Te | 3.029 | 1 | 0.0029 | 0.0052 | 0.0096 | 0.0141 | 0.0210 | 0.0279 | 67% |
| Te–Te | 3.035 | 1 | 0.0036 | 0.0080 | 0.0150 | 0.0222 | 0.0332 | 0.0442 | 54% |
| Te–Te | 3.037 | 1 | 0.0035 | 0.0078 | 0.0146 | 0.0217 | 0.0323 | 0.0430 | 53% |
| Te–Te | 3.130 | 1 | 0.0035 | 0.0076 | 0.0143 | 0.0211 | 0.0315 | 0.0419 | 53% |
| Te–Te | 3.131 | 1 | 0.0035 | 0.0077 | 0.0144 | 0.0214 | 0.0319 | 0.0425 | 53% |
| Te–Te | 3.199 | 1 | 0.0033 | 0.0068 | 0.0127 | 0.0188 | 0.0280 | 0.0372 | 41% |
| Te–Te | 3.199 | 1 | 0.0033 | 0.0068 | 0.0128 | 0.0189 | 0.0282 | 0.0375 | 38% |
| Te–Te | 3.223 | 1 | 0.0034 | 0.0075 | 0.0140 | 0.0208 | 0.0310 | 0.0413 | 34% |
| Te–Te | 3.224 | 1 | 0.0034 | 0.0074 | 0.0139 | 0.0206 | 0.0307 | 0.0409 | 36% |
| Te–Te | 3.233 | 1 | 0.0033 | 0.0067 | 0.0125 | 0.0185 | 0.0276 | 0.0367 | 38% |
| Te–Te | 3.235 | 1 | 0.0033 | 0.0067 | 0.0125 | 0.0184 | 0.0275 | 0.0366 | 40% |
| Te–Te | 3.247 | 1 | 0.0033 | 0.0069 | 0.0128 | 0.0190 | 0.0283 | 0.0377 | 36% |
| Te–Te | 3.248 | 1 | 0.0033 | 0.0068 | 0.0127 | 0.0189 | 0.0281 | 0.0374 | 38% |
| Te–Te | 3.304 | 1 | 0.0032 | 0.0064 | 0.0118 | 0.0175 | 0.0260 | 0.0346 | 37% |
| Te–Te | 3.304 | 1 | 0.0032 | 0.0064 | 0.0119 | 0.0175 | 0.0261 | 0.0348 | 39% |
| Te–Te | 3.336 | 1 | 0.0032 | 0.0066 | 0.0123 | 0.0182 | 0.0271 | 0.0361 | 36% |
| Te–Te | 3.338 | 1 | 0.0032 | 0.0066 | 0.0123 | 0.0182 | 0.0271 | 0.0360 | 34% |
| Te–Te | 3.369 | 1 | 0.0033 | 0.0069 | 0.0128 | 0.0189 | 0.0282 | 0.0376 | 36% |
| Te–Te | 3.369 | 1 | 0.0033 | 0.0069 | 0.0129 | 0.0191 | 0.0284 | 0.0378 | 34% |
| Te–Te | 3.372 | 1 | 0.0031 | 0.0063 | 0.0118 | 0.0174 | 0.0259 | 0.0345 | 36% |
| Te–Te | 3.373 | 1 | 0.0031 | 0.0064 | 0.0118 | 0.0175 | 0.0260 | 0.0346 | 34% |
| Te–Te | 3.460 | 1 | 0.0042 | 0.0102 | 0.0195 | 0.0290 | 0.0433 | 0.0577 | 29% |
| Te–Pb | 3.070 | 1 | 0.0023 | 0.0041 | 0.0076 | 0.0111 | 0.0165 | 0.0220 | 71% |
| Te–Pb | 3.070 | 1 | 0.0023 | 0.0041 | 0.0075 | 0.0110 | 0.0164 | 0.0218 | 71% |
| Te–Pb | 3.095 | 1 | 0.0024 | 0.0045 | 0.0083 | 0.0122 | 0.0182 | 0.0241 | 68% |
| Te–Pb | 3.099 | 1 | 0.0024 | 0.0046 | 0.0084 | 0.0124 | 0.0185 | 0.0246 | 68% |
| Te–Pb | 3.102 | 1 | 0.0025 | 0.0050 | 0.0093 | 0.0137 | 0.0204 | 0.0271 | 69% |
| Te–Pb | 3.104 | 1 | 0.0025 | 0.0051 | 0.0095 | 0.0140 | 0.0208 | 0.0277 | 69% |
| Te–Pb | 3.196 | 1 | 0.0026 | 0.0055 | 0.0103 | 0.0152 | 0.0226 | 0.0301 | 64% |
| Te–Pb | 3.203 | 1 | 0.0027 | 0.0060 | 0.0112 | 0.0166 | 0.0248 | 0.0330 | 66% |
| Te–Pb | 3.267 | 1 | 0.0040 | 0.0110 | 0.0213 | 0.0318 | 0.0475 | 0.0633 | 40% |
| Te–Pb | 3.358 | 1 | 0.0032 | 0.0075 | 0.0143 | 0.0212 | 0.0316 | 0.0421 | 47% |
| Te–Pb | 3.361 | 1 | 0.0032 | 0.0075 | 0.0142 | 0.0211 | 0.0315 | 0.0420 | 46% |
| Te–Pb | 3.424 | 1 | 0.0034 | 0.0087 | 0.0166 | 0.0246 | 0.0368 | 0.0490 | 37% |
| Te–Pb | 3.425 | 1 | 0.0044 | 0.0128 | 0.0249 | 0.0371 | 0.0555 | 0.0739 | 32% |
| Te–Pb | 3.427 | 1 | 0.0034 | 0.0086 | 0.0164 | 0.0243 | 0.0364 | 0.0484 | 37% |
| Te–Pb | 3.437 | 1 | 0.0034 | 0.0086 | 0.0164 | 0.0244 | 0.0365 | 0.0486 | 39% |
| Te–Pb | 3.439 | 1 | 0.0034 | 0.0085 | 0.0163 | 0.0242 | 0.0361 | 0.0481 | 39% |
| Te–Pb | 3.530 | 1 | 0.0043 | 0.0126 | 0.0245 | 0.0365 | 0.0546 | 0.0727 | 27% |
| Te–Pb | 3.538 | 1 | 0.0041 | 0.0119 | 0.0231 | 0.0344 | 0.0514 | 0.0685 | 25% |
| Te–Pb | 3.608 | 1 | 0.0040 | 0.0113 | 0.0218 | 0.0324 | 0.0485 | 0.0646 | 26% |
| Te–Pb | 3.616 | 1 | 0.0038 | 0.0105 | 0.0203 | 0.0303 | 0.0453 | 0.0603 | 25% |
| Te–Pb | 3.860 | 1 | 0.0046 | 0.0135 | 0.0263 | 0.0393 | 0.0587 | 0.0782 | 19% |
| Te–Pb | 3.875 | 1 | 0.0041 | 0.0114 | 0.0220 | 0.0328 | 0.0490 | 0.0653 | 21% |
| Te–Pb | 3.879 | 1 | 0.0043 | 0.0123 | 0.0239 | 0.0357 | 0.0534 | 0.0711 | 21% |
| Te–Pb | 3.881 | 1 | 0.0047 | 0.0141 | 0.0274 | 0.0409 | 0.0613 | 0.0816 | 17% |
| Te–Pb | 3.897 | 1 | 0.0048 | 0.0147 | 0.0287 | 0.0428 | 0.0641 | 0.0854 | 7% |
| Te–Pb | 3.916 | 1 | 0.0061 | 0.0206 | 0.0404 | 0.0604 | 0.0905 | 0.1205 | −10% |

Where a shell is narrow, a measurement sees its thermal σ² and the static variance of its lengths added together. By kind, and split at any gap of over 0.2 Å, these are:

| Pair | Contacts in the primitive cell | Mean length (Å) | Static variance (Å²) | Thermal σ² at 20 K (Å²) | At 300 K | Range of lengths (Å) | Range of σ² at 300 K |
| --- | --- | --- | --- | --- | --- | --- | --- |
| Sr–Te | 27 | 3.435 | 0.0325 | 0.0033 | 0.0161 | 3.241 to 3.880 | 0.0089 to 0.0343 |
| Sn–Te | 54 | 3.133 | 0.0141 | 0.0032 | 0.0171 | 2.839 to 3.357 | 0.0053 to 0.0290 |
| Te–Te | 30 | 3.155 | 0.0329 | 0.0031 | 0.0168 | 2.863 to 3.460 | 0.0082 to 0.0290 |
| Te–Pb from 3.07 Å | 20 | 3.318 | 0.0338 | 0.0032 | 0.0224 | 3.070 to 3.616 | 0.0110 to 0.0371 |
| Te–Pb from 3.86 Å | 6 | 3.885 | 0.0003 | 0.0047 | 0.0420 | 3.860 to 3.916 | 0.0328 to 0.0604 |

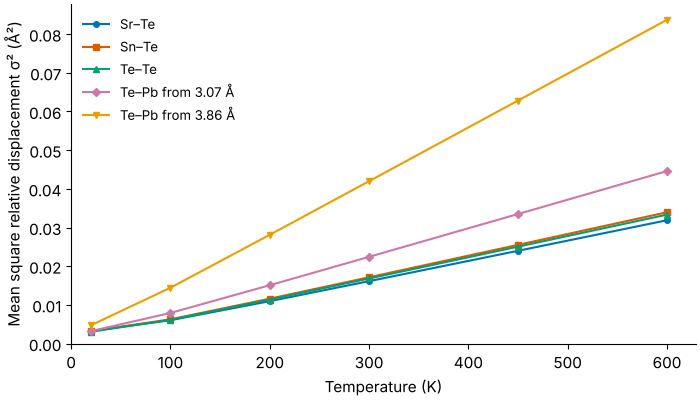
The mean σ² of each kind of near contact in ordering F3-1. A stiff bond has a small value that rises slowly.

#### Pair distribution

Every pair within 13.5 Å adds a Gaussian of variance σ² at its distance. With ρᵢⱼ(r) the pairs of two elements per Å and per atom, each counted from both of its atoms, ρ the atoms per Å³ and w an element's weight, G(r) = Σ wᵢ·wⱼ·ρᵢⱼ(r)/(⟨w⟩²·r) − 4πr·ρ. Here ρ = 1/31.900. For X-rays w is taken as the atomic number, and for neutrons it is the natural element's scattering length in pymatgen's table. At 300 K, in 1/Å²:

| r (Å) | X-rays | neutrons |
| --- | --- | --- |
| 1.20 | −0.47 | −0.47 |
| 1.30 | −0.51 | −0.51 |
| 1.40 | −0.55 | −0.55 |
| 1.50 | −0.59 | −0.59 |
| 1.60 | −0.63 | −0.63 |
| 1.70 | −0.67 | −0.67 |
| 1.80 | −0.71 | −0.71 |
| 1.90 | −0.75 | −0.75 |
| 2.00 | −0.79 | −0.79 |
| 2.10 | −0.83 | −0.83 |
| 2.20 | −0.87 | −0.87 |
| 2.30 | −0.91 | −0.91 |
| 2.40 | −0.95 | −0.95 |
| 2.50 | −0.98 | −0.98 |
| 2.60 | −1.01 | −1.02 |
| 2.70 | −0.91 | −0.92 |
| 2.80 | −0.27 | −0.32 |
| 2.90 | 0.50 | 0.41 |
| 3.00 | 1.09 | 0.98 |
| 3.10 | 1.84 | 1.76 |
| 3.20 | 2.16 | 2.22 |
| 3.30 | 1.70 | 1.85 |
| 3.40 | 0.75 | 0.87 |
| 3.50 | −0.06 | 0.04 |
| 3.60 | −0.58 | −0.51 |
| 3.70 | −0.89 | −0.85 |
| 3.80 | −1.02 | −1.02 |
| 3.90 | −1.01 | −1.03 |
| 4.00 | −0.80 | −0.85 |
| 4.10 | −0.22 | −0.32 |
| 4.20 | 0.83 | 0.67 |
| 4.30 | 2.08 | 1.90 |
| 4.40 | 2.85 | 2.70 |
| 4.50 | 2.53 | 2.42 |
| 4.60 | 1.29 | 1.24 |
| 4.70 | −0.03 | −0.01 |
| 4.80 | −0.86 | −0.77 |
| 4.90 | −1.21 | −1.10 |
| 5.00 | −1.25 | −1.17 |
| 5.10 | −1.10 | −1.07 |
| 5.20 | −0.78 | −0.80 |
| 5.30 | −0.42 | −0.46 |
| 5.40 | −0.19 | −0.21 |
| 5.50 | −0.21 | −0.18 |
| 5.60 | −0.45 | −0.36 |
| 5.70 | −0.75 | −0.62 |
| 5.80 | −0.93 | −0.80 |
| 5.90 | −0.92 | −0.84 |
| 6.00 | −0.65 | −0.64 |
| 6.10 | −0.15 | −0.20 |
| 6.20 | 0.29 | 0.24 |
| 6.30 | 0.23 | 0.21 |
| 6.40 | −0.36 | −0.35 |
| 6.50 | −0.90 | −0.90 |
| 6.60 | −0.91 | −0.94 |
| 6.70 | −0.38 | −0.43 |
| 6.80 | 0.51 | 0.42 |
| 6.90 | 1.50 | 1.41 |
| 7.00 | 2.19 | 2.14 |
| 7.10 | 2.10 | 2.11 |
| 7.20 | 1.28 | 1.31 |
| 7.30 | 0.39 | 0.41 |
| 7.40 | 0.08 | 0.05 |
| 7.50 | 0.48 | 0.38 |
| 7.60 | 1.14 | 0.99 |
| 7.70 | 1.42 | 1.29 |
| 7.80 | 1.05 | 1.00 |
| 7.90 | 0.36 | 0.40 |
| 8.00 | −0.24 | −0.14 |

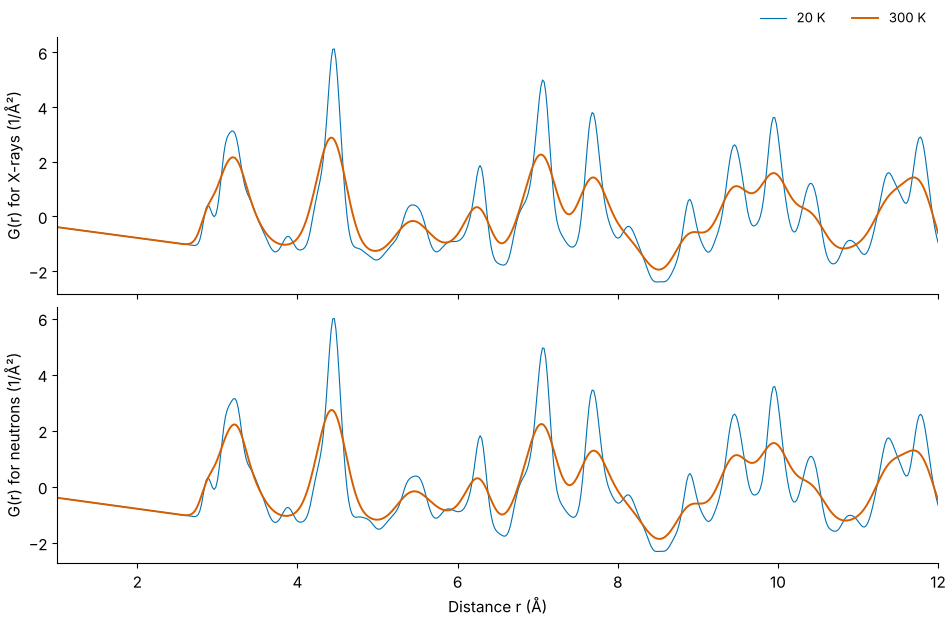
The reduced pair distribution function of ordering F3-1 at 20 and 300 K, weighted for X-rays and for neutrons. The peaks' widths come from harmonic vibration alone, with no instrument's blur.

#### Kinetic energies and isotopes

An atom's kinetic energy K is half of its share of every mode's energy, and its mean force constant is its mass times its mean square angular frequency. K exceeds the classical 3kT/2 by an amount that, when hot, goes as the force constant over the mass, so among one element's sites the stiffest draws the heavy isotopes most. Modes too soft to count elsewhere are given their classical energy here. For a nominal isotope one unit heavier than the element's mean mass m, whether or not it has one, ln β = (K/kT − 3/2)/(m + 1), to first order in the mass. For the first site below at 300 K that is (39.703/25.852 − 1.5)/(87.62 + 1) = 0.40×10⁻³. Between two phases at equilibrium the difference of their 1000 ln β is the vibrational part of the fractionation, per thousand. In the heaviest elements the nucleus's size matters more.

| Element | Atoms | Nearest neighbour (Å) | K at 20 K (meV) | K at 300 K | K at 600 K | Force constant (N/m) | 1000 ln β at 300 K | At 600 K |
| --- | --- | --- | --- | --- | --- | --- | --- | --- |
| Sr | 1 | 3.241 | 9.923 | 39.703 | 78.021 | 65 | 0.40 | 0.10 |
| Sr | 1 | 3.259 | 9.930 | 39.703 | 78.020 | 65 | 0.40 | 0.10 |
| Sr | 1 | 3.259 | 9.946 | 39.706 | 78.022 | 65 | 0.40 | 0.10 |
| Sn | 1 | 2.852 | 7.786 | 39.388 | 77.862 | 58 | 0.20 | 0.05 |
| Sn | 1 | 2.878 | 7.765 | 39.374 | 77.855 | 56 | 0.19 | 0.05 |
| Sn | 1 | 3.041 | 7.443 | 39.296 | 77.816 | 49 | 0.17 | 0.04 |
| Sn | 1 | 2.839 | 7.896 | 39.425 | 77.881 | 61 | 0.21 | 0.05 |
| Sn | 1 | 2.894 | 7.620 | 39.347 | 77.842 | 54 | 0.18 | 0.05 |
| Sn | 1 | 3.029 | 7.473 | 39.302 | 77.819 | 49 | 0.17 | 0.04 |
| Sn | 1 | 2.855 | 7.788 | 39.386 | 77.862 | 58 | 0.20 | 0.05 |
| Sn | 1 | 2.893 | 7.628 | 39.349 | 77.843 | 54 | 0.18 | 0.05 |
| Sn | 1 | 3.001 | 7.401 | 39.295 | 77.815 | 49 | 0.17 | 0.04 |
| Te | 1 | 2.878 | 8.576 | 39.472 | 77.904 | 71 | 0.21 | 0.05 |
| Te | 1 | 2.839 | 9.072 | 39.581 | 77.959 | 82 | 0.24 | 0.06 |
| Te | 1 | 3.035 | 7.342 | 39.266 | 77.801 | 50 | 0.15 | 0.04 |
| Te | 1 | 3.083 | 7.795 | 39.326 | 77.831 | 56 | 0.16 | 0.04 |
| Te | 1 | 3.041 | 7.562 | 39.296 | 77.816 | 53 | 0.16 | 0.04 |
| Te | 1 | 2.866 | 7.883 | 39.356 | 77.846 | 59 | 0.17 | 0.04 |
| Te | 1 | 2.881 | 7.756 | 39.364 | 77.850 | 60 | 0.18 | 0.04 |
| Te | 1 | 2.938 | 8.082 | 39.389 | 77.863 | 62 | 0.18 | 0.05 |
| Te | 1 | 2.938 | 7.975 | 39.369 | 77.852 | 60 | 0.18 | 0.04 |
| Te | 1 | 2.894 | 8.652 | 39.481 | 77.909 | 71 | 0.21 | 0.05 |
| Te | 1 | 2.855 | 9.204 | 39.604 | 77.971 | 84 | 0.25 | 0.06 |
| Te | 1 | 3.114 | 7.412 | 39.268 | 77.802 | 50 | 0.15 | 0.04 |
| Te | 1 | 3.029 | 7.837 | 39.337 | 77.836 | 57 | 0.17 | 0.04 |
| Te | 1 | 3.029 | 7.624 | 39.306 | 77.821 | 54 | 0.16 | 0.04 |
| Te | 1 | 2.863 | 7.892 | 39.358 | 77.847 | 59 | 0.17 | 0.04 |
| Te | 1 | 2.863 | 8.324 | 39.465 | 77.901 | 70 | 0.21 | 0.05 |
| Te | 1 | 2.937 | 7.600 | 39.310 | 77.823 | 54 | 0.16 | 0.04 |
| Te | 1 | 2.937 | 7.867 | 39.359 | 77.847 | 59 | 0.17 | 0.04 |
| Te | 1 | 2.893 | 8.677 | 39.485 | 77.911 | 72 | 0.21 | 0.05 |
| Te | 1 | 2.852 | 9.212 | 39.605 | 77.971 | 84 | 0.25 | 0.06 |
| Te | 1 | 3.037 | 7.405 | 39.273 | 77.804 | 50 | 0.15 | 0.04 |
| Te | 1 | 3.087 | 7.796 | 39.326 | 77.831 | 56 | 0.16 | 0.04 |
| Te | 1 | 3.001 | 7.758 | 39.328 | 77.832 | 56 | 0.17 | 0.04 |
| Te | 1 | 2.881 | 8.755 | 39.504 | 77.921 | 74 | 0.22 | 0.05 |
| Te | 1 | 2.881 | 7.741 | 39.362 | 77.849 | 59 | 0.18 | 0.04 |
| Te | 1 | 2.938 | 7.590 | 39.308 | 77.822 | 54 | 0.16 | 0.04 |
| Te | 1 | 2.938 | 8.004 | 39.373 | 77.854 | 60 | 0.18 | 0.04 |
| Pb | 1 | 3.070 | 5.150 | 39.023 | 77.679 | 40 | 0.05 | 0.01 |
| Pb | 1 | 3.095 | 5.069 | 39.011 | 77.673 | 38 | 0.04 | 0.01 |
| Pb | 1 | 3.070 | 5.228 | 39.031 | 77.683 | 42 | 0.05 | 0.01 |

### Ordering F3-48

The phonons are the learned potential's, from a supercell of 1260 atoms and a mesh of 18×6×4 wave vectors. Distances are those of its static structure, with no thermal expansion.

#### Near contacts

Each row is a set of contacts that symmetry makes equal, in the first shell of its two elements. Two elements are listed if their shortest distance is within 1.25 times the larger of their nearest-neighbour distances. A shell ends at the widest gap in their distances that begins within 1.35 times the shortest. σ² is in Å². The last column is the share of the two atoms' separate motion at 300 K that their moving together removes.

| Pair | Length (Å) | In the primitive cell | σ² at 20 K | σ² at 100 K | σ² at 200 K | σ² at 300 K | σ² at 450 K | σ² at 600 K | Correlation |
| --- | --- | --- | --- | --- | --- | --- | --- | --- | --- |
| Sr–Te | 3.238 | 1 | 0.0025 | 0.0036 | 0.0061 | 0.0089 | 0.0131 | 0.0174 | 64% |
| Sr–Te | 3.253 | 1 | 0.0026 | 0.0038 | 0.0064 | 0.0093 | 0.0138 | 0.0182 | 62% |
| Sr–Te | 3.260 | 1 | 0.0026 | 0.0038 | 0.0065 | 0.0095 | 0.0140 | 0.0186 | 63% |
| Sr–Te | 3.266 | 1 | 0.0026 | 0.0039 | 0.0067 | 0.0097 | 0.0144 | 0.0191 | 63% |
| Sr–Te | 3.267 | 1 | 0.0026 | 0.0038 | 0.0065 | 0.0094 | 0.0139 | 0.0185 | 62% |
| Sr–Te | 3.269 | 1 | 0.0026 | 0.0038 | 0.0066 | 0.0096 | 0.0142 | 0.0188 | 60% |
| Sr–Te | 3.273 | 1 | 0.0027 | 0.0040 | 0.0068 | 0.0099 | 0.0147 | 0.0195 | 62% |
| Sr–Te | 3.277 | 1 | 0.0026 | 0.0039 | 0.0068 | 0.0098 | 0.0146 | 0.0193 | 62% |
| Sr–Te | 3.281 | 1 | 0.0027 | 0.0041 | 0.0070 | 0.0103 | 0.0152 | 0.0201 | 62% |
| Sr–Te | 3.303 | 1 | 0.0028 | 0.0042 | 0.0073 | 0.0107 | 0.0158 | 0.0210 | 59% |
| Sr–Te | 3.309 | 1 | 0.0028 | 0.0044 | 0.0076 | 0.0111 | 0.0165 | 0.0219 | 59% |
| Sr–Te | 3.325 | 1 | 0.0029 | 0.0045 | 0.0079 | 0.0116 | 0.0172 | 0.0228 | 58% |
| Sr–Te | 3.415 | 1 | 0.0032 | 0.0056 | 0.0101 | 0.0148 | 0.0219 | 0.0291 | 54% |
| Sr–Te | 3.429 | 1 | 0.0033 | 0.0058 | 0.0106 | 0.0155 | 0.0231 | 0.0307 | 50% |
| Sr–Te | 3.429 | 1 | 0.0033 | 0.0058 | 0.0105 | 0.0155 | 0.0230 | 0.0306 | 52% |
| Sr–Te | 3.451 | 1 | 0.0032 | 0.0058 | 0.0104 | 0.0153 | 0.0228 | 0.0303 | 50% |
| Sr–Te | 3.486 | 1 | 0.0034 | 0.0063 | 0.0114 | 0.0168 | 0.0249 | 0.0332 | 48% |
| Sr–Te | 3.497 | 1 | 0.0036 | 0.0068 | 0.0125 | 0.0184 | 0.0273 | 0.0363 | 45% |
| Sr–Te | 3.513 | 1 | 0.0036 | 0.0070 | 0.0128 | 0.0189 | 0.0281 | 0.0373 | 42% |
| Sr–Te | 3.560 | 1 | 0.0039 | 0.0078 | 0.0146 | 0.0215 | 0.0321 | 0.0427 | 38% |
| Sr–Te | 3.568 | 1 | 0.0039 | 0.0080 | 0.0149 | 0.0220 | 0.0327 | 0.0436 | 35% |
| Sr–Te | 3.572 | 1 | 0.0039 | 0.0081 | 0.0150 | 0.0222 | 0.0331 | 0.0441 | 35% |
| Sr–Te | 3.578 | 1 | 0.0038 | 0.0075 | 0.0139 | 0.0206 | 0.0306 | 0.0407 | 38% |
| Sr–Te | 3.585 | 1 | 0.0040 | 0.0083 | 0.0154 | 0.0228 | 0.0340 | 0.0452 | 35% |
| Sr–Te | 3.724 | 1 | 0.0048 | 0.0113 | 0.0214 | 0.0317 | 0.0474 | 0.0631 | 12% |
| Sr–Te | 3.758 | 1 | 0.0047 | 0.0112 | 0.0213 | 0.0316 | 0.0471 | 0.0627 | 13% |
| Sr–Te | 3.844 | 1 | 0.0050 | 0.0121 | 0.0232 | 0.0344 | 0.0514 | 0.0684 | 8% |
| Sn–Te | 2.838 | 1 | 0.0018 | 0.0023 | 0.0037 | 0.0053 | 0.0078 | 0.0103 | 82% |
| Sn–Te | 2.851 | 1 | 0.0018 | 0.0024 | 0.0039 | 0.0055 | 0.0081 | 0.0107 | 81% |
| Sn–Te | 2.851 | 1 | 0.0018 | 0.0024 | 0.0039 | 0.0055 | 0.0081 | 0.0108 | 82% |
| Sn–Te | 2.897 | 1 | 0.0020 | 0.0028 | 0.0047 | 0.0067 | 0.0099 | 0.0131 | 80% |
| Sn–Te | 2.909 | 1 | 0.0021 | 0.0029 | 0.0049 | 0.0071 | 0.0104 | 0.0138 | 78% |
| Sn–Te | 2.983 | 1 | 0.0027 | 0.0046 | 0.0082 | 0.0121 | 0.0179 | 0.0238 | 73% |
| Sn–Te | 2.992 | 1 | 0.0026 | 0.0042 | 0.0074 | 0.0108 | 0.0161 | 0.0213 | 72% |
| Sn–Te | 3.017 | 1 | 0.0027 | 0.0044 | 0.0079 | 0.0116 | 0.0172 | 0.0229 | 70% |
| Sn–Te | 3.019 | 1 | 0.0031 | 0.0060 | 0.0110 | 0.0162 | 0.0241 | 0.0321 | 58% |
| Sn–Te | 3.020 | 1 | 0.0027 | 0.0046 | 0.0082 | 0.0121 | 0.0179 | 0.0238 | 69% |
| Sn–Te | 3.041 | 1 | 0.0028 | 0.0048 | 0.0086 | 0.0126 | 0.0187 | 0.0248 | 62% |
| Sn–Te | 3.046 | 1 | 0.0028 | 0.0048 | 0.0087 | 0.0128 | 0.0191 | 0.0253 | 63% |
| Sn–Te | 3.048 | 1 | 0.0030 | 0.0055 | 0.0100 | 0.0147 | 0.0219 | 0.0292 | 58% |
| Sn–Te | 3.055 | 1 | 0.0027 | 0.0045 | 0.0082 | 0.0120 | 0.0178 | 0.0236 | 72% |
| Sn–Te | 3.067 | 1 | 0.0037 | 0.0082 | 0.0155 | 0.0229 | 0.0342 | 0.0455 | 49% |
| Sn–Te | 3.068 | 1 | 0.0029 | 0.0051 | 0.0093 | 0.0137 | 0.0204 | 0.0271 | 57% |
| Sn–Te | 3.069 | 1 | 0.0032 | 0.0061 | 0.0113 | 0.0167 | 0.0249 | 0.0331 | 52% |
| Sn–Te | 3.073 | 1 | 0.0033 | 0.0067 | 0.0124 | 0.0183 | 0.0272 | 0.0362 | 52% |
| Sn–Te | 3.087 | 1 | 0.0030 | 0.0056 | 0.0102 | 0.0151 | 0.0224 | 0.0298 | 53% |
| Sn–Te | 3.104 | 1 | 0.0037 | 0.0080 | 0.0151 | 0.0223 | 0.0333 | 0.0443 | 42% |
| Sn–Te | 3.104 | 1 | 0.0031 | 0.0058 | 0.0107 | 0.0157 | 0.0234 | 0.0311 | 53% |
| Sn–Te | 3.114 | 1 | 0.0032 | 0.0060 | 0.0110 | 0.0162 | 0.0242 | 0.0322 | 52% |
| Sn–Te | 3.118 | 1 | 0.0031 | 0.0059 | 0.0108 | 0.0160 | 0.0238 | 0.0316 | 51% |
| Sn–Te | 3.118 | 1 | 0.0029 | 0.0055 | 0.0101 | 0.0149 | 0.0222 | 0.0295 | 56% |
| Sn–Te | 3.121 | 1 | 0.0032 | 0.0061 | 0.0113 | 0.0167 | 0.0249 | 0.0331 | 53% |
| Sn–Te | 3.123 | 1 | 0.0034 | 0.0068 | 0.0127 | 0.0188 | 0.0280 | 0.0373 | 50% |
| Sn–Te | 3.125 | 1 | 0.0034 | 0.0067 | 0.0125 | 0.0185 | 0.0276 | 0.0367 | 49% |
| Sn–Te | 3.132 | 1 | 0.0032 | 0.0062 | 0.0115 | 0.0169 | 0.0252 | 0.0336 | 52% |
| Sn–Te | 3.132 | 1 | 0.0036 | 0.0076 | 0.0142 | 0.0210 | 0.0313 | 0.0417 | 53% |
| Sn–Te | 3.140 | 1 | 0.0032 | 0.0062 | 0.0115 | 0.0170 | 0.0253 | 0.0336 | 48% |
| Sn–Te | 3.156 | 1 | 0.0031 | 0.0058 | 0.0107 | 0.0158 | 0.0235 | 0.0313 | 50% |
| Sn–Te | 3.159 | 1 | 0.0032 | 0.0061 | 0.0113 | 0.0167 | 0.0249 | 0.0331 | 48% |
| Sn–Te | 3.168 | 1 | 0.0035 | 0.0072 | 0.0135 | 0.0199 | 0.0297 | 0.0395 | 44% |
| Sn–Te | 3.174 | 1 | 0.0035 | 0.0073 | 0.0137 | 0.0202 | 0.0302 | 0.0402 | 44% |
| Sn–Te | 3.194 | 1 | 0.0031 | 0.0056 | 0.0103 | 0.0152 | 0.0227 | 0.0302 | 54% |
| Sn–Te | 3.195 | 1 | 0.0031 | 0.0056 | 0.0103 | 0.0152 | 0.0226 | 0.0300 | 53% |
| Sn–Te | 3.213 | 1 | 0.0032 | 0.0061 | 0.0113 | 0.0167 | 0.0249 | 0.0331 | 46% |
| Sn–Te | 3.220 | 1 | 0.0034 | 0.0068 | 0.0126 | 0.0186 | 0.0278 | 0.0370 | 42% |
| Sn–Te | 3.238 | 1 | 0.0042 | 0.0098 | 0.0186 | 0.0276 | 0.0412 | 0.0548 | 30% |
| Sn–Te | 3.240 | 1 | 0.0048 | 0.0125 | 0.0240 | 0.0357 | 0.0533 | 0.0710 | 20% |
| Sn–Te | 3.251 | 1 | 0.0031 | 0.0061 | 0.0113 | 0.0167 | 0.0249 | 0.0331 | 49% |
| Sn–Te | 3.257 | 1 | 0.0039 | 0.0084 | 0.0159 | 0.0236 | 0.0352 | 0.0469 | 33% |
| Sn–Te | 3.257 | 1 | 0.0031 | 0.0061 | 0.0113 | 0.0167 | 0.0249 | 0.0331 | 49% |
| Sn–Te | 3.263 | 1 | 0.0039 | 0.0086 | 0.0163 | 0.0242 | 0.0361 | 0.0481 | 35% |
| Sn–Te | 3.293 | 1 | 0.0037 | 0.0080 | 0.0151 | 0.0224 | 0.0334 | 0.0445 | 34% |
| Sn–Te | 3.294 | 1 | 0.0043 | 0.0105 | 0.0200 | 0.0298 | 0.0445 | 0.0593 | 23% |
| Sn–Te | 3.368 | 1 | 0.0038 | 0.0083 | 0.0157 | 0.0233 | 0.0348 | 0.0463 | 42% |
| Sn–Te | 3.372 | 1 | 0.0035 | 0.0075 | 0.0141 | 0.0209 | 0.0312 | 0.0416 | 36% |
| Sn–Te | 3.377 | 1 | 0.0038 | 0.0085 | 0.0160 | 0.0238 | 0.0355 | 0.0472 | 40% |
| Sn–Te | 3.400 | 1 | 0.0036 | 0.0077 | 0.0144 | 0.0214 | 0.0319 | 0.0424 | 37% |
| Sn–Te | 3.412 | 1 | 0.0052 | 0.0139 | 0.0269 | 0.0400 | 0.0599 | 0.0797 | 20% |
| Sn–Te | 3.504 | 1 | 0.0042 | 0.0101 | 0.0192 | 0.0285 | 0.0426 | 0.0567 | 31% |
| Sn–Te | 3.518 | 1 | 0.0048 | 0.0131 | 0.0252 | 0.0376 | 0.0562 | 0.0748 | 21% |
| Sn–Te | 3.565 | 1 | 0.0042 | 0.0102 | 0.0194 | 0.0288 | 0.0431 | 0.0573 | 24% |
| Sn–Te | 3.616 | 1 | 0.0043 | 0.0109 | 0.0209 | 0.0310 | 0.0463 | 0.0617 | 23% |
| Te–Te | 2.851 | 1 | 0.0021 | 0.0031 | 0.0053 | 0.0078 | 0.0115 | 0.0152 | 78% |
| Te–Te | 2.851 | 1 | 0.0021 | 0.0031 | 0.0054 | 0.0078 | 0.0115 | 0.0152 | 78% |
| Te–Te | 2.874 | 1 | 0.0021 | 0.0031 | 0.0053 | 0.0077 | 0.0114 | 0.0151 | 78% |
| Te–Te | 2.874 | 1 | 0.0021 | 0.0031 | 0.0053 | 0.0077 | 0.0114 | 0.0151 | 78% |
| Te–Te | 2.914 | 1 | 0.0023 | 0.0036 | 0.0064 | 0.0093 | 0.0138 | 0.0183 | 73% |
| Te–Te | 2.922 | 1 | 0.0024 | 0.0038 | 0.0068 | 0.0099 | 0.0147 | 0.0195 | 71% |
| Te–Te | 2.927 | 1 | 0.0025 | 0.0041 | 0.0072 | 0.0106 | 0.0157 | 0.0209 | 70% |
| Te–Te | 2.936 | 1 | 0.0025 | 0.0043 | 0.0077 | 0.0113 | 0.0167 | 0.0222 | 68% |
| Te–Te | 3.015 | 1 | 0.0032 | 0.0066 | 0.0123 | 0.0182 | 0.0272 | 0.0362 | 62% |
| Te–Te | 3.048 | 1 | 0.0036 | 0.0081 | 0.0152 | 0.0226 | 0.0337 | 0.0449 | 52% |
| Te–Te | 3.067 | 1 | 0.0031 | 0.0061 | 0.0113 | 0.0167 | 0.0248 | 0.0330 | 63% |
| Te–Te | 3.105 | 1 | 0.0034 | 0.0071 | 0.0134 | 0.0198 | 0.0295 | 0.0392 | 57% |
| Te–Te | 3.129 | 1 | 0.0034 | 0.0073 | 0.0138 | 0.0204 | 0.0304 | 0.0404 | 56% |
| Te–Te | 3.221 | 1 | 0.0033 | 0.0069 | 0.0129 | 0.0191 | 0.0285 | 0.0379 | 40% |
| Te–Te | 3.225 | 1 | 0.0033 | 0.0068 | 0.0126 | 0.0187 | 0.0278 | 0.0370 | 42% |
| Te–Te | 3.233 | 1 | 0.0035 | 0.0077 | 0.0144 | 0.0214 | 0.0319 | 0.0425 | 35% |
| Te–Te | 3.238 | 1 | 0.0032 | 0.0066 | 0.0123 | 0.0181 | 0.0270 | 0.0359 | 44% |
| Te–Te | 3.239 | 1 | 0.0034 | 0.0075 | 0.0141 | 0.0208 | 0.0311 | 0.0413 | 36% |
| Te–Te | 3.241 | 1 | 0.0032 | 0.0066 | 0.0123 | 0.0182 | 0.0271 | 0.0361 | 44% |
| Te–Te | 3.265 | 1 | 0.0033 | 0.0068 | 0.0126 | 0.0186 | 0.0278 | 0.0370 | 40% |
| Te–Te | 3.265 | 1 | 0.0033 | 0.0068 | 0.0126 | 0.0186 | 0.0278 | 0.0370 | 41% |
| Te–Te | 3.327 | 1 | 0.0032 | 0.0067 | 0.0125 | 0.0184 | 0.0275 | 0.0366 | 38% |
| Te–Te | 3.333 | 1 | 0.0033 | 0.0068 | 0.0128 | 0.0189 | 0.0281 | 0.0374 | 36% |
| Te–Te | 3.360 | 1 | 0.0032 | 0.0069 | 0.0129 | 0.0190 | 0.0284 | 0.0377 | 35% |
| Te–Te | 3.369 | 1 | 0.0032 | 0.0068 | 0.0127 | 0.0188 | 0.0281 | 0.0374 | 36% |
| Te–Te | 3.373 | 1 | 0.0032 | 0.0068 | 0.0127 | 0.0188 | 0.0281 | 0.0373 | 39% |
| Te–Te | 3.377 | 1 | 0.0033 | 0.0069 | 0.0128 | 0.0189 | 0.0282 | 0.0376 | 38% |
| Te–Te | 3.425 | 1 | 0.0033 | 0.0069 | 0.0130 | 0.0192 | 0.0286 | 0.0380 | 36% |
| Te–Te | 3.427 | 1 | 0.0032 | 0.0069 | 0.0128 | 0.0190 | 0.0283 | 0.0376 | 36% |
| Te–Te | 3.499 | 1 | 0.0042 | 0.0105 | 0.0202 | 0.0300 | 0.0448 | 0.0597 | 30% |
| Te–Pb | 2.956 | 1 | 0.0017 | 0.0026 | 0.0044 | 0.0065 | 0.0096 | 0.0127 | 79% |
| Te–Pb | 3.084 | 1 | 0.0023 | 0.0044 | 0.0080 | 0.0119 | 0.0176 | 0.0235 | 70% |
| Te–Pb | 3.085 | 1 | 0.0023 | 0.0041 | 0.0074 | 0.0109 | 0.0162 | 0.0215 | 68% |
| Te–Pb | 3.090 | 1 | 0.0025 | 0.0049 | 0.0090 | 0.0134 | 0.0199 | 0.0265 | 72% |
| Te–Pb | 3.184 | 1 | 0.0026 | 0.0055 | 0.0103 | 0.0152 | 0.0227 | 0.0302 | 65% |
| Te–Pb | 3.186 | 1 | 0.0028 | 0.0059 | 0.0111 | 0.0164 | 0.0245 | 0.0326 | 57% |
| Te–Pb | 3.188 | 1 | 0.0027 | 0.0057 | 0.0107 | 0.0158 | 0.0236 | 0.0314 | 53% |
| Te–Pb | 3.193 | 1 | 0.0028 | 0.0058 | 0.0108 | 0.0160 | 0.0239 | 0.0317 | 53% |
| Te–Pb | 3.194 | 1 | 0.0029 | 0.0061 | 0.0115 | 0.0170 | 0.0254 | 0.0338 | 55% |
| Te–Pb | 3.233 | 1 | 0.0029 | 0.0063 | 0.0118 | 0.0176 | 0.0262 | 0.0349 | 48% |
| Te–Pb | 3.239 | 1 | 0.0029 | 0.0063 | 0.0119 | 0.0177 | 0.0264 | 0.0351 | 48% |
| Te–Pb | 3.261 | 1 | 0.0031 | 0.0071 | 0.0134 | 0.0199 | 0.0297 | 0.0395 | 46% |
| Te–Pb | 3.265 | 1 | 0.0031 | 0.0071 | 0.0135 | 0.0200 | 0.0299 | 0.0398 | 47% |
| Te–Pb | 3.316 | 1 | 0.0026 | 0.0053 | 0.0099 | 0.0146 | 0.0218 | 0.0290 | 52% |
| Te–Pb | 3.329 | 1 | 0.0024 | 0.0047 | 0.0087 | 0.0128 | 0.0191 | 0.0254 | 57% |
| Te–Pb | 3.464 | 1 | 0.0034 | 0.0086 | 0.0165 | 0.0245 | 0.0366 | 0.0487 | 40% |
| Te–Pb | 3.517 | 1 | 0.0037 | 0.0097 | 0.0186 | 0.0277 | 0.0414 | 0.0552 | 33% |
| Te–Pb | 3.536 | 1 | 0.0041 | 0.0118 | 0.0229 | 0.0341 | 0.0511 | 0.0680 | 29% |
| Te–Pb | 3.637 | 1 | 0.0040 | 0.0111 | 0.0214 | 0.0319 | 0.0477 | 0.0635 | 24% |
| Te–Pb | 3.894 | 1 | 0.0052 | 0.0164 | 0.0320 | 0.0478 | 0.0716 | 0.0954 | 2% |
| Te–Pb | 3.916 | 1 | 0.0041 | 0.0117 | 0.0226 | 0.0338 | 0.0505 | 0.0673 | 22% |

Where a shell is narrow, a measurement sees its thermal σ² and the static variance of its lengths added together. By kind, and split at any gap of over 0.2 Å, these are:

| Pair | Contacts in the primitive cell | Mean length (Å) | Static variance (Å²) | Thermal σ² at 20 K (Å²) | At 300 K | Range of lengths (Å) | Range of σ² at 300 K |
| --- | --- | --- | --- | --- | --- | --- | --- |
| Sr–Te | 27 | 3.434 | 0.0285 | 0.0033 | 0.0164 | 3.238 to 3.844 | 0.0089 to 0.0344 |
| Sn–Te | 55 | 3.163 | 0.0295 | 0.0033 | 0.0185 | 2.838 to 3.616 | 0.0053 to 0.0400 |
| Te–Te | 30 | 3.164 | 0.0389 | 0.0031 | 0.0168 | 2.851 to 3.499 | 0.0077 to 0.0300 |
| Te–Pb from 2.96 Å | 19 | 3.261 | 0.0286 | 0.0029 | 0.0181 | 2.956 to 3.637 | 0.0065 to 0.0341 |
| Te–Pb from 3.89 Å | 2 | 3.905 | 0.0001 | 0.0047 | 0.0408 | 3.894 to 3.916 | 0.0338 to 0.0478 |

#### Pair distribution

Every pair within 13.5 Å adds a Gaussian of variance σ² at its distance. With ρᵢⱼ(r) the pairs of two elements per Å and per atom, each counted from both of its atoms, ρ the atoms per Å³ and w an element's weight, G(r) = Σ wᵢ·wⱼ·ρᵢⱼ(r)/(⟨w⟩²·r) − 4πr·ρ. Here ρ = 1/32.001. For X-rays w is taken as the atomic number, and for neutrons it is the natural element's scattering length in pymatgen's table. At 300 K, in 1/Å²:

| r (Å) | X-rays | neutrons |
| --- | --- | --- |
| 1.20 | −0.47 | −0.47 |
| 1.30 | −0.51 | −0.51 |
| 1.40 | −0.55 | −0.55 |
| 1.50 | −0.59 | −0.59 |
| 1.60 | −0.63 | −0.63 |
| 1.70 | −0.67 | −0.67 |
| 1.80 | −0.71 | −0.71 |
| 1.90 | −0.75 | −0.75 |
| 2.00 | −0.79 | −0.79 |
| 2.10 | −0.82 | −0.82 |
| 2.20 | −0.86 | −0.86 |
| 2.30 | −0.90 | −0.90 |
| 2.40 | −0.94 | −0.94 |
| 2.50 | −0.98 | −0.98 |
| 2.60 | −1.01 | −1.01 |
| 2.70 | −0.90 | −0.91 |
| 2.80 | −0.24 | −0.29 |
| 2.90 | 0.59 | 0.50 |
| 3.00 | 1.16 | 1.05 |
| 3.10 | 1.73 | 1.65 |
| 3.20 | 2.02 | 2.06 |
| 3.30 | 1.63 | 1.77 |
| 3.40 | 0.73 | 0.85 |
| 3.50 | −0.07 | 0.05 |
| 3.60 | −0.58 | −0.48 |
| 3.70 | −0.88 | −0.82 |
| 3.80 | −1.02 | −1.00 |
| 3.90 | −1.00 | −1.01 |
| 4.00 | −0.76 | −0.81 |
| 4.10 | −0.18 | −0.28 |
| 4.20 | 0.76 | 0.61 |
| 4.30 | 1.86 | 1.69 |
| 4.40 | 2.60 | 2.46 |
| 4.50 | 2.47 | 2.37 |
| 4.60 | 1.48 | 1.43 |
| 4.70 | 0.25 | 0.26 |
| 4.80 | −0.66 | −0.59 |
| 4.90 | −1.12 | −1.02 |
| 5.00 | −1.23 | −1.16 |
| 5.10 | −1.10 | −1.09 |
| 5.20 | −0.81 | −0.84 |
| 5.30 | −0.46 | −0.50 |
| 5.40 | −0.21 | −0.24 |
| 5.50 | −0.20 | −0.18 |
| 5.60 | −0.42 | −0.33 |
| 5.70 | −0.72 | −0.58 |
| 5.80 | −0.93 | −0.78 |
| 5.90 | −0.97 | −0.86 |
| 6.00 | −0.78 | −0.75 |
| 6.10 | −0.38 | −0.41 |
| 6.20 | 0.03 | −0.01 |
| 6.30 | 0.07 | 0.06 |
| 6.40 | −0.33 | −0.31 |
| 6.50 | −0.73 | −0.73 |
| 6.60 | −0.71 | −0.74 |
| 6.70 | −0.25 | −0.32 |
| 6.80 | 0.45 | 0.35 |
| 6.90 | 1.26 | 1.16 |
| 7.00 | 1.96 | 1.89 |
| 7.10 | 2.09 | 2.06 |
| 7.20 | 1.49 | 1.51 |
| 7.30 | 0.67 | 0.70 |
| 7.40 | 0.25 | 0.25 |
| 7.50 | 0.45 | 0.38 |
| 7.60 | 0.98 | 0.85 |
| 7.70 | 1.31 | 1.18 |
| 7.80 | 1.16 | 1.09 |
| 7.90 | 0.66 | 0.67 |
| 8.00 | 0.08 | 0.15 |

#### Kinetic energies and isotopes

An atom's kinetic energy K is half of its share of every mode's energy, and its mean force constant is its mass times its mean square angular frequency. K exceeds the classical 3kT/2 by an amount that, when hot, goes as the force constant over the mass, so among one element's sites the stiffest draws the heavy isotopes most. Modes too soft to count elsewhere are given their classical energy here. For a nominal isotope one unit heavier than the element's mean mass m, whether or not it has one, ln β = (K/kT − 3/2)/(m + 1), to first order in the mass. For the first site below at 300 K that is (39.699/25.852 − 1.5)/(87.62 + 1) = 0.40×10⁻³. Between two phases at equilibrium the difference of their 1000 ln β is the vibrational part of the fractionation, per thousand. In the heaviest elements the nucleus's size matters more.

| Element | Atoms | Nearest neighbour (Å) | K at 20 K (meV) | K at 300 K | K at 600 K | Force constant (N/m) | 1000 ln β at 300 K | At 600 K |
| --- | --- | --- | --- | --- | --- | --- | --- | --- |
| Sr | 1 | 3.238 | 9.893 | 39.699 | 78.019 | 64 | 0.40 | 0.10 |
| Sr | 1 | 3.253 | 9.908 | 39.698 | 78.018 | 64 | 0.40 | 0.10 |
| Sr | 1 | 3.266 | 9.769 | 39.673 | 78.006 | 63 | 0.39 | 0.10 |
| Sn | 1 | 2.851 | 7.707 | 39.377 | 77.857 | 57 | 0.19 | 0.05 |
| Sn | 1 | 3.041 | 7.461 | 39.298 | 77.817 | 49 | 0.17 | 0.04 |
| Sn | 1 | 2.838 | 7.897 | 39.433 | 77.885 | 62 | 0.21 | 0.05 |
| Sn | 1 | 2.897 | 7.758 | 39.368 | 77.852 | 56 | 0.19 | 0.05 |
| Sn | 1 | 3.046 | 7.542 | 39.311 | 77.823 | 50 | 0.17 | 0.04 |
| Sn | 1 | 2.851 | 7.890 | 39.402 | 77.869 | 59 | 0.20 | 0.05 |
| Sn | 1 | 2.909 | 7.739 | 39.362 | 77.849 | 55 | 0.19 | 0.05 |
| Sn | 1 | 3.017 | 6.783 | 39.220 | 77.778 | 42 | 0.14 | 0.04 |
| Sn | 1 | 2.983 | 6.995 | 39.259 | 77.797 | 45 | 0.16 | 0.04 |
| Te | 1 | 2.956 | 8.660 | 39.488 | 77.912 | 72 | 0.21 | 0.05 |
| Te | 1 | 2.838 | 9.001 | 39.568 | 77.953 | 80 | 0.24 | 0.06 |
| Te | 1 | 3.048 | 7.511 | 39.288 | 77.812 | 52 | 0.15 | 0.04 |
| Te | 1 | 3.105 | 7.856 | 39.335 | 77.835 | 57 | 0.17 | 0.04 |
| Te | 1 | 3.041 | 7.434 | 39.279 | 77.807 | 51 | 0.15 | 0.04 |
| Te | 1 | 2.851 | 7.933 | 39.366 | 77.851 | 60 | 0.18 | 0.04 |
| Te | 1 | 2.874 | 7.791 | 39.368 | 77.852 | 60 | 0.18 | 0.04 |
| Te | 1 | 2.927 | 8.150 | 39.400 | 77.868 | 63 | 0.19 | 0.05 |
| Te | 1 | 2.927 | 8.008 | 39.374 | 77.855 | 61 | 0.18 | 0.04 |
| Te | 1 | 2.897 | 8.479 | 39.460 | 77.898 | 69 | 0.21 | 0.05 |
| Te | 1 | 2.851 | 9.242 | 39.613 | 77.976 | 85 | 0.25 | 0.06 |
| Te | 1 | 3.104 | 7.724 | 39.313 | 77.824 | 54 | 0.16 | 0.04 |
| Te | 1 | 3.067 | 7.892 | 39.345 | 77.840 | 58 | 0.17 | 0.04 |
| Te | 1 | 3.019 | 7.679 | 39.317 | 77.826 | 55 | 0.16 | 0.04 |
| Te | 1 | 2.851 | 7.940 | 39.367 | 77.851 | 60 | 0.18 | 0.04 |
| Te | 1 | 2.851 | 8.295 | 39.469 | 77.903 | 70 | 0.21 | 0.05 |
| Te | 1 | 2.922 | 7.608 | 39.311 | 77.823 | 54 | 0.16 | 0.04 |
| Te | 1 | 2.914 | 7.749 | 39.349 | 77.842 | 58 | 0.17 | 0.04 |
| Te | 1 | 2.909 | 8.475 | 39.466 | 77.902 | 70 | 0.21 | 0.05 |
| Te | 1 | 2.851 | 9.206 | 39.604 | 77.971 | 84 | 0.25 | 0.06 |
| Te | 1 | 3.015 | 7.630 | 39.307 | 77.821 | 54 | 0.16 | 0.04 |
| Te | 1 | 3.068 | 7.840 | 39.334 | 77.835 | 56 | 0.17 | 0.04 |
| Te | 1 | 3.048 | 7.685 | 39.316 | 77.826 | 55 | 0.16 | 0.04 |
| Te | 1 | 2.874 | 8.869 | 39.528 | 77.933 | 76 | 0.23 | 0.06 |
| Te | 1 | 2.874 | 7.851 | 39.378 | 77.857 | 61 | 0.18 | 0.05 |
| Te | 1 | 2.914 | 7.555 | 39.305 | 77.820 | 53 | 0.16 | 0.04 |
| Te | 1 | 2.936 | 8.046 | 39.388 | 77.862 | 62 | 0.18 | 0.05 |
| Pb | 1 | 2.956 | 5.836 | 39.109 | 77.722 | 55 | 0.06 | 0.02 |
| Pb | 1 | 3.085 | 5.620 | 39.068 | 77.701 | 48 | 0.05 | 0.01 |
| Pb | 1 | 3.084 | 5.171 | 39.026 | 77.680 | 41 | 0.05 | 0.01 |

### Limits

As a test, six supercells were drawn from the harmonic phonons' own distribution of displacements, with zero-point motion. This is the rms force that the harmonic constants miss in them, as a share of the whole, at the first of 100, 300 and 600 K where it passes 40%. The test's supercell is smaller than the phonons', and has harmonic constants of its own. A large share need not shift an element's mean frequency much.

| T (K) | All atoms of ordering F3-1 | Sr | Sn | Te | Pb |
| --- | --- | --- | --- | --- | --- |
| 300 | 39% | 23% | 42% | 38% | 42% |
| 600 | 50% | 36% | 53% | 49% | 55% |

| T (K) | All atoms of ordering F3-48 | Sr | Sn | Pb | Te |
| --- | --- | --- | --- | --- | --- |
| 600 | 50% | 35% | 55% | 54% | 48% |

The motion is harmonic, so the peaks are symmetric. These values have no error bar of their own. With the force constants interpolated between the supercell's own wave vectors, ordering F3-1 has imaginary modes down to 0.20i THz, which are left out of any sum that meets them. At q = (−1/18, 2/9, 1/9) in the conventional cell's reciprocal axes, interpolation gives 0.20i THz, and a supercell that holds that wave vector gives 0.28 THz. So that mode is an artefact of the interpolation. In ordering F3-1 50% of the rms force at 600 K isn't harmonic, so its values at that temperature and above are rough. For Pb in ordering F3-1 42% of the rms force isn't harmonic at 300 K, so that element's motion is rough from there. In ordering F3-48 50% of the rms force at 600 K isn't harmonic, so its values at that temperature and above are rough. No separate long-range electric term is added to the phonons, so the splitting of longitudinal from transverse optical modes is missing at Γ and rough near it.

## Optical properties of SrSn3PbTe9 in polymorph F3

Values are weighted means over 3 orderings of this polymorph, ordering F3-1 (P1) (72%), ordering F3-48 (P1) (27%) and ordering F3-301 (P1) (1%), which together stand for 100% of its weight at 300 K. Each one's share includes the orderings that it stands for, which have no DFT of their own.

### Ordering F3-1 (P1)

#### Set-up

The cell has 42 atoms, and these vectors in Å, which fix the axes x, y and z and all fractional coordinates: a₁ = (4.4373, 0.0000, 0.0000); a₂ = (-0.0037, 13.5822, 0.0000); a₃ = (-0.1632, -4.4307, 22.7924). The ground state is that of r²SCAN+rVV10 in VASP, at 600 eV on an 8×3×2 mesh, with 366 valence electrons.

```
       N       E                     dE             d eps       ncg     rms          rms(c)
DAV:   1    -0.118035561955E+04   -0.11804E+04   -0.72487E+01 20520   0.725E+01    0.298E+01
DAV:   2    -0.136739913802E+04   -0.18704E+03   -0.27408E+02 20424   0.879E+01    0.453E+01
DAV:   3    -0.113985061757E+04    0.22755E+03   -0.16883E+02 22192   0.638E+01    0.234E+01
DAV:   4    -0.114493827642E+04   -0.50877E+01   -0.45929E+01 22368   0.228E+01    0.194E+01
DAV:   5    -0.114566166044E+04   -0.72338E+00   -0.10145E+01 22496   0.126E+01    0.154E+01
DAV:   6    -0.114531257496E+04    0.34909E+00   -0.31162E+00 22416   0.770E+00    0.978E+00
DAV:   7    -0.114536560385E+04   -0.53029E-01   -0.22153E+00 21104   0.727E+00    0.347E+00
DAV:   8    -0.114530840480E+04    0.57199E-01   -0.70950E-01 21808   0.423E+00    0.181E+00
DAV:   9    -0.114532480794E+04   -0.16403E-01   -0.15048E-01 22664   0.183E+00    0.173E+00
DAV:  10    -0.114532555026E+04   -0.74232E-03   -0.15009E-02 22184   0.785E-01    0.167E+00
DAV:  11    -0.114532408087E+04    0.14694E-02   -0.41070E-03 21472   0.368E-01    0.138E+00
DAV:  12    -0.114531801743E+04    0.60634E-02   -0.21838E-02 19072   0.605E-01    0.930E-01
DAV:  13    -0.114531888713E+04   -0.86970E-03   -0.64099E-03 21312   0.366E-01    0.743E-01
DAV:  14    -0.114531892121E+04   -0.34075E-04   -0.58099E-04 18336   0.144E-01    0.760E-01
DAV:  15    -0.114531890096E+04    0.20251E-04   -0.51560E-05 11296   0.670E-02    0.752E-01
DAV:  16    -0.114531865562E+04    0.24533E-03   -0.81740E-04 19016   0.139E-01    0.531E-01
DAV:  17    -0.114531850951E+04    0.14612E-03   -0.47958E-04 20360   0.988E-02    0.519E-01
DAV:  18    -0.114531849324E+04    0.16268E-04   -0.21718E-05  9616   0.554E-02    0.503E-01
DAV:  19    -0.114531843637E+04    0.56871E-04   -0.11659E-04 13760   0.492E-02    0.424E-01
DAV:  20    -0.114531837209E+04    0.64280E-04   -0.35221E-05 10216   0.484E-02    0.330E-01
DAV:  21    -0.114531835004E+04    0.22046E-04   -0.15517E-04 13824   0.646E-02    0.226E-01
DAV:  22    -0.114531835538E+04   -0.53370E-05   -0.12366E-05  8360   0.456E-02
   1 F= -.11453184E+04 E0= -.11452882E+04  d E =-.603962E-01
```

Its density was then held while many empty bands were found on other meshes. ε₂ is the sum of the squared dipoles of all the vertical transitions at each energy, broadened by Gaussians of 0.2 eV, and ε₁ follows from it by the Kramers–Kronig relation. This treats electrons and holes as independent, so it has no excitons, no local fields and no transitions that need a phonon. These are the optical run's main settings.

```
ENCUT = 600
NBANDS = 560
ISMEAR = 0
SIGMA = 0.2
METAGGA = R2SCAN
LUSE_VDW = True
BPARAM = 11.95
CPARAM = 0.0093
ICHARG = 11
LOPTICS = True
OMEGAMAX = 120
NEDOS = 12001
CSHIFT = 0.01
```

#### Convergence

Bands cross the Fermi level, so there is no gap, and the free electrons screen light with a plasma energy ωp, which their velocities at the Fermi level set. The run has no spin. Magnetic order or a larger cell, which it doesn't allow, could open a gap. A run is complete up to its top band's lowest level, measured from the Fermi level, and VASP rounds the number of bands up to suit its processors.

On the 5×2×2 mesh VASP gives this tensor of ωp², in eV²:

```
 plasma frequency squared (from intraband transitions)
       2.548       0.018      -0.004
       0.018       0.131       0.005
      -0.004       0.005       0.121
```

On the 6×2×2 mesh VASP gives this tensor of ωp², in eV²:

```
 plasma frequency squared (from intraband transitions)
       3.385       0.044       0.013
       0.044       1.182       0.016
       0.013       0.016       0.098
```

On the 7×2×2 mesh VASP gives this tensor of ωp², in eV²:

```
 plasma frequency squared (from intraband transitions)
       5.282       0.007      -0.005
       0.007       2.278      -0.021
      -0.005      -0.021       0.131
```

| Mesh | Distinct points | Bands | Complete to (eV) | ωp² along x (eV²) | Along y | Along z |
| --- | --- | --- | --- | --- | --- | --- |
| 5×2×2 | 12 | 560 | 20.45 | 2.55 | 0.13 | 0.12 |
| 6×2×2 | 16 | 560 | 20.32 | 3.38 | 1.18 | 0.10 |
| 7×2×2 | 16 | 560 | 20.38 | 5.28 | 2.28 | 0.13 |

A metal's sums are rough, so the meshes are averaged. The free electrons add −ωp² / (ω (ω + iγ)) to the tensor, with an assumed damping γ of 0.1 eV. VASP's mean ωp² is 1.684 eV², whose root is 1.30 eV. That is rough, and its filling is smeared by 0.2 eV. The calculation of the carriers, which interpolates the bands to a far denser mesh, gave principal plasma energies of 0.564, 1.881 and 2.005 eV. Those are used from here on, along their own axes: 0.564 eV along (0.00, -0.01, 1.00), 1.881 eV along (1.00, -0.03, 0.00) and 2.005 eV along (0.03, 1.00, 0.01).

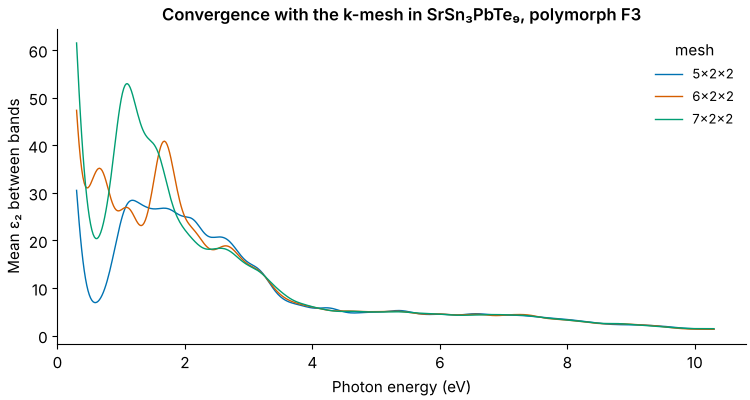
Ordering F3-1 (P1). The mean ε₂ of transitions between bands on each k-mesh, as calculated, with no shift and no further smoothing.

#### The spectrum

 These are rows of VASP's imaginary part, every 0.1 eV and then every 0.5, on the 7×2×2 mesh, which has only the transitions between bands.

```
  frequency dependent IMAGINARY DIELECTRIC FUNCTION (independent particle, no local field effects) density-density
     E(ev)      X         Y         Z
    0.100000   29.774299  170.795499   14.791796
    0.200000   39.186841  198.042416   18.655168
    0.300000   31.617194  137.259514   15.575688
    0.400000   22.825762   79.920963   11.841094
    0.500000   22.154324   43.968108    8.685255
    0.600000   28.457421   25.996686    6.760774
    0.700000   35.701971   25.278652    6.694077
    0.800000   41.624494   38.772583    8.082612
    0.900000   50.391540   59.208357   10.307581
    1.000000   63.468579   72.930824   12.722575
    1.100000   73.137772   71.150897   14.544517
    1.200000   72.293695   60.824888   15.710369
    1.300000   64.478027   52.383829   17.223211
    1.400000   57.615302   47.854721   19.967778
    1.500000   53.352844   44.430401   23.515879
    1.600000   47.125955   39.409425   26.626627
    1.700000   36.895276   32.602341   28.840434
    1.800000   26.416073   26.192644   30.632431
    1.900000   19.433663   21.609289   31.965328
    2.000000   16.030763   18.601523   32.016430
    2.100000   14.556000   16.797561   30.415562
    2.200000   13.690458   16.147962   27.794626
    2.300000   13.131627   16.474907   25.409665
    2.400000   13.363699   17.128616   23.970054
    2.500000   14.662367   17.433998   22.864409
    2.600000   16.316514   17.438255   21.219067
    2.700000   17.061135   17.314118   19.035238
    2.800000   16.524300   16.770225   17.002264
    2.900000   15.330872   15.603593   15.940182
    3.000000   13.899579   14.058296   16.252777
    3.100000   12.303069   12.562493   17.226915
    3.200000   10.776521   11.301398   17.322571
    3.300000    9.577647   10.267553   15.789376
    3.400000    8.721537    9.501022   13.364992
    3.500000    8.070424    8.807003   11.094142
    3.600000    7.500230    7.845982    9.473289
    3.700000    6.966610    6.797695    8.572291
    3.800000    6.432325    6.054669    8.161429
    3.900000    5.828676    5.588610    7.960229
    4.000000    5.237127    5.229356    7.785458
    4.100000    4.867169    4.954709    7.464857
    4.200000    4.753994    4.781026    6.924602
    4.300000    4.726408    4.718342    6.324528
    4.400000    4.657685    4.753471    5.956252
    4.500000    4.556069    4.815555    5.939133
    4.600000    4.440987    4.811989    6.113214
    4.700000    4.286638    4.700519    6.296425
    4.800000    4.107859    4.538974    6.443716
    4.900000    4.017080    4.420556    6.531956
    5.000000    4.082923    4.349415    6.523869
    5.100000    4.209962    4.282056    6.463110
    5.200000    4.310914    4.263501    6.406693
    5.300000    4.416127    4.358228    6.277212
    5.400000    4.543224    4.497265    5.977385
    5.500000    4.643985    4.556449    5.578837
    5.600000    4.679181    4.522591    5.244481
    5.700000    4.653921    4.452760    5.069516
    5.800000    4.566825    4.360052    5.042219
    5.900000    4.431577    4.260319    5.073665
    6.000000    4.301035    4.195076    5.059568
    6.100000    4.204126    4.149063    4.951465
    6.200000    4.185699    4.082381    4.777251
    6.300000    4.304767    4.002493    4.587307
    6.400000    4.509315    3.959126    4.419713
    6.500000    4.690089    4.008225    4.286170
    6.600000    4.827727    4.145878    4.145853
    6.700000    4.949156    4.313614    3.970812
    6.800000    5.037638    4.454975    3.812505
    6.900000    5.071804    4.500604    3.731317
    7.000000    5.060778    4.395173    3.755567
    7.100000    5.012630    4.192398    3.899083
    7.200000    4.912797    4.022902    4.101425
    7.300000    4.726884    3.955455    4.216048
    7.400000    4.455831    3.965392    4.135862
    7.500000    4.171355    3.996410    3.886977
    7.600000    3.947207    3.984793    3.589439
    7.700000    3.797155    3.883797    3.353926
    7.800000    3.695715    3.715067    3.218680
    7.900000    3.619578    3.507389    3.157582
    8.000000    3.545391    3.244643    3.128679
    8.100000    3.447002    2.978558    3.096645
    8.200000    3.298779    2.806708    3.022600
    8.300000    3.071006    2.718269    2.910325
    8.400000    2.785287    2.626884    2.821750
    8.500000    2.554001    2.509353    2.789178
    8.600000    2.480930    2.415791    2.786303
    8.700000    2.528902    2.369741    2.779327
    8.800000    2.543971    2.328537    2.747060
    8.900000    2.434173    2.253236    2.698746
    9.000000    2.252390    2.147357    2.662333
    9.100000    2.086186    2.023131    2.633325
    9.200000    1.963203    1.892610    2.579666
    9.300000    1.872898    1.764841    2.484322
    9.400000    1.806182    1.647937    2.355301
    9.500000    1.754856    1.555139    2.215515
    9.600000    1.698253    1.479638    2.089834
    9.700000    1.614371    1.398318    1.985902
    9.800000    1.514207    1.316566    1.899444
    9.900000    1.442913    1.274224    1.826082
   10.000000    1.424319    1.293842    1.750496
   10.100000    1.440297    1.349510    1.658100
   10.200000    1.472063    1.403391    1.562101
   10.300000    1.504244    1.436003    1.490115
   10.500000    1.427292    1.377722    1.429068
   11.000000    1.089234    1.075909    1.267960
   11.500000    0.967901    0.886372    1.097095
   12.000000    0.827655    0.815909    0.944281
   12.500000    0.657168    0.664853    0.743846
   13.000000    0.531259    0.527278    0.570590
   13.500000    0.517851    0.476738    0.571392
   14.000000    0.520859    0.514318    0.547682
   14.500000    0.519431    0.450981    0.469788
   15.000000    0.402243    0.388725    0.388708
   15.500000    0.369631    0.364458    0.346956
   16.000000    0.287235    0.315024    0.302864
   16.500000    0.290225    0.279539    0.269073
   17.000000    0.232063    0.219129    0.223659
   17.500000    0.173559    0.173836    0.198583
   18.000000    0.154339    0.158426    0.171249
   18.500000    0.163529    0.157393    0.181274
   19.000000    0.135390    0.138593    0.158521
   19.500000    0.206304    0.185993    0.198278
   20.000000    0.177935    0.175211    0.199131
```

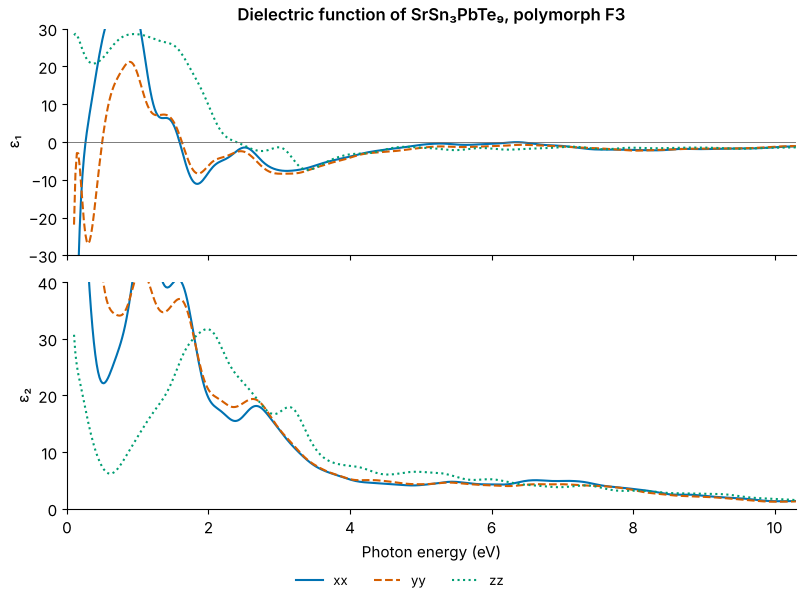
Ordering F3-1 (P1). The real (top) and imaginary (bottom) diagonal parts of the dielectric tensor from independent transitions in r²SCAN+rVV10, with the free electrons' term. It is drawn from 0.1 eV, with the scales cut.

The table gives the tensor that results, in the axes above, each value as a mean over 0.02 eV. The complex index is n + ik = √ε, the absorption coefficient is α = 4πk/λ, and the reflectance face on is |(√ε − 1)/(√ε + 1)|². In the table n, k and α are those of the mean of the tensor's diagonal, and R is the mean over its three principal polarisations.

| Energy (eV) | ε₁ xx | ε₁ yy | ε₁ zz | ε₂ xx | ε₂ yy | ε₂ zz | n | k | α (1/µm) | R (%) |
| --- | --- | --- | --- | --- | --- | --- | --- | --- | --- | --- |
| 0.2 | -14.70 | -11.38 | 25.46 | 72.38 | 181.53 | 21.35 | 6.766 | 6.781 | 13.75 | 69.4 |
| 0.3 | 5.06 | -26.92 | 21.46 | 42.49 | 107.85 | 15.28 | 5.248 | 5.260 | 15.99 | 63.4 |
| 0.4 | 16.69 | -15.97 | 20.83 | 27.25 | 61.17 | 10.40 | 4.522 | 3.642 | 14.77 | 57.3 |
| 0.5 | 27.06 | 0.19 | 22.12 | 22.20 | 41.41 | 7.36 | 4.758 | 2.486 | 12.60 | 53.7 |
| 0.6 | 33.54 | 11.03 | 24.38 | 23.63 | 35.46 | 6.19 | 5.227 | 2.082 | 12.66 | 53.0 |
| 0.7 | 36.38 | 16.42 | 26.57 | 26.99 | 34.21 | 6.82 | 5.536 | 2.048 | 14.53 | 53.7 |
| 0.8 | 37.99 | 19.68 | 27.96 | 31.14 | 34.46 | 8.56 | 5.758 | 2.147 | 17.41 | 54.6 |
| 0.9 | 38.27 | 21.18 | 28.51 | 37.92 | 37.61 | 10.64 | 5.932 | 2.421 | 22.09 | 56.0 |
| 1.0 | 33.50 | 17.91 | 28.51 | 46.72 | 41.68 | 12.72 | 5.899 | 2.857 | 28.96 | 57.6 |
| 1.1 | 22.56 | 11.66 | 28.15 | 51.70 | 41.74 | 14.75 | 5.587 | 3.228 | 35.99 | 58.6 |
| 1.2 | 11.54 | 7.71 | 27.51 | 48.81 | 38.15 | 16.64 | 5.171 | 3.339 | 40.62 | 58.6 |
| 1.3 | 6.67 | 7.11 | 26.83 | 42.36 | 35.19 | 18.37 | 4.912 | 3.255 | 42.88 | 57.9 |
| 1.4 | 6.36 | 7.18 | 26.35 | 39.11 | 34.82 | 20.27 | 4.868 | 3.225 | 45.76 | 57.7 |
| 1.5 | 4.78 | 5.57 | 25.69 | 39.88 | 36.17 | 22.91 | 4.854 | 3.398 | 51.66 | 58.7 |
| 1.6 | -0.58 | 1.35 | 23.90 | 40.31 | 37.02 | 26.05 | 4.672 | 3.688 | 59.81 | 60.3 |
| 1.7 | -7.07 | -4.14 | 20.88 | 36.82 | 34.96 | 28.59 | 4.291 | 3.898 | 67.16 | 61.8 |
| 1.8 | -10.78 | -7.83 | 17.50 | 30.15 | 29.86 | 30.18 | 3.853 | 3.901 | 71.17 | 62.5 |
| 1.9 | -10.54 | -8.08 | 13.91 | 23.60 | 24.37 | 31.30 | 3.528 | 3.744 | 72.11 | 62.0 |
| 2.0 | -8.10 | -6.24 | 9.73 | 19.56 | 21.01 | 31.68 | 3.361 | 3.583 | 72.62 | 60.2 |
| 2.1 | -5.95 | -4.71 | 5.45 | 17.94 | 19.74 | 30.51 | 3.245 | 3.503 | 74.55 | 58.5 |
| 2.2 | -4.89 | -4.07 | 2.31 | 16.98 | 18.92 | 27.99 | 3.098 | 3.437 | 76.64 | 57.5 |
| 2.3 | -3.86 | -3.40 | 0.75 | 15.88 | 18.11 | 25.40 | 2.978 | 3.323 | 77.46 | 56.1 |
| 2.4 | -2.39 | -2.61 | -0.07 | 15.52 | 18.03 | 23.55 | 2.951 | 3.225 | 78.44 | 54.7 |
| 2.5 | -1.48 | -2.57 | -0.91 | 16.45 | 18.72 | 22.15 | 2.960 | 3.227 | 81.77 | 54.6 |
| 2.6 | -2.12 | -3.68 | -1.75 | 17.76 | 19.34 | 20.71 | 2.908 | 3.313 | 87.29 | 55.7 |
| 2.7 | -3.95 | -5.51 | -2.32 | 18.09 | 19.06 | 19.14 | 2.761 | 3.398 | 93.00 | 57.1 |
| 2.8 | -5.77 | -7.19 | -2.34 | 17.14 | 17.73 | 17.63 | 2.562 | 3.415 | 96.93 | 58.0 |
| 2.9 | -6.91 | -8.14 | -1.79 | 15.57 | 15.86 | 16.75 | 2.387 | 3.364 | 98.87 | 58.4 |
| 3.0 | -7.49 | -8.41 | -1.42 | 13.92 | 14.08 | 17.01 | 2.270 | 3.305 | 100.49 | 58.8 |
| 3.1 | -7.66 | -8.40 | -2.39 | 12.35 | 12.61 | 17.83 | 2.166 | 3.293 | 103.46 | 59.6 |
| 3.2 | -7.57 | -8.36 | -4.66 | 10.93 | 11.25 | 17.61 | 2.009 | 3.301 | 107.07 | 60.8 |
| 3.3 | -7.30 | -8.11 | -6.70 | 9.66 | 9.85 | 15.70 | 1.801 | 3.258 | 108.97 | 61.7 |
| 3.4 | -6.87 | -7.55 | -7.39 | 8.53 | 8.63 | 13.06 | 1.605 | 3.138 | 108.13 | 61.8 |
| 3.5 | -6.30 | -6.90 | -6.92 | 7.60 | 7.75 | 10.81 | 1.465 | 2.975 | 105.54 | 61.0 |
| 3.6 | -5.69 | -6.30 | -5.96 | 6.91 | 7.04 | 9.31 | 1.380 | 2.809 | 102.50 | 59.5 |
| 3.7 | -5.16 | -5.72 | -5.00 | 6.40 | 6.47 | 8.46 | 1.336 | 2.660 | 99.76 | 57.7 |
| 3.8 | -4.71 | -5.19 | -4.22 | 5.97 | 6.03 | 7.99 | 1.313 | 2.536 | 97.69 | 55.8 |
| 3.9 | -4.32 | -4.72 | -3.65 | 5.56 | 5.60 | 7.72 | 1.295 | 2.430 | 96.05 | 54.2 |
| 4.0 | -3.89 | -4.17 | -3.27 | 5.15 | 5.22 | 7.57 | 1.284 | 2.329 | 94.44 | 52.4 |
| 4.1 | -3.40 | -3.58 | -3.11 | 4.84 | 5.04 | 7.41 | 1.286 | 2.240 | 93.10 | 50.4 |
| 4.2 | -2.94 | -3.15 | -3.03 | 4.67 | 5.05 | 7.09 | 1.291 | 2.170 | 92.36 | 48.5 |
| 4.3 | -2.58 | -2.90 | -2.85 | 4.58 | 5.06 | 6.64 | 1.288 | 2.107 | 91.81 | 46.9 |
| 4.4 | -2.29 | -2.75 | -2.47 | 4.48 | 5.00 | 6.24 | 1.285 | 2.039 | 90.92 | 45.3 |
| 4.5 | -2.03 | -2.61 | -2.00 | 4.39 | 4.88 | 6.05 | 1.295 | 1.972 | 89.95 | 43.7 |
| 4.6 | -1.78 | -2.47 | -1.59 | 4.31 | 4.72 | 6.07 | 1.313 | 1.916 | 89.35 | 42.1 |
| 4.7 | -1.56 | -2.28 | -1.34 | 4.23 | 4.55 | 6.22 | 1.335 | 1.872 | 89.19 | 40.8 |
| 4.8 | -1.31 | -2.04 | -1.27 | 4.14 | 4.41 | 6.41 | 1.356 | 1.838 | 89.43 | 39.7 |
| 4.9 | -1.03 | -1.79 | -1.36 | 4.11 | 4.34 | 6.52 | 1.376 | 1.813 | 90.04 | 38.6 |
| 5.0 | -0.77 | -1.57 | -1.50 | 4.18 | 4.32 | 6.50 | 1.394 | 1.794 | 90.94 | 37.6 |
| 5.1 | -0.58 | -1.37 | -1.61 | 4.30 | 4.35 | 6.43 | 1.410 | 1.782 | 92.10 | 37.0 |
| 5.2 | -0.46 | -1.22 | -1.72 | 4.45 | 4.44 | 6.36 | 1.427 | 1.781 | 93.85 | 36.7 |
| 5.3 | -0.43 | -1.18 | -1.91 | 4.62 | 4.56 | 6.25 | 1.432 | 1.795 | 96.44 | 37.0 |
| 5.4 | -0.52 | -1.25 | -2.10 | 4.75 | 4.62 | 5.99 | 1.412 | 1.812 | 99.19 | 37.7 |
| 5.5 | -0.67 | -1.33 | -2.16 | 4.74 | 4.56 | 5.63 | 1.374 | 1.810 | 100.90 | 38.2 |
| 5.6 | -0.76 | -1.35 | -2.04 | 4.61 | 4.44 | 5.29 | 1.340 | 1.784 | 101.23 | 38.0 |
| 5.7 | -0.75 | -1.31 | -1.82 | 4.46 | 4.33 | 5.10 | 1.326 | 1.747 | 100.92 | 37.2 |
| 5.8 | -0.67 | -1.26 | -1.63 | 4.35 | 4.24 | 5.10 | 1.329 | 1.718 | 100.98 | 36.4 |
| 5.9 | -0.56 | -1.19 | -1.62 | 4.30 | 4.17 | 5.19 | 1.336 | 1.705 | 101.95 | 36.0 |
| 6.0 | -0.48 | -1.13 | -1.76 | 4.29 | 4.12 | 5.20 | 1.332 | 1.702 | 103.49 | 35.9 |
| 6.1 | -0.38 | -1.07 | -1.93 | 4.27 | 4.06 | 5.06 | 1.318 | 1.692 | 104.64 | 35.9 |
| 6.2 | -0.23 | -0.97 | -2.02 | 4.29 | 4.00 | 4.81 | 1.308 | 1.669 | 104.90 | 35.5 |
| 6.3 | -0.08 | -0.84 | -2.01 | 4.45 | 4.02 | 4.56 | 1.318 | 1.647 | 105.17 | 35.0 |
| 6.4 | -0.07 | -0.76 | -1.92 | 4.72 | 4.13 | 4.35 | 1.337 | 1.644 | 106.67 | 34.9 |
| 6.5 | -0.24 | -0.78 | -1.82 | 4.94 | 4.25 | 4.21 | 1.346 | 1.660 | 109.38 | 35.3 |
| 6.6 | -0.49 | -0.88 | -1.74 | 5.03 | 4.32 | 4.12 | 1.337 | 1.680 | 112.38 | 35.9 |
| 6.7 | -0.71 | -0.98 | -1.69 | 5.01 | 4.32 | 4.01 | 1.315 | 1.690 | 114.77 | 36.4 |
| 6.8 | -0.86 | -1.04 | -1.61 | 4.93 | 4.30 | 3.89 | 1.296 | 1.687 | 116.30 | 36.5 |
| 6.9 | -0.94 | -1.10 | -1.48 | 4.89 | 4.31 | 3.81 | 1.288 | 1.683 | 117.72 | 36.4 |
| 7.0 | -1.05 | -1.21 | -1.34 | 4.91 | 4.32 | 3.81 | 1.286 | 1.690 | 119.90 | 36.5 |
| 7.1 | -1.24 | -1.34 | -1.26 | 4.91 | 4.27 | 3.90 | 1.278 | 1.707 | 122.81 | 37.0 |
| 7.2 | -1.47 | -1.44 | -1.29 | 4.86 | 4.19 | 4.03 | 1.261 | 1.729 | 126.14 | 37.7 |
| 7.3 | -1.71 | -1.51 | -1.44 | 4.73 | 4.11 | 4.12 | 1.232 | 1.753 | 129.68 | 38.8 |
| 7.4 | -1.91 | -1.57 | -1.68 | 4.51 | 4.06 | 4.07 | 1.189 | 1.771 | 132.79 | 40.0 |
| 7.5 | -2.00 | -1.66 | -1.88 | 4.24 | 4.02 | 3.86 | 1.139 | 1.774 | 134.82 | 41.0 |
| 7.6 | -2.00 | -1.79 | -1.94 | 4.02 | 3.96 | 3.56 | 1.092 | 1.762 | 135.74 | 41.7 |
| 7.7 | -2.00 | -1.93 | -1.85 | 3.88 | 3.86 | 3.31 | 1.056 | 1.744 | 136.08 | 41.9 |
| 7.8 | -2.03 | -2.06 | -1.69 | 3.77 | 3.72 | 3.17 | 1.029 | 1.727 | 136.52 | 42.0 |
| 7.9 | -2.07 | -2.18 | -1.56 | 3.64 | 3.54 | 3.16 | 1.004 | 1.717 | 137.45 | 42.2 |
| 8.0 | -2.12 | -2.28 | -1.52 | 3.49 | 3.30 | 3.19 | 0.974 | 1.709 | 138.54 | 42.8 |
| 8.1 | -2.15 | -2.28 | -1.56 | 3.34 | 3.05 | 3.19 | 0.941 | 1.697 | 139.34 | 43.4 |
| 8.2 | -2.19 | -2.21 | -1.63 | 3.19 | 2.84 | 3.13 | 0.908 | 1.683 | 139.87 | 44.0 |
| 8.3 | -2.22 | -2.14 | -1.67 | 3.00 | 2.70 | 3.01 | 0.872 | 1.664 | 139.99 | 44.5 |
| 8.4 | -2.19 | -2.09 | -1.65 | 2.77 | 2.57 | 2.87 | 0.837 | 1.636 | 139.26 | 44.7 |
| 8.5 | -2.07 | -2.03 | -1.58 | 2.57 | 2.43 | 2.78 | 0.812 | 1.598 | 137.66 | 44.5 |
| 8.6 | -1.91 | -1.94 | -1.53 | 2.49 | 2.32 | 2.74 | 0.805 | 1.562 | 136.18 | 43.7 |
| 8.7 | -1.83 | -1.86 | -1.49 | 2.49 | 2.25 | 2.71 | 0.806 | 1.541 | 135.93 | 43.0 |
| 8.8 | -1.85 | -1.80 | -1.48 | 2.48 | 2.21 | 2.69 | 0.802 | 1.534 | 136.80 | 42.9 |
| 8.9 | -1.89 | -1.77 | -1.48 | 2.40 | 2.17 | 2.67 | 0.789 | 1.529 | 137.90 | 43.2 |
| 9.0 | -1.89 | -1.77 | -1.49 | 2.28 | 2.12 | 2.65 | 0.771 | 1.521 | 138.71 | 43.6 |
| 9.1 | -1.86 | -1.77 | -1.53 | 2.16 | 2.05 | 2.63 | 0.754 | 1.512 | 139.43 | 44.1 |
| 9.2 | -1.82 | -1.76 | -1.59 | 2.07 | 1.96 | 2.60 | 0.734 | 1.505 | 140.30 | 44.7 |
| 9.3 | -1.78 | -1.76 | -1.68 | 1.98 | 1.87 | 2.54 | 0.710 | 1.498 | 141.19 | 45.4 |
| 9.4 | -1.74 | -1.73 | -1.77 | 1.91 | 1.76 | 2.41 | 0.680 | 1.487 | 141.70 | 46.3 |
| 9.5 | -1.72 | -1.70 | -1.81 | 1.84 | 1.66 | 2.23 | 0.649 | 1.470 | 141.58 | 47.1 |
| 9.6 | -1.72 | -1.66 | -1.77 | 1.75 | 1.55 | 2.05 | 0.617 | 1.447 | 140.81 | 47.8 |
| 9.7 | -1.70 | -1.60 | -1.69 | 1.62 | 1.44 | 1.93 | 0.587 | 1.416 | 139.24 | 48.3 |
| 9.8 | -1.63 | -1.50 | -1.61 | 1.48 | 1.33 | 1.86 | 0.565 | 1.378 | 136.86 | 48.3 |
| 9.9 | -1.51 | -1.39 | -1.56 | 1.38 | 1.26 | 1.81 | 0.554 | 1.338 | 134.27 | 47.6 |
| 10.0 | -1.38 | -1.27 | -1.53 | 1.33 | 1.24 | 1.76 | 0.553 | 1.304 | 132.18 | 46.5 |
| 10.1 | -1.28 | -1.18 | -1.52 | 1.32 | 1.24 | 1.69 | 0.555 | 1.277 | 130.75 | 45.3 |
| 10.2 | -1.20 | -1.11 | -1.49 | 1.34 | 1.26 | 1.61 | 0.559 | 1.257 | 129.92 | 44.2 |
| 10.5 | -1.18 | -1.09 | -1.33 | 1.32 | 1.28 | 1.42 | 0.548 | 1.224 | 130.26 | 43.7 |
| 11.0 | -1.02 | -0.98 | -1.11 | 1.14 | 1.09 | 1.25 | 0.511 | 1.139 | 126.97 | 42.9 |
| 11.5 | -0.93 | -0.86 | -1.01 | 0.99 | 0.93 | 1.13 | 0.473 | 1.076 | 125.36 | 43.2 |
| 12.0 | -0.82 | -0.73 | -0.95 | 0.80 | 0.78 | 0.93 | 0.417 | 1.004 | 122.12 | 44.6 |
| 12.5 | -0.64 | -0.61 | -0.81 | 0.64 | 0.67 | 0.74 | 0.375 | 0.910 | 115.31 | 44.7 |
| 13.0 | -0.47 | -0.47 | -0.60 | 0.57 | 0.58 | 0.57 | 0.359 | 0.800 | 105.45 | 42.2 |
| 13.5 | -0.34 | -0.35 | -0.42 | 0.54 | 0.51 | 0.58 | 0.379 | 0.717 | 98.06 | 37.2 |
| 14.0 | -0.25 | -0.25 | -0.37 | 0.51 | 0.48 | 0.55 | 0.386 | 0.661 | 93.79 | 34.4 |
| 14.5 | -0.19 | -0.16 | -0.29 | 0.46 | 0.42 | 0.47 | 0.376 | 0.597 | 87.71 | 33.1 |
| 15.0 | -0.12 | -0.09 | -0.20 | 0.41 | 0.41 | 0.39 | 0.380 | 0.532 | 80.84 | 30.6 |
| 15.5 | -0.08 | -0.03 | -0.11 | 0.39 | 0.37 | 0.34 | 0.387 | 0.476 | 74.76 | 28.1 |
| 16.0 | -0.03 | 0.00 | -0.04 | 0.29 | 0.31 | 0.31 | 0.375 | 0.403 | 65.32 | 27.0 |
| 16.5 | 0.08 | 0.08 | 0.03 | 0.27 | 0.27 | 0.27 | 0.412 | 0.327 | 54.67 | 21.6 |
| 17.0 | 0.12 | 0.13 | 0.10 | 0.24 | 0.24 | 0.22 | 0.437 | 0.269 | 46.35 | 18.2 |
| 17.5 | 0.18 | 0.19 | 0.18 | 0.19 | 0.19 | 0.20 | 0.473 | 0.204 | 36.16 | 14.5 |
| 18.0 | 0.26 | 0.27 | 0.26 | 0.16 | 0.16 | 0.17 | 0.534 | 0.154 | 28.14 | 10.1 |
| 18.5 | 0.34 | 0.34 | 0.33 | 0.15 | 0.15 | 0.18 | 0.594 | 0.135 | 25.23 | 7.2 |
| 19.0 | 0.41 | 0.41 | 0.38 | 0.14 | 0.13 | 0.16 | 0.640 | 0.112 | 21.49 | 5.3 |
| 19.5 | 0.50 | 0.51 | 0.48 | 0.19 | 0.18 | 0.19 | 0.716 | 0.132 | 26.18 | 3.3 |
| 20.0 | 0.47 | 0.48 | 0.47 | 0.19 | 0.18 | 0.20 | 0.701 | 0.134 | 27.25 | 3.7 |

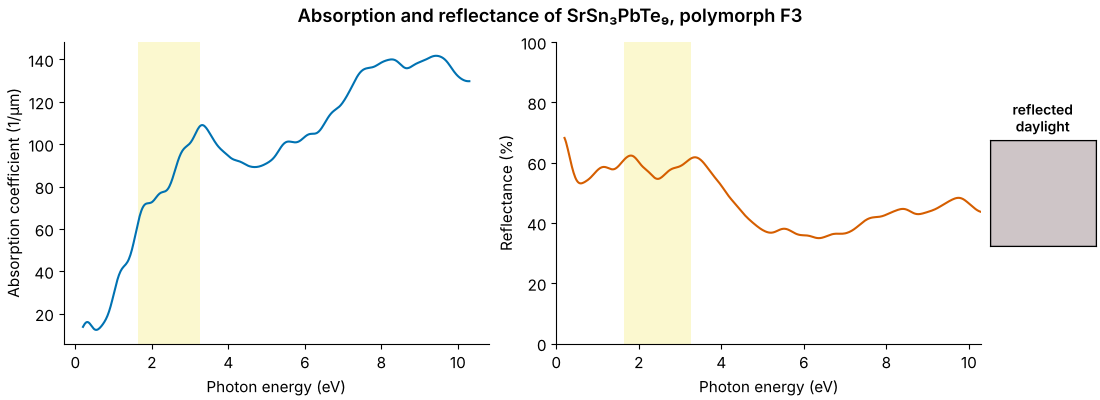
Ordering F3-1 (P1). The absorption coefficient of the mean permittivity (left), and the reflectance face on as a mean over polarisations, smoothed by 0.05 eV (middle). Yellow marks the visible range. The square is the colour of reflected daylight.

Reflected daylight has the CIELAB coordinates L* 80, a* 3, b* 0, which is light grey.

These are the most prominent peaks of the mean ε₂ between bands below 10 eV, after smoothing by 0.1 eV.

| Energy (eV) | ε₂ |
| --- | --- |
| 1.12 | 34.32 |

#### Energy loss and films

A fast electron loses energy in proportion to −Im(1/ε), which peaks at a plasmon, where ε₁ passes through zero. A peak at which ε₁ stays far from zero comes from transitions between bands, and the main plasmon can lie above the range shown. Local fields, which are left out, move such peaks.

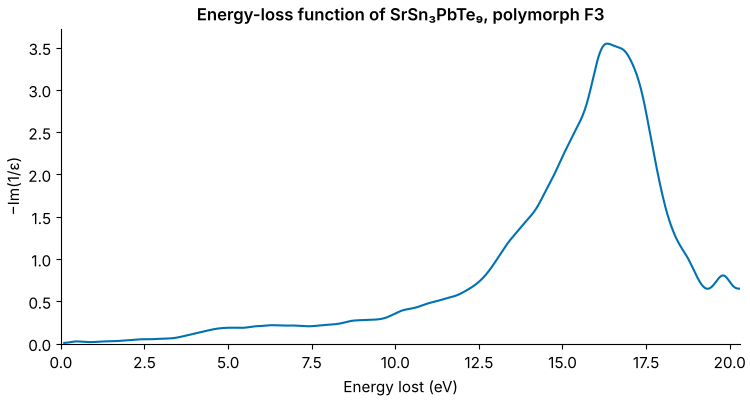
Ordering F3-1 (P1). The loss function of the mean permittivity, as fast electrons would see it at small angles, smoothed by 0.1 eV.

| Peak (eV) | −Im(1/ε) | ε₁ there | ε₂ there |
| --- | --- | --- | --- |
| 16.34 | 3.55 | 0.04 | 0.27 |

A free-standing film of thickness d passes the share |(1 − r²) e^(iδ) / (1 − r² e^(2iδ))|² of the light, with r = (√ε − 1)/(√ε + 1) and δ = 2π √ε d/λ. The table gives it in %, for the mean permittivity.

| Wavelength (nm) | 5 nm | 20 nm | 50 nm |
| --- | --- | --- | --- |
| 193 | 53.0 | 11.6 | 0.5 |
| 248 | 56.7 | 14.9 | 1.1 |
| 355 | 48.3 | 8.8 | 0.4 |
| 405 | 39.3 | 6.7 | 0.3 |
| 486 | 37.8 | 7.3 | 0.7 |
| 589 | 38.7 | 8.0 | 0.9 |
| 656 | 37.1 | 7.4 | 0.9 |
| 1064 | 42.2 | 10.2 | 2.9 |
| 1550 | 61.0 | 20.0 | 7.0 |
| 2500 | 75.1 | 37.3 | 14.9 |

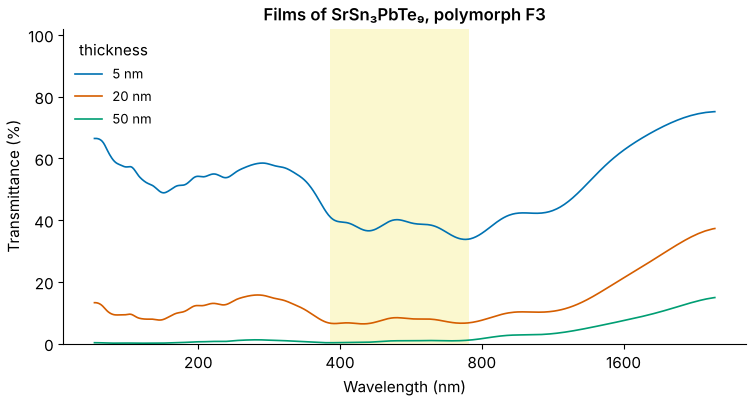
Ordering F3-1 (P1). The transmittance of free-standing films of fine grains. Yellow marks the visible range.

#### Error bars

Each value was found again on each mesh alone. Its error bar is their standard deviation. The meshes are close to each other, and all have the same count along a₂ and a₃, so that covers only part of the sampling's error, and not the smearing, the functional or the assumed damping. Every mesh has the carriers' plasma energies, whose own error is left out.

|  | Value | 5×2×2 | 6×2×2 | 7×2×2 | ± |
| --- | --- | --- | --- | --- | --- |
| Plasma edge along x, where ε₁ first rises through zero (eV) | 0.26 | 0.31 | 0.26 | 0.22 | 0.05 |
| Reflectance at 193 nm (%) | 35.0 | 33.9 | 35.4 | 36.0 | 1.1 |
| Reflectance at 450 nm (%) | 57.7 | 57.6 | 57.6 | 57.8 | 0.2 |
| Reflectance at 589 nm (%) | 58.5 | 55.2 | 60.7 | 62.3 | 3.7 |
| Reflectance at 1550 nm (%) | 54.6 | 49.4 | 58.1 | 57.2 | 4.8 |

### Ordering F3-48 (P1)

#### Set-up

The cell has 42 atoms, and these vectors in Å, which fix the axes x, y and z and all fractional coordinates: a₁ = (4.4740, 0.0004, 0.0068); a₂ = (-0.0039, 13.6026, 0.0122); a₃ = (-0.3213, -4.5794, 22.7143). The ground state is that of r²SCAN+rVV10 in VASP, at 600 eV on an 8×3×2 mesh, with 366 valence electrons.

```
       N       E                     dE             d eps       ncg     rms          rms(c)
DAV:   1    -0.116803308597E+04   -0.11680E+04   -0.62406E+01 20224   0.737E+01    0.301E+01
DAV:   2    -0.128115180706E+04   -0.11312E+03   -0.17352E+02 20768   0.736E+01    0.379E+01
DAV:   3    -0.113976934112E+04    0.14138E+03   -0.15770E+02 21880   0.576E+01    0.231E+01
DAV:   4    -0.114501389187E+04   -0.52446E+01   -0.32475E+01 22272   0.202E+01    0.191E+01
DAV:   5    -0.114540339155E+04   -0.38950E+00   -0.62494E+00 22536   0.120E+01    0.134E+01
DAV:   6    -0.114545991867E+04   -0.56527E-01   -0.55381E+00 22272   0.113E+01    0.464E+00
DAV:   7    -0.114513418165E+04    0.32574E+00   -0.16421E+00 21688   0.708E+00    0.209E+00
DAV:   8    -0.114512126584E+04    0.12916E-01   -0.57573E-01 21992   0.366E+00    0.135E+00
DAV:   9    -0.114513568341E+04   -0.14418E-01   -0.13531E-01 23096   0.173E+00    0.156E+00
DAV:  10    -0.114513724676E+04   -0.15634E-02   -0.12986E-02 22528   0.746E-01    0.154E+00
DAV:  11    -0.114513740100E+04   -0.15424E-03   -0.24361E-03 18520   0.364E-01    0.126E+00
DAV:  12    -0.114514978884E+04   -0.12388E-01   -0.58841E-02 19352   0.129E+00    0.361E+00
DAV:  13    -0.114515572693E+04   -0.59381E-02   -0.59034E-02 20952   0.882E-01    0.440E+00
DAV:  14    -0.114515015903E+04    0.55679E-02   -0.64301E-03 22648   0.518E-01    0.422E+00
DAV:  15    -0.114514482208E+04    0.53370E-02   -0.20108E-03 20768   0.213E-01    0.381E+00
DAV:  16    -0.114513282882E+04    0.11993E-01   -0.10194E-02 20960   0.497E-01    0.236E+00
DAV:  17    -0.114512990859E+04    0.29202E-02   -0.17651E-02 21192   0.584E-01    0.116E+00
DAV:  18    -0.114513036822E+04   -0.45963E-03   -0.35147E-03 22048   0.290E-01    0.106E+00
DAV:  19    -0.114513024927E+04    0.11895E-03   -0.39038E-04 17664   0.108E-01    0.970E-01
DAV:  20    -0.114513028073E+04   -0.31460E-04   -0.74715E-05 12784   0.700E-02    0.992E-01
DAV:  21    -0.114513057895E+04   -0.29822E-03   -0.24343E-04 15552   0.104E-01    0.118E+00
DAV:  22    -0.114513046903E+04    0.10993E-03   -0.56823E-04 20040   0.128E-01    0.984E-01
DAV:  23    -0.114513020379E+04    0.26524E-03   -0.24255E-04 19320   0.945E-02    0.834E-01
DAV:  24    -0.114513017019E+04    0.33597E-04   -0.28134E-05  9400   0.421E-02    0.798E-01
DAV:  25    -0.114513019597E+04   -0.25777E-04   -0.89130E-06  8248   0.368E-02    0.821E-01
DAV:  26    -0.114513012318E+04    0.72782E-04   -0.12015E-05  8072   0.387E-02    0.752E-01
DAV:  27    -0.114512991787E+04    0.20532E-03   -0.10244E-03 19640   0.111E-01    0.368E-01
DAV:  28    -0.114512999583E+04   -0.77964E-04   -0.41881E-04 17480   0.900E-02    0.206E-01
DAV:  29    -0.114513004813E+04   -0.52296E-04   -0.24443E-05  9648   0.585E-02    0.140E-01
DAV:  30    -0.114513012692E+04   -0.78796E-04   -0.20113E-04 15712   0.680E-02    0.891E-02
DAV:  31    -0.114513014029E+04   -0.13365E-04   -0.23479E-05  8936   0.521E-02    0.852E-02
DAV:  32    -0.114513015636E+04   -0.16073E-04   -0.22471E-05  8984   0.456E-02    0.865E-02
DAV:  33    -0.114513017407E+04   -0.17713E-04   -0.10111E-05  7632   0.353E-02    0.101E-01
DAV:  34    -0.114513020073E+04   -0.26652E-04   -0.13111E-05  7488   0.482E-02    0.123E-01
DAV:  35    -0.114513019567E+04    0.50556E-05   -0.11127E-05  7360   0.424E-02
   1 F= -.11451302E+04 E0= -.11451007E+04  d E =-.590418E-01
```

Its density was then held while many empty bands were found on other meshes. ε₂ is the sum of the squared dipoles of all the vertical transitions at each energy, broadened by Gaussians of 0.2 eV, and ε₁ follows from it by the Kramers–Kronig relation. This treats electrons and holes as independent, so it has no excitons, no local fields and no transitions that need a phonon. These are the optical run's main settings.

```
ENCUT = 600
NBANDS = 562
ISMEAR = 0
SIGMA = 0.2
METAGGA = R2SCAN
LUSE_VDW = True
BPARAM = 11.95
CPARAM = 0.0093
ICHARG = 11
LOPTICS = True
OMEGAMAX = 120
NEDOS = 12001
CSHIFT = 0.01
```

#### Convergence

Bands cross the Fermi level, so there is no gap, and the free electrons screen light with a plasma energy ωp, which their velocities at the Fermi level set. The run has no spin. Magnetic order or a larger cell, which it doesn't allow, could open a gap. A run is complete up to its top band's lowest level, measured from the Fermi level, and VASP rounds the number of bands up to suit its processors.

On the 4×2×2 mesh VASP gives this tensor of ωp², in eV²:

```
 plasma frequency squared (from intraband transitions)
       3.880       0.048      -0.048
       0.048       0.144      -0.024
      -0.048      -0.024       0.024
```

On the 5×2×2 mesh VASP gives this tensor of ωp², in eV²:

```
 plasma frequency squared (from intraband transitions)
       1.503       0.058       0.005
       0.058       0.273      -0.017
       0.005      -0.017       0.094
```

On the 6×2×2 mesh VASP gives this tensor of ωp², in eV²:

```
 plasma frequency squared (from intraband transitions)
       2.361       0.004       0.035
       0.004       0.084       0.001
       0.035       0.001       0.101
```

| Mesh | Distinct points | Bands | Complete to (eV) | ωp² along x (eV²) | Along y | Along z |
| --- | --- | --- | --- | --- | --- | --- |
| 4×2×2 | 12 | 576 | 20.75 | 3.88 | 0.14 | 0.02 |
| 5×2×2 | 12 | 576 | 21.02 | 1.50 | 0.27 | 0.09 |
| 6×2×2 | 16 | 576 | 20.79 | 2.36 | 0.08 | 0.10 |

A metal's sums are rough, so the meshes are averaged. The free electrons add −ωp² / (ω (ω + iγ)) to the tensor, with an assumed damping γ of 0.1 eV. VASP's mean ωp² is 0.940 eV², whose root is 0.97 eV.

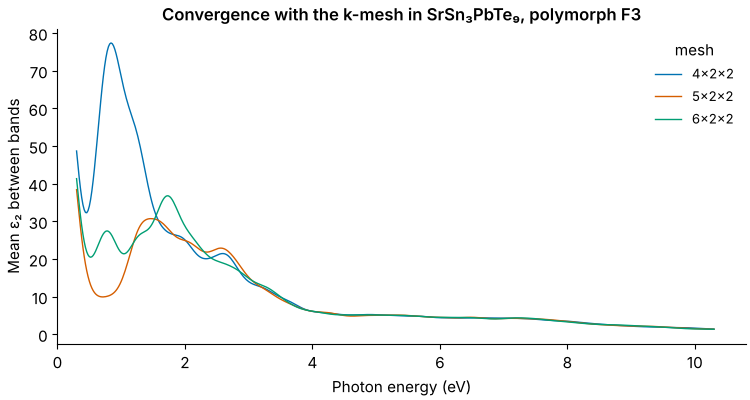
Ordering F3-48 (P1). The mean ε₂ of transitions between bands on each k-mesh, as calculated, with no shift and no further smoothing.

#### The spectrum

 These are rows of VASP's imaginary part, every 0.1 eV and then every 0.5, on the 6×2×2 mesh, which has only the transitions between bands.

```
  frequency dependent IMAGINARY DIELECTRIC FUNCTION (independent particle, no local field effects) density-density
     E(ev)      X         Y         Z
    0.100000   28.877965   79.394985   19.775195
    0.200000   40.930113   96.330044   26.080970
    0.300000   35.851810   66.800985   21.413381
    0.400000   25.889837   38.094060   15.617667
    0.500000   20.130190   28.892318   12.831723
    0.600000   19.643649   34.737180   12.076349
    0.700000   21.352615   45.135726   11.851063
    0.800000   21.825394   48.402451   11.882751
    0.900000   20.384262   40.531481   13.104624
    1.000000   19.838134   29.627167   15.706764
    1.100000   23.574274   24.275142   18.015420
    1.200000   30.729089   24.102406   18.792660
    1.300000   35.760453   25.038957   18.980013
    1.400000   36.470370   26.457106   19.868348
    1.500000   37.464042   30.310647   21.551128
    1.600000   41.251977   36.589302   23.418067
    1.700000   43.477888   41.552982   24.947247
    1.800000   40.222321   40.848995   26.270801
    1.900000   33.715445   35.153736   27.739306
    2.000000   28.065523   29.420187   28.745919
    2.100000   24.432910   26.076807   28.141752
    2.200000   22.097675   23.887130   25.967246
    2.300000   20.416609   21.782792   23.567915
    2.400000   19.157024   19.969710   22.055761
    2.500000   18.319245   18.927343   21.276014
    2.600000   17.715683   18.662039   20.375887
    2.700000   17.127541   18.573499   19.036402
    2.800000   16.454892   17.941302   17.682790
    2.900000   15.263589   16.425130   16.891434
    3.000000   13.499151   14.393619   16.781608
    3.100000   12.039777   12.693795   16.790239
    3.200000   11.346477   11.686582   16.322592
    3.300000   10.814399   10.911038   15.338675
    3.400000    9.844737    9.830422   14.116379
    3.500000    8.571890    8.474616   12.858086
    3.600000    7.417107    7.236809   11.566413
    3.700000    6.527967    6.345525   10.264090
    3.800000    5.849117    5.774031    9.220986
    3.900000    5.342499    5.427151    8.617651
    4.000000    5.000471    5.225225    8.213973
    4.100000    4.776448    5.117828    7.696298
    4.200000    4.593396    5.076809    7.047830
    4.300000    4.446534    5.087735    6.454305
    4.400000    4.390899    5.123167    6.058307
    4.500000    4.420777    5.133137    5.864006
    4.600000    4.479965    5.090584    5.806824
    4.700000    4.548779    4.995223    5.864180
    4.800000    4.616418    4.851353    6.010144
    4.900000    4.663883    4.693087    6.120795
    5.000000    4.699292    4.584743    6.101632
    5.100000    4.728010    4.554086    6.001495
    5.200000    4.750757    4.572119    5.896439
    5.300000    4.785362    4.596072    5.805684
    5.400000    4.814409    4.593478    5.705996
    5.500000    4.787069    4.558988    5.562994
    5.600000    4.700418    4.506626    5.380478
    5.700000    4.596239    4.432155    5.186738
    5.800000    4.496132    4.347646    5.011264
    5.900000    4.419039    4.299870    4.895431
    6.000000    4.396242    4.296193    4.842403
    6.100000    4.429169    4.300459    4.788686
    6.200000    4.497314    4.312612    4.681367
    6.300000    4.576296    4.355332    4.530947
    6.400000    4.640337    4.382839    4.392308
    6.500000    4.658160    4.317250    4.307550
    6.600000    4.603423    4.155380    4.253067
    6.700000    4.495114    3.975215    4.176293
    6.800000    4.412456    3.874274    4.068392
    6.900000    4.456321    3.900013    3.976133
    7.000000    4.632399    4.021445    3.942521
    7.100000    4.818517    4.163643    3.948649
    7.200000    4.897586    4.253258    3.953262
    7.300000    4.847649    4.260135    3.949292
    7.400000    4.706761    4.213916    3.921649
    7.500000    4.502179    4.136289    3.826936
    7.600000    4.265068    4.002682    3.664115
    7.700000    4.049668    3.821634    3.490758
    7.800000    3.854385    3.636188    3.358582
    7.900000    3.634991    3.448265    3.271863
    8.000000    3.403015    3.249529    3.205652
    8.100000    3.196104    3.048645    3.141936
    8.200000    3.019536    2.844531    3.073972
    8.300000    2.872566    2.650390    2.996388
    8.400000    2.760986    2.492905    2.910666
    8.500000    2.683306    2.382033    2.827465
    8.600000    2.630677    2.319071    2.758218
    8.700000    2.582976    2.292763    2.712453
    8.800000    2.509607    2.273744    2.683062
    8.900000    2.399108    2.229556    2.639280
    9.000000    2.275518    2.149952    2.569617
    9.100000    2.172326    2.064141    2.499591
    9.200000    2.101364    1.994537    2.439461
    9.300000    2.041466    1.924087    2.366586
    9.400000    1.958143    1.834085    2.266401
    9.500000    1.850569    1.729367    2.141464
    9.600000    1.744187    1.618979    2.004018
    9.700000    1.640332    1.501148    1.882816
    9.800000    1.532251    1.382923    1.799917
    9.900000    1.432720    1.289207    1.752082
   10.000000    1.358634    1.235111    1.723981
   10.100000    1.315505    1.214197    1.688849
   10.200000    1.294237    1.215017    1.620349
   10.300000    1.286904    1.225575    1.528062
   10.500000    1.338660    1.253608    1.387923
   11.000000    1.175129    1.143715    1.259557
   11.500000    0.936612    0.935450    1.114272
   12.000000    0.802362    0.765095    0.943816
   12.500000    0.655432    0.680158    0.732283
   13.000000    0.634761    0.595249    0.576539
   13.500000    0.561039    0.524156    0.587426
   14.000000    0.446995    0.430208    0.548778
   14.500000    0.444746    0.415044    0.451630
   15.000000    0.400828    0.406812    0.387396
   15.500000    0.379634    0.377596    0.341574
   16.000000    0.279275    0.293489    0.299534
   16.500000    0.273978    0.271376    0.268801
   17.000000    0.271669    0.264246    0.223185
   17.500000    0.209273    0.200216    0.196438
   18.000000    0.158700    0.148413    0.172395
   18.500000    0.141965    0.136583    0.178111
   19.000000    0.152143    0.147863    0.187027
   19.500000    0.165304    0.158660    0.173857
   20.000000    0.176692    0.178687    0.195266
   20.500000    0.173046    0.168461    0.193303
```

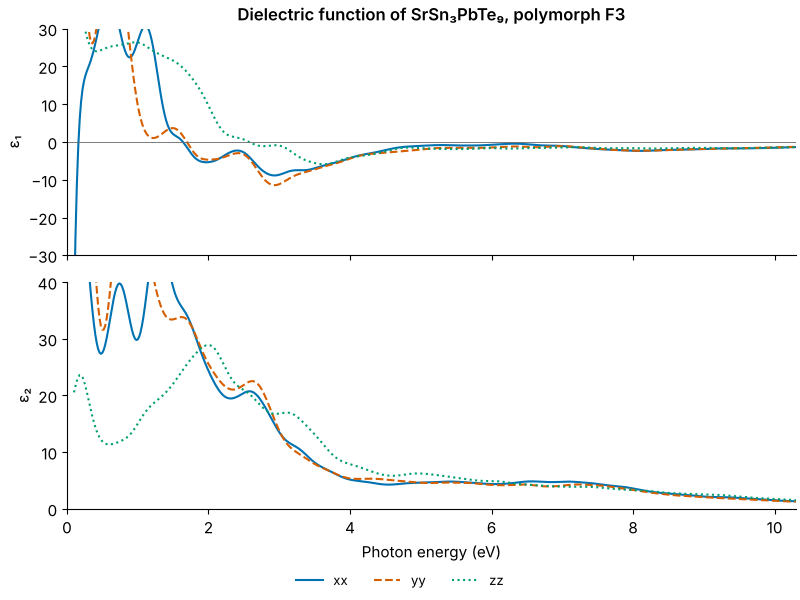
Ordering F3-48 (P1). The real (top) and imaginary (bottom) diagonal parts of the dielectric tensor from independent transitions in r²SCAN+rVV10, with the free electrons' term. It is drawn from 0.1 eV, with the scales cut.

The table gives the tensor that results, in the axes above, each value as a mean over 0.02 eV. The complex index is n + ik = √ε, the absorption coefficient is α = 4πk/λ, and the reflectance face on is |(√ε − 1)/(√ε + 1)|². In the table n, k and α are those of the mean of the tensor's diagonal, and R is the mean over its three principal polarisations.

| Energy (eV) | ε₁ xx | ε₁ yy | ε₁ zz | ε₂ xx | ε₂ yy | ε₂ zz | n | k | α (1/µm) | R (%) |
| --- | --- | --- | --- | --- | --- | --- | --- | --- | --- | --- |
| 0.2 | 10.71 | 73.90 | 35.72 | 65.14 | 106.80 | 23.58 | 7.637 | 4.267 | 8.65 | 65.9 |
| 0.3 | 19.65 | 31.18 | 26.67 | 43.69 | 74.67 | 19.54 | 6.267 | 3.667 | 11.15 | 60.7 |
| 0.4 | 25.97 | 28.25 | 24.05 | 30.81 | 42.92 | 14.43 | 5.718 | 2.570 | 10.42 | 55.2 |
| 0.5 | 34.28 | 41.24 | 24.45 | 27.51 | 31.58 | 11.89 | 6.091 | 1.942 | 9.84 | 54.2 |
| 0.6 | 38.12 | 52.07 | 25.16 | 32.80 | 37.41 | 11.34 | 6.540 | 2.078 | 12.64 | 56.0 |
| 0.7 | 33.55 | 52.31 | 25.54 | 39.00 | 51.69 | 11.63 | 6.616 | 2.577 | 18.29 | 57.5 |
| 0.8 | 25.41 | 40.61 | 25.81 | 38.46 | 63.86 | 12.19 | 6.306 | 3.026 | 24.54 | 58.0 |
| 0.9 | 22.46 | 23.50 | 26.24 | 32.57 | 66.27 | 13.21 | 5.852 | 3.191 | 29.11 | 57.7 |
| 1.0 | 26.59 | 9.81 | 26.34 | 29.87 | 59.67 | 14.99 | 5.548 | 3.141 | 31.83 | 57.7 |
| 1.1 | 30.69 | 2.98 | 25.56 | 35.54 | 50.20 | 16.93 | 5.443 | 3.144 | 35.05 | 58.4 |
| 1.2 | 26.74 | 1.07 | 24.33 | 45.13 | 42.24 | 18.34 | 5.323 | 3.310 | 40.25 | 58.8 |
| 1.3 | 15.53 | 1.58 | 23.28 | 49.16 | 36.77 | 19.39 | 5.053 | 3.474 | 45.77 | 58.8 |
| 1.4 | 5.80 | 2.98 | 22.45 | 45.02 | 33.94 | 20.56 | 4.753 | 3.490 | 49.52 | 58.5 |
| 1.5 | 2.10 | 3.67 | 21.55 | 39.12 | 33.42 | 22.05 | 4.578 | 3.443 | 52.35 | 58.2 |
| 1.6 | 0.78 | 2.52 | 20.27 | 36.03 | 33.80 | 23.82 | 4.475 | 3.488 | 56.56 | 58.4 |
| 1.7 | -1.56 | -0.18 | 18.42 | 34.04 | 33.33 | 25.59 | 4.304 | 3.600 | 62.03 | 59.1 |
| 1.8 | -4.03 | -2.94 | 16.06 | 30.97 | 31.17 | 27.12 | 4.058 | 3.666 | 66.88 | 59.6 |
| 1.9 | -5.21 | -4.39 | 13.18 | 27.41 | 28.16 | 28.35 | 3.821 | 3.661 | 70.50 | 59.6 |
| 2.0 | -5.35 | -4.69 | 9.62 | 24.35 | 25.56 | 28.90 | 3.614 | 3.634 | 73.66 | 59.3 |
| 2.1 | -4.88 | -4.57 | 5.83 | 21.85 | 23.55 | 28.06 | 3.414 | 3.586 | 76.33 | 58.6 |
| 2.2 | -3.87 | -4.14 | 2.96 | 20.12 | 21.99 | 25.86 | 3.243 | 3.493 | 77.88 | 57.6 |
| 2.3 | -2.78 | -3.45 | 1.63 | 19.47 | 21.12 | 23.44 | 3.151 | 3.386 | 78.94 | 56.3 |
| 2.4 | -2.27 | -2.98 | 1.20 | 19.74 | 21.14 | 21.82 | 3.130 | 3.339 | 81.22 | 55.7 |
| 2.5 | -2.78 | -3.34 | 0.64 | 20.44 | 21.86 | 20.93 | 3.109 | 3.390 | 85.89 | 56.2 |
| 2.6 | -4.42 | -5.02 | -0.26 | 20.71 | 22.50 | 20.00 | 3.007 | 3.503 | 92.32 | 57.5 |
| 2.7 | -6.49 | -7.66 | -0.96 | 19.82 | 21.98 | 18.71 | 2.806 | 3.593 | 98.33 | 58.9 |
| 2.8 | -8.07 | -10.12 | -1.10 | 17.95 | 19.86 | 17.49 | 2.559 | 3.602 | 102.22 | 60.0 |
| 2.9 | -8.82 | -11.35 | -0.91 | 15.67 | 16.77 | 16.82 | 2.327 | 3.528 | 103.69 | 60.7 |
| 3.0 | -8.69 | -11.17 | -0.96 | 13.51 | 13.78 | 16.80 | 2.158 | 3.405 | 103.53 | 60.9 |
| 3.1 | -8.01 | -10.16 | -1.69 | 12.02 | 11.62 | 16.96 | 2.055 | 3.293 | 103.46 | 60.8 |
| 3.2 | -7.53 | -9.08 | -2.97 | 11.20 | 10.36 | 16.66 | 1.973 | 3.228 | 104.70 | 60.5 |
| 3.3 | -7.49 | -8.35 | -4.19 | 10.39 | 9.52 | 15.71 | 1.864 | 3.186 | 106.56 | 60.7 |
| 3.4 | -7.41 | -7.83 | -5.03 | 9.27 | 8.71 | 14.45 | 1.731 | 3.122 | 107.59 | 60.9 |
| 3.5 | -6.96 | -7.26 | -5.58 | 8.16 | 7.91 | 13.13 | 1.606 | 3.030 | 107.48 | 60.8 |
| 3.6 | -6.37 | -6.68 | -5.89 | 7.37 | 7.26 | 11.70 | 1.499 | 2.926 | 106.76 | 60.3 |
| 3.7 | -5.90 | -6.17 | -5.78 | 6.74 | 6.71 | 10.23 | 1.403 | 2.814 | 105.52 | 59.6 |
| 3.8 | -5.44 | -5.67 | -5.25 | 6.11 | 6.15 | 9.03 | 1.322 | 2.684 | 103.37 | 58.6 |
| 3.9 | -4.88 | -5.06 | -4.61 | 5.53 | 5.64 | 8.30 | 1.275 | 2.545 | 100.58 | 56.8 |
| 4.0 | -4.25 | -4.38 | -4.13 | 5.14 | 5.35 | 7.86 | 1.264 | 2.419 | 98.08 | 54.5 |
| 4.1 | -3.70 | -3.80 | -3.84 | 4.94 | 5.26 | 7.49 | 1.269 | 2.322 | 96.51 | 52.3 |
| 4.2 | -3.31 | -3.39 | -3.61 | 4.79 | 5.28 | 7.06 | 1.270 | 2.247 | 95.67 | 50.5 |
| 4.3 | -2.97 | -3.14 | -3.33 | 4.60 | 5.30 | 6.60 | 1.263 | 2.177 | 94.89 | 48.9 |
| 4.4 | -2.59 | -2.97 | -2.94 | 4.39 | 5.25 | 6.19 | 1.256 | 2.101 | 93.69 | 47.2 |
| 4.5 | -2.16 | -2.83 | -2.49 | 4.27 | 5.15 | 5.91 | 1.264 | 2.022 | 92.23 | 45.2 |
| 4.6 | -1.74 | -2.68 | -2.03 | 4.27 | 5.03 | 5.81 | 1.290 | 1.953 | 91.06 | 43.1 |
| 4.7 | -1.43 | -2.52 | -1.67 | 4.38 | 4.91 | 5.89 | 1.327 | 1.906 | 90.79 | 41.4 |
| 4.8 | -1.24 | -2.36 | -1.49 | 4.49 | 4.80 | 6.07 | 1.360 | 1.883 | 91.61 | 40.5 |
| 4.9 | -1.13 | -2.20 | -1.51 | 4.56 | 4.69 | 6.21 | 1.376 | 1.873 | 93.00 | 40.0 |
| 5.0 | -1.03 | -2.02 | -1.63 | 4.59 | 4.59 | 6.22 | 1.380 | 1.861 | 94.29 | 39.6 |
| 5.1 | -0.93 | -1.82 | -1.74 | 4.63 | 4.55 | 6.13 | 1.382 | 1.846 | 95.40 | 39.1 |
| 5.2 | -0.85 | -1.66 | -1.82 | 4.68 | 4.57 | 5.99 | 1.385 | 1.833 | 96.63 | 38.7 |
| 5.3 | -0.82 | -1.58 | -1.86 | 4.75 | 4.62 | 5.82 | 1.385 | 1.827 | 98.16 | 38.5 |
| 5.4 | -0.85 | -1.56 | -1.88 | 4.80 | 4.63 | 5.65 | 1.377 | 1.824 | 99.83 | 38.6 |
| 5.5 | -0.91 | -1.54 | -1.89 | 4.77 | 4.60 | 5.48 | 1.362 | 1.817 | 101.27 | 38.6 |
| 5.6 | -0.94 | -1.52 | -1.87 | 4.70 | 4.58 | 5.30 | 1.346 | 1.805 | 102.44 | 38.5 |
| 5.7 | -0.94 | -1.55 | -1.83 | 4.61 | 4.54 | 5.13 | 1.329 | 1.791 | 103.47 | 38.4 |
| 5.8 | -0.92 | -1.58 | -1.75 | 4.52 | 4.43 | 4.98 | 1.311 | 1.771 | 104.09 | 38.1 |
| 5.9 | -0.86 | -1.53 | -1.66 | 4.42 | 4.29 | 4.90 | 1.301 | 1.744 | 104.26 | 37.6 |
| 6.0 | -0.75 | -1.43 | -1.63 | 4.36 | 4.20 | 4.89 | 1.302 | 1.722 | 104.71 | 37.0 |
| 6.1 | -0.63 | -1.34 | -1.70 | 4.36 | 4.16 | 4.84 | 1.303 | 1.709 | 105.63 | 36.6 |
| 6.2 | -0.52 | -1.25 | -1.77 | 4.41 | 4.16 | 4.69 | 1.303 | 1.696 | 106.59 | 36.3 |
| 6.3 | -0.46 | -1.19 | -1.76 | 4.53 | 4.20 | 4.50 | 1.307 | 1.687 | 107.72 | 36.1 |
| 6.4 | -0.48 | -1.22 | -1.69 | 4.68 | 4.26 | 4.36 | 1.313 | 1.689 | 109.58 | 36.2 |
| 6.5 | -0.61 | -1.32 | -1.63 | 4.80 | 4.25 | 4.28 | 1.307 | 1.701 | 112.04 | 36.6 |
| 6.6 | -0.77 | -1.40 | -1.61 | 4.82 | 4.14 | 4.20 | 1.286 | 1.706 | 114.15 | 37.0 |
| 6.7 | -0.90 | -1.36 | -1.59 | 4.77 | 4.00 | 4.11 | 1.264 | 1.697 | 115.26 | 37.1 |
| 6.8 | -0.95 | -1.25 | -1.55 | 4.71 | 3.93 | 4.00 | 1.254 | 1.680 | 115.79 | 36.7 |
| 6.9 | -0.98 | -1.14 | -1.48 | 4.71 | 3.97 | 3.93 | 1.259 | 1.670 | 116.77 | 36.3 |
| 7.0 | -1.07 | -1.11 | -1.43 | 4.77 | 4.08 | 3.89 | 1.267 | 1.676 | 118.90 | 36.4 |
| 7.1 | -1.25 | -1.17 | -1.39 | 4.79 | 4.20 | 3.88 | 1.266 | 1.695 | 121.99 | 36.9 |
| 7.2 | -1.44 | -1.33 | -1.39 | 4.73 | 4.28 | 3.88 | 1.250 | 1.717 | 125.33 | 37.6 |
| 7.3 | -1.59 | -1.51 | -1.43 | 4.62 | 4.26 | 3.88 | 1.226 | 1.736 | 128.43 | 38.5 |
| 7.4 | -1.74 | -1.66 | -1.50 | 4.52 | 4.19 | 3.86 | 1.197 | 1.750 | 131.28 | 39.3 |
| 7.5 | -1.88 | -1.80 | -1.59 | 4.38 | 4.12 | 3.78 | 1.161 | 1.762 | 133.91 | 40.2 |
| 7.6 | -1.97 | -1.96 | -1.65 | 4.20 | 4.02 | 3.65 | 1.121 | 1.765 | 135.96 | 41.1 |
| 7.7 | -2.03 | -2.09 | -1.65 | 4.06 | 3.85 | 3.53 | 1.084 | 1.760 | 137.38 | 41.7 |
| 7.8 | -2.12 | -2.17 | -1.64 | 3.95 | 3.67 | 3.43 | 1.050 | 1.755 | 138.72 | 42.3 |
| 7.9 | -2.24 | -2.24 | -1.62 | 3.79 | 3.51 | 3.36 | 1.015 | 1.750 | 140.16 | 42.9 |
| 8.0 | -2.33 | -2.29 | -1.63 | 3.57 | 3.32 | 3.31 | 0.976 | 1.743 | 141.31 | 43.7 |
| 8.1 | -2.36 | -2.31 | -1.67 | 3.33 | 3.13 | 3.24 | 0.936 | 1.729 | 141.91 | 44.4 |
| 8.2 | -2.33 | -2.30 | -1.71 | 3.11 | 2.94 | 3.15 | 0.897 | 1.708 | 141.93 | 44.9 |
| 8.3 | -2.25 | -2.26 | -1.74 | 2.92 | 2.77 | 3.02 | 0.864 | 1.682 | 141.47 | 45.2 |
| 8.4 | -2.17 | -2.21 | -1.72 | 2.78 | 2.62 | 2.90 | 0.837 | 1.653 | 140.76 | 45.3 |
| 8.5 | -2.11 | -2.15 | -1.67 | 2.68 | 2.48 | 2.80 | 0.815 | 1.626 | 140.06 | 45.2 |
| 8.6 | -2.06 | -2.07 | -1.63 | 2.58 | 2.36 | 2.72 | 0.798 | 1.600 | 139.49 | 45.0 |
| 8.7 | -2.03 | -2.00 | -1.59 | 2.49 | 2.27 | 2.66 | 0.784 | 1.578 | 139.14 | 44.9 |
| 8.8 | -2.00 | -1.95 | -1.56 | 2.39 | 2.20 | 2.62 | 0.770 | 1.559 | 139.07 | 44.8 |
| 8.9 | -1.97 | -1.91 | -1.55 | 2.27 | 2.13 | 2.58 | 0.754 | 1.542 | 139.10 | 44.9 |
| 9.0 | -1.89 | -1.87 | -1.56 | 2.15 | 2.05 | 2.55 | 0.738 | 1.523 | 138.92 | 45.0 |
| 9.1 | -1.80 | -1.82 | -1.58 | 2.08 | 1.97 | 2.50 | 0.725 | 1.503 | 138.66 | 44.9 |
| 9.2 | -1.73 | -1.78 | -1.61 | 2.05 | 1.90 | 2.45 | 0.716 | 1.489 | 138.85 | 44.8 |
| 9.3 | -1.70 | -1.74 | -1.65 | 2.03 | 1.84 | 2.36 | 0.702 | 1.480 | 139.48 | 45.0 |
| 9.4 | -1.71 | -1.70 | -1.67 | 1.98 | 1.77 | 2.26 | 0.681 | 1.469 | 139.98 | 45.5 |
| 9.5 | -1.71 | -1.66 | -1.67 | 1.91 | 1.70 | 2.14 | 0.659 | 1.454 | 140.02 | 46.0 |
| 9.6 | -1.69 | -1.62 | -1.65 | 1.82 | 1.64 | 2.03 | 0.638 | 1.435 | 139.66 | 46.4 |
| 9.7 | -1.66 | -1.58 | -1.61 | 1.74 | 1.58 | 1.93 | 0.618 | 1.414 | 139.05 | 46.6 |
| 9.8 | -1.63 | -1.54 | -1.56 | 1.65 | 1.51 | 1.85 | 0.601 | 1.393 | 138.33 | 46.7 |
| 9.9 | -1.59 | -1.50 | -1.52 | 1.57 | 1.45 | 1.79 | 0.585 | 1.371 | 137.57 | 46.9 |
| 10.0 | -1.54 | -1.45 | -1.49 | 1.49 | 1.39 | 1.73 | 0.569 | 1.348 | 136.64 | 46.9 |
| 10.1 | -1.48 | -1.39 | -1.46 | 1.42 | 1.33 | 1.67 | 0.556 | 1.324 | 135.52 | 46.9 |
| 10.2 | -1.41 | -1.33 | -1.43 | 1.36 | 1.29 | 1.59 | 0.545 | 1.299 | 134.31 | 46.6 |
| 10.5 | -1.23 | -1.20 | -1.29 | 1.28 | 1.21 | 1.42 | 0.528 | 1.233 | 131.20 | 45.3 |
| 11.0 | -1.11 | -1.05 | -1.09 | 1.10 | 1.07 | 1.25 | 0.494 | 1.151 | 128.32 | 44.5 |
| 11.5 | -0.94 | -0.89 | -0.99 | 0.98 | 0.92 | 1.12 | 0.468 | 1.075 | 125.31 | 43.6 |
| 12.0 | -0.87 | -0.81 | -0.91 | 0.80 | 0.78 | 0.95 | 0.414 | 1.017 | 123.73 | 45.5 |
| 12.5 | -0.65 | -0.62 | -0.80 | 0.64 | 0.64 | 0.74 | 0.369 | 0.910 | 115.33 | 45.4 |
| 13.0 | -0.50 | -0.50 | -0.58 | 0.61 | 0.59 | 0.57 | 0.364 | 0.812 | 106.95 | 42.2 |
| 13.5 | -0.38 | -0.38 | -0.40 | 0.56 | 0.54 | 0.60 | 0.386 | 0.733 | 100.27 | 37.2 |
| 14.0 | -0.30 | -0.30 | -0.37 | 0.50 | 0.48 | 0.54 | 0.372 | 0.681 | 96.63 | 36.6 |
| 14.5 | -0.21 | -0.18 | -0.28 | 0.45 | 0.43 | 0.46 | 0.370 | 0.601 | 88.34 | 33.8 |
| 15.0 | -0.15 | -0.13 | -0.20 | 0.41 | 0.42 | 0.39 | 0.374 | 0.544 | 82.75 | 31.6 |
| 15.5 | -0.10 | -0.09 | -0.10 | 0.39 | 0.37 | 0.34 | 0.375 | 0.489 | 76.79 | 29.6 |
| 16.0 | -0.03 | -0.03 | -0.03 | 0.30 | 0.31 | 0.30 | 0.371 | 0.408 | 66.15 | 27.5 |
| 16.5 | 0.06 | 0.05 | 0.04 | 0.27 | 0.26 | 0.27 | 0.399 | 0.334 | 55.78 | 22.9 |
| 17.0 | 0.10 | 0.11 | 0.11 | 0.24 | 0.23 | 0.22 | 0.421 | 0.273 | 46.99 | 19.5 |
| 17.5 | 0.17 | 0.18 | 0.18 | 0.18 | 0.18 | 0.20 | 0.466 | 0.199 | 35.35 | 14.8 |
| 18.0 | 0.25 | 0.26 | 0.26 | 0.16 | 0.16 | 0.17 | 0.530 | 0.153 | 27.91 | 10.3 |
| 18.5 | 0.34 | 0.34 | 0.34 | 0.15 | 0.16 | 0.18 | 0.599 | 0.136 | 25.42 | 6.9 |
| 19.0 | 0.39 | 0.39 | 0.38 | 0.17 | 0.16 | 0.18 | 0.635 | 0.134 | 25.88 | 5.6 |
| 19.5 | 0.45 | 0.44 | 0.44 | 0.18 | 0.17 | 0.17 | 0.678 | 0.127 | 25.16 | 4.2 |
| 20.0 | 0.47 | 0.48 | 0.49 | 0.18 | 0.18 | 0.20 | 0.707 | 0.132 | 26.70 | 3.5 |
| 20.5 | 0.52 | 0.52 | 0.51 | 0.18 | 0.17 | 0.19 | 0.729 | 0.124 | 25.82 | 3.0 |

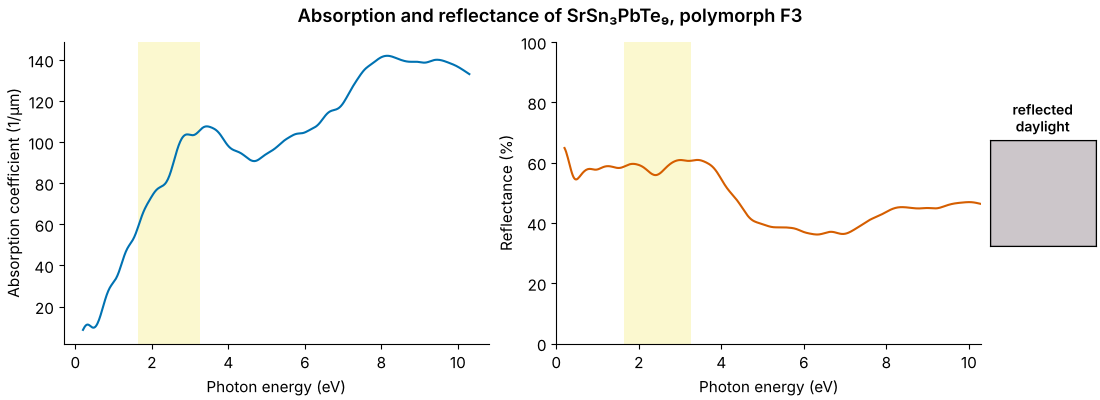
Ordering F3-48 (P1). The absorption coefficient of the mean permittivity (left), and the reflectance face on as a mean over polarisations, smoothed by 0.05 eV (middle). Yellow marks the visible range. The square is the colour of reflected daylight.

Reflected daylight has the CIELAB coordinates L* 80, a* 3, b* -2, which is light grey.

These are the most prominent peaks of the mean ε₂ between bands below 10 eV, after smoothing by 0.1 eV.

| Energy (eV) | ε₂ |
| --- | --- |
| 0.86 | 36.51 |

#### Energy loss and films

A fast electron loses energy in proportion to −Im(1/ε), which peaks at a plasmon, where ε₁ passes through zero. A peak at which ε₁ stays far from zero comes from transitions between bands, and the main plasmon can lie above the range shown. Local fields, which are left out, move such peaks.

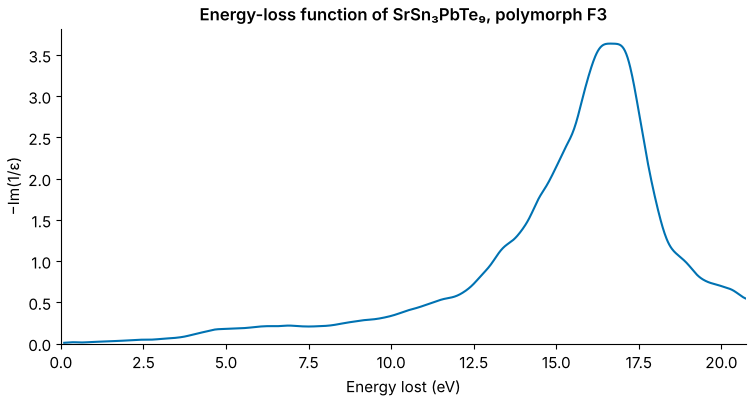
Ordering F3-48 (P1). The loss function of the mean permittivity, as fast electrons would see it at small angles, smoothed by 0.1 eV.

| Peak (eV) | −Im(1/ε) | ε₁ there | ε₂ there |
| --- | --- | --- | --- |
| 16.64 | 3.64 | 0.06 | 0.26 |

A free-standing film of thickness d passes the share |(1 − r²) e^(iδ) / (1 − r² e^(2iδ))|² of the light, with r = (√ε − 1)/(√ε + 1) and δ = 2π √ε d/λ. The table gives it in %, for the mean permittivity.

| Wavelength (nm) | 5 nm | 20 nm | 50 nm |
| --- | --- | --- | --- |
| 193 | 52.6 | 11.1 | 0.4 |
| 248 | 55.7 | 14.0 | 0.9 |
| 355 | 45.6 | 7.9 | 0.3 |
| 405 | 40.2 | 6.7 | 0.3 |
| 486 | 35.0 | 6.3 | 0.5 |
| 589 | 36.6 | 7.2 | 0.8 |
| 656 | 35.7 | 7.2 | 1.0 |
| 1064 | 42.5 | 10.3 | 3.0 |
| 1550 | 49.8 | 13.3 | 4.3 |
| 2500 | 73.5 | 31.9 | 11.3 |

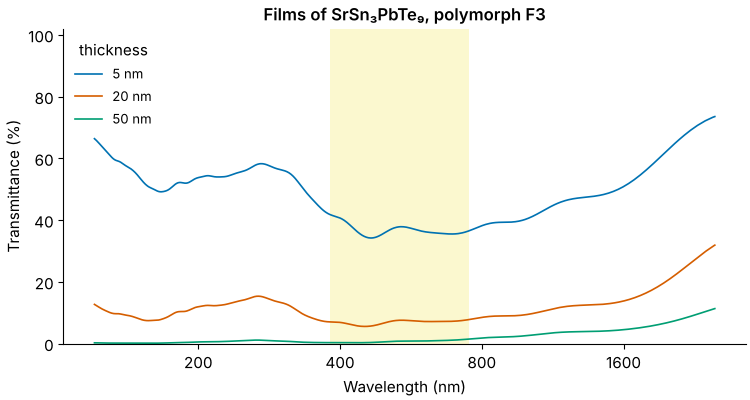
Ordering F3-48 (P1). The transmittance of free-standing films of fine grains. Yellow marks the visible range.

#### Error bars

Each value was found again on each mesh alone. Its error bar is their standard deviation. The meshes are close to each other, and all have the same count along a₂ and a₃, so that covers only part of the sampling's error, and not the smearing, the functional or the assumed damping.

|  | Value | 4×2×2 | 5×2×2 | 6×2×2 | ± |
| --- | --- | --- | --- | --- | --- |
| Plasma edge along x, where ε₁ first rises through zero (eV) | 0.16 | 0.17 | 0.14 | 0.17 | 0.02 |
| Plasma energy of the free electrons, as a root mean square (eV) | 0.97 | 1.16 | 0.79 | 0.92 | 0.19 |
| Least principal plasma energy (eV) | 0.27 | 0.14 | 0.30 | 0.29 | 0.09 |
| Greatest principal plasma energy (eV) | 1.61 | 1.97 | 1.23 | 1.54 | 0.37 |
| Reflectance at 193 nm (%) | 36.3 | 38.1 | 34.9 | 36.3 | 1.6 |
| Reflectance at 450 nm (%) | 59.6 | 62.4 | 58.8 | 57.3 | 2.6 |
| Reflectance at 589 nm (%) | 58.6 | 62.7 | 54.5 | 60.1 | 4.2 |
| Reflectance at 1550 nm (%) | 58.0 | 64.7 | 46.3 | 54.3 | 9.2 |

### Ordering F3-301 (P1)

#### Set-up

The cell has 42 atoms, and these vectors in Å, which fix the axes x, y and z and all fractional coordinates: a₁ = (4.4551, 0.0009, 0.0154); a₂ = (-0.0095, 13.5809, 0.0144); a₃ = (-0.2611, -4.5219, 22.8419). The ground state is that of r²SCAN+rVV10 in VASP, at 600 eV on an 8×3×2 mesh, with 366 valence electrons.

```
       N       E                     dE             d eps       ncg     rms          rms(c)
DAV:   1     0.778963723868E+04    0.77896E+04   -0.91983E+04 19976   0.737E+03
DAV:   2     0.293027153099E+04   -0.48594E+04   -0.40547E+04 12792   0.220E+03
DAV:   3     0.635055535589E+02   -0.28668E+04   -0.27292E+04 15904   0.604E+02
DAV:   4    -0.894182251146E+03   -0.95769E+03   -0.90307E+03 22640   0.573E+02
DAV:   5    -0.114704494065E+04   -0.25286E+03   -0.23470E+03 22736   0.389E+02
DAV:   6    -0.120551227372E+04   -0.58467E+02   -0.54813E+02 22960   0.185E+02    0.136E+02
DAV:   7    -0.114397010595E+04    0.61542E+02   -0.14738E+02 22696   0.561E+01    0.540E+01
DAV:   8    -0.114557063966E+04   -0.16005E+01   -0.30587E+01 23296   0.418E+01    0.253E+01
DAV:   9    -0.114449825503E+04    0.10724E+01   -0.12402E+01 23192   0.149E+01    0.188E+01
DAV:  10    -0.114551685112E+04   -0.10186E+01   -0.98983E+00 22688   0.145E+01    0.142E+01
DAV:  11    -0.114500096715E+04    0.51588E+00   -0.40584E+00 21912   0.839E+00    0.130E+01
DAV:  12    -0.114547390972E+04   -0.47294E+00   -0.11452E+00 22616   0.451E+00    0.107E+01
DAV:  13    -0.114531105772E+04    0.16285E+00   -0.53609E-01 22040   0.474E+00    0.810E+00
DAV:  14    -0.114502938036E+04    0.28168E+00   -0.52547E-01 21008   0.363E+00    0.541E+00
DAV:  15    -0.114495828791E+04    0.71092E-01   -0.36021E-01 21200   0.270E+00    0.414E+00
DAV:  16    -0.114494425201E+04    0.14036E-01   -0.53224E-02 22312   0.135E+00    0.359E+00
DAV:  17    -0.114493006203E+04    0.14190E-01   -0.19283E-02 22632   0.788E-01    0.300E+00
DAV:  18    -0.114490425291E+04    0.25809E-01   -0.71718E-02 20616   0.154E+00    0.152E+00
DAV:  19    -0.114490574383E+04   -0.14909E-02   -0.46497E-02 22064   0.924E-01    0.802E-01
DAV:  20    -0.114490500149E+04    0.74234E-03   -0.10521E-02 21832   0.688E-01    0.696E-01
DAV:  21    -0.114490481173E+04    0.18976E-03   -0.39299E-03 21408   0.324E-01    0.806E-01
DAV:  22    -0.114490449716E+04    0.31457E-03   -0.15031E-03 22048   0.287E-01    0.610E-01
DAV:  23    -0.114490363211E+04    0.86505E-03   -0.14922E-03 20416   0.253E-01    0.389E-01
DAV:  24    -0.114490321542E+04    0.41670E-03   -0.12506E-03 19336   0.184E-01    0.293E-01
DAV:  25    -0.114490316991E+04    0.45508E-04   -0.39828E-04 17104   0.974E-02    0.218E-01
DAV:  26    -0.114490295156E+04    0.21835E-03   -0.19971E-04 15608   0.897E-02    0.182E-01
DAV:  27    -0.114490288995E+04    0.61603E-04   -0.36491E-04 19056   0.128E-01    0.801E-02
DAV:  28    -0.114490289057E+04   -0.61805E-06   -0.65063E-05 11792   0.572E-02
   1 F= -.11449029E+04 E0= -.11448714E+04  d E =-.630748E-01
```

Its density was then held while many empty bands were found on other meshes. ε₂ is the sum of the squared dipoles of all the vertical transitions at each energy, broadened by Gaussians of 0.2 eV, and ε₁ follows from it by the Kramers–Kronig relation. This treats electrons and holes as independent, so it has no excitons, no local fields and no transitions that need a phonon. These are the optical run's main settings.

```
ENCUT = 600
NBANDS = 562
ISMEAR = 0
SIGMA = 0.2
METAGGA = R2SCAN
LUSE_VDW = True
BPARAM = 11.95
CPARAM = 0.0093
ICHARG = 11
LOPTICS = True
OMEGAMAX = 120
NEDOS = 12001
CSHIFT = 0.01
```

#### Convergence

Bands cross the Fermi level, so there is no gap, and the free electrons screen light with a plasma energy ωp, which their velocities at the Fermi level set. The run has no spin. Magnetic order or a larger cell, which it doesn't allow, could open a gap. A run is complete up to its top band's lowest level, measured from the Fermi level, and VASP rounds the number of bands up to suit its processors.

On the 4×2×2 mesh VASP gives this tensor of ωp², in eV²:

```
 plasma frequency squared (from intraband transitions)
       5.374       0.232      -0.022
       0.232       0.022      -0.000
      -0.022      -0.000       0.006
```

On the 5×2×2 mesh VASP gives this tensor of ωp², in eV²:

```
 plasma frequency squared (from intraband transitions)
       2.801      -0.053       0.039
      -0.053       0.137       0.000
       0.039       0.000       0.039
```

On the 6×2×2 mesh VASP gives this tensor of ωp², in eV²:

```
 plasma frequency squared (from intraband transitions)
       3.258      -0.020      -0.011
      -0.020       0.068      -0.009
      -0.011      -0.009       0.059
```

| Mesh | Distinct points | Bands | Complete to (eV) | ωp² along x (eV²) | Along y | Along z |
| --- | --- | --- | --- | --- | --- | --- |
| 4×2×2 | 12 | 576 | 20.76 | 5.37 | 0.02 | 0.01 |
| 5×2×2 | 12 | 576 | 20.98 | 2.80 | 0.14 | 0.04 |
| 6×2×2 | 16 | 576 | 20.85 | 3.26 | 0.07 | 0.06 |

A metal's sums are rough, so the meshes are averaged. The free electrons add −ωp² / (ω (ω + iγ)) to the tensor, with an assumed damping γ of 0.1 eV. VASP's mean ωp² is 1.307 eV², whose root is 1.14 eV.

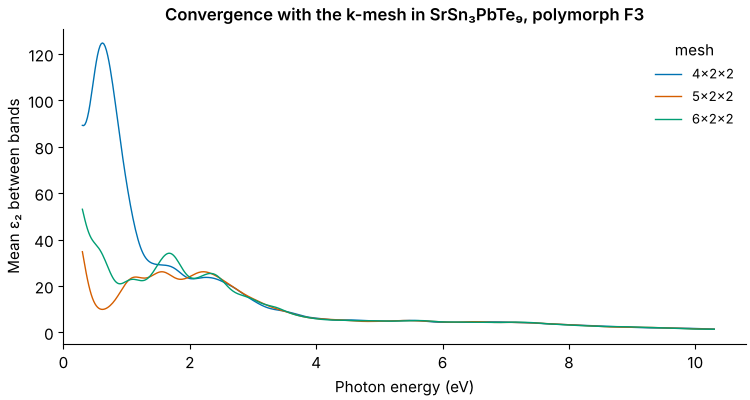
Ordering F3-301 (P1). The mean ε₂ of transitions between bands on each k-mesh, as calculated, with no shift and no further smoothing.

#### The spectrum

 These are rows of VASP's imaginary part, every 0.1 eV and then every 0.5, on the 6×2×2 mesh, which has only the transitions between bands.

```
  frequency dependent IMAGINARY DIELECTRIC FUNCTION (independent particle, no local field effects) density-density
     E(ev)      X         Y         Z
    0.100000   23.726896   98.283721   11.955155
    0.200000   40.771197  124.162685   16.669973
    0.300000   45.658782   99.324665   14.210131
    0.400000   41.126086   78.503832    9.323895
    0.500000   35.499300   73.765703    5.600830
    0.600000   31.933168   67.513882    3.989882
    0.700000   29.227228   51.780013    4.141429
    0.800000   27.858293   34.833922    5.560373
    0.900000   29.663253   25.276539    7.839606
    1.000000   33.473432   22.447369   10.286478
    1.100000   34.850628   21.746108   12.052030
    1.200000   32.244085   21.977530   12.996091
    1.300000   29.595686   24.570897   13.809884
    1.400000   30.803784   29.764250   15.200118
    1.500000   35.136231   35.710044   17.449237
    1.600000   39.187531   39.662749   20.428832
    1.700000   39.603677   38.749557   23.628454
    1.800000   34.622225   32.219237   26.677460
    1.900000   26.447361   23.886193   29.767194
    2.000000   19.677046   18.542511   33.099781
    2.100000   16.745528   17.377396   36.015440
    2.200000   16.996761   18.854147   37.349670
    2.300000   18.528020   20.926702   36.550429
    2.400000   19.533773   21.664200   33.633909
    2.500000   19.024472   20.348491   28.906920
    2.600000   17.417220   18.408466   23.514326
    2.700000   15.994752   17.497870   18.954536
    2.800000   15.319250   17.423654   15.942761
    2.900000   14.776791   16.915325   14.374873
    3.000000   13.632980   15.305294   13.754853
    3.100000   12.069810   13.075559   13.660005
    3.200000   10.850915   11.111757   13.893437
    3.300000   10.135488    9.719342   14.000952
    3.400000    9.337856    8.636553   13.393157
    3.500000    8.145383    7.701164   12.105444
    3.600000    6.923417    6.995725   10.688803
    3.700000    6.072053    6.499131    9.511452
    3.800000    5.606689    6.042282    8.598388
    3.900000    5.349254    5.568470    7.866641
    4.000000    5.127438    5.185340    7.272289
    4.100000    4.861189    4.991776    6.848988
    4.200000    4.578130    4.942740    6.659198
    4.300000    4.339194    4.901570    6.707828
    4.400000    4.163265    4.778037    6.845601
    4.500000    4.041966    4.606068    6.839270
    4.600000    4.021838    4.487872    6.658882
    4.700000    4.143201    4.466394    6.451526
    4.800000    4.340355    4.521808    6.217078
    4.900000    4.516150    4.603206    5.872133
    5.000000    4.626203    4.625805    5.520000
    5.100000    4.674452    4.562708    5.342629
    5.200000    4.696847    4.505014    5.364870
    5.300000    4.729978    4.539036    5.453079
    5.400000    4.810417    4.635278    5.493622
    5.500000    4.940810    4.727829    5.501131
    5.600000    5.019589    4.779416    5.507411
    5.700000    4.943739    4.742886    5.443755
    5.800000    4.760651    4.609455    5.235730
    5.900000    4.588939    4.441767    4.947670
    6.000000    4.482928    4.311283    4.745650
    6.100000    4.452107    4.237996    4.710221
    6.200000    4.477554    4.176126    4.744588
    6.300000    4.494946    4.090372    4.724539
    6.400000    4.490203    4.017659    4.650661
    6.500000    4.526472    4.004027    4.564959
    6.600000    4.590795    4.031693    4.442956
    6.700000    4.583678    4.060418    4.275636
    6.800000    4.528539    4.082950    4.134361
    6.900000    4.584398    4.111017    4.079076
    7.000000    4.781685    4.141216    4.086520
    7.100000    4.963637    4.150242    4.086178
    7.200000    5.020454    4.135244    4.030059
    7.300000    4.964011    4.126190    3.917412
    7.400000    4.794099    4.118303    3.764950
    7.500000    4.496402    4.048236    3.596418
    7.600000    4.144618    3.893061    3.440358
    7.700000    3.851980    3.722410    3.314882
    7.800000    3.634790    3.567080    3.223585
    7.900000    3.430340    3.373375    3.145625
    8.000000    3.220978    3.154312    3.069630
    8.100000    3.044423    2.972691    3.010382
    8.200000    2.923911    2.811598    2.946724
    8.300000    2.841764    2.632204    2.841855
    8.400000    2.756889    2.462854    2.732621
    8.500000    2.646160    2.344273    2.682916
    8.600000    2.541789    2.275218    2.686554
    8.700000    2.493259    2.243507    2.691490
    8.800000    2.479411    2.238364    2.667332
    8.900000    2.428317    2.231893    2.619466
    9.000000    2.312417    2.184902    2.561097
    9.100000    2.171781    2.081441    2.500154
    9.200000    2.058687    1.956143    2.449707
    9.300000    1.979897    1.857364    2.412910
    9.400000    1.902846    1.787278    2.369994
    9.500000    1.803252    1.704524    2.300123
    9.600000    1.693634    1.584634    2.196451
    9.700000    1.592773    1.447883    2.065866
    9.800000    1.493277    1.325762    1.933917
    9.900000    1.392970    1.240108    1.838454
   10.000000    1.315447    1.198589    1.787280
   10.100000    1.274574    1.184896    1.736513
   10.200000    1.258696    1.180671    1.653201
   10.300000    1.255510    1.191473    1.562971
   10.500000    1.276837    1.258031    1.466048
   11.000000    1.222457    1.131159    1.227243
   11.500000    0.952738    0.965656    0.948325
   12.000000    0.797425    0.767236    0.821528
   12.500000    0.661762    0.676763    0.732031
   13.000000    0.631572    0.599959    0.617338
   13.500000    0.526984    0.498574    0.662004
   14.000000    0.444715    0.416620    0.551567
   14.500000    0.445865    0.409051    0.474256
   15.000000    0.404382    0.403462    0.385748
   15.500000    0.381021    0.378862    0.339491
   16.000000    0.271480    0.295972    0.301945
   16.500000    0.274775    0.270850    0.262514
   17.000000    0.282372    0.270710    0.211879
   17.500000    0.212250    0.204110    0.189822
   18.000000    0.157932    0.148028    0.173476
   18.500000    0.141720    0.134522    0.177075
   19.000000    0.150379    0.145233    0.205614
   19.500000    0.164536    0.164930    0.190143
   20.000000    0.160419    0.158828    0.166008
   20.500000    0.173765    0.168842    0.187286
```

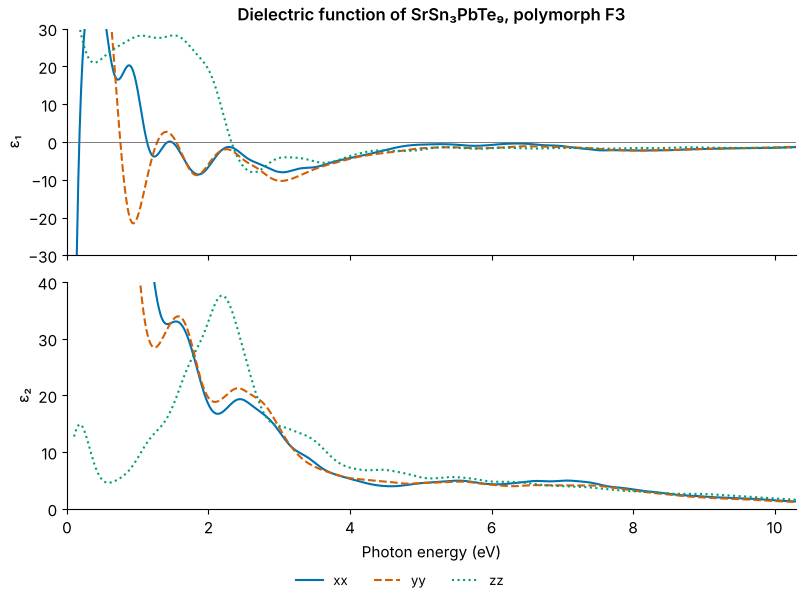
Ordering F3-301 (P1). The real (top) and imaginary (bottom) diagonal parts of the dielectric tensor from independent transitions in r²SCAN+rVV10, with the free electrons' term. It is drawn from 0.1 eV, with the scales cut.

The table gives the tensor that results, in the axes above, each value as a mean over 0.02 eV. The complex index is n + ik = √ε, the absorption coefficient is α = 4πk/λ, and the reflectance face on is |(√ε − 1)/(√ε + 1)|². In the table n, k and α are those of the mean of the tensor's diagonal, and R is the mean over its three principal polarisations.

| Energy (eV) | ε₁ xx | ε₁ yy | ε₁ zz | ε₂ xx | ε₂ yy | ε₂ zz | n | k | α (1/µm) | R (%) |
| --- | --- | --- | --- | --- | --- | --- | --- | --- | --- | --- |
| 0.2 | 13.85 | 122.61 | 28.47 | 80.76 | 140.42 | 14.80 | 8.687 | 4.527 | 9.18 | 66.0 |
| 0.3 | 38.06 | 69.60 | 22.41 | 62.89 | 115.63 | 11.59 | 7.750 | 4.088 | 12.43 | 62.2 |
| 0.4 | 43.21 | 58.06 | 21.00 | 62.39 | 94.54 | 7.42 | 7.384 | 3.710 | 15.04 | 60.4 |
| 0.5 | 37.01 | 53.20 | 22.17 | 66.52 | 95.24 | 5.08 | 7.229 | 3.847 | 19.49 | 60.7 |
| 0.6 | 24.18 | 36.95 | 23.79 | 64.23 | 101.84 | 4.59 | 6.777 | 4.197 | 25.52 | 61.4 |
| 0.7 | 16.70 | 12.98 | 25.07 | 54.23 | 100.34 | 5.03 | 6.103 | 4.359 | 30.92 | 61.5 |
| 0.8 | 18.43 | -9.26 | 26.16 | 47.37 | 86.60 | 5.83 | 5.470 | 4.259 | 34.54 | 61.4 |
| 0.9 | 20.08 | -20.73 | 27.25 | 49.69 | 64.88 | 7.10 | 5.019 | 4.040 | 36.86 | 62.0 |
| 1.0 | 13.58 | -19.70 | 28.01 | 54.25 | 45.07 | 8.97 | 4.697 | 3.842 | 38.94 | 62.3 |
| 1.1 | 2.77 | -12.21 | 28.09 | 51.84 | 33.17 | 11.05 | 4.407 | 3.633 | 40.51 | 61.3 |
| 1.2 | -3.47 | -4.34 | 27.70 | 43.07 | 28.72 | 12.78 | 4.218 | 3.341 | 40.64 | 59.2 |
| 1.3 | -2.89 | 0.92 | 27.52 | 35.31 | 29.01 | 14.11 | 4.244 | 3.081 | 40.59 | 57.4 |
| 1.4 | -0.35 | 2.68 | 27.85 | 32.63 | 31.28 | 15.73 | 4.385 | 3.027 | 42.95 | 57.0 |
| 1.5 | -0.24 | 1.35 | 28.21 | 32.94 | 33.38 | 18.23 | 4.450 | 3.167 | 48.15 | 58.0 |
| 1.6 | -2.78 | -2.10 | 27.74 | 32.72 | 33.87 | 21.51 | 4.356 | 3.370 | 54.66 | 59.4 |
| 1.7 | -6.02 | -6.16 | 26.12 | 30.49 | 31.75 | 24.74 | 4.124 | 3.515 | 60.57 | 60.6 |
| 1.8 | -8.24 | -8.63 | 23.96 | 26.51 | 27.26 | 27.37 | 3.842 | 3.520 | 64.22 | 61.2 |
| 1.9 | -8.40 | -8.19 | 21.85 | 21.96 | 22.48 | 29.89 | 3.646 | 3.398 | 65.43 | 60.7 |
| 2.0 | -6.59 | -5.84 | 19.15 | 18.40 | 19.58 | 33.09 | 3.608 | 3.283 | 66.55 | 59.0 |
| 2.1 | -3.98 | -3.47 | 14.50 | 16.83 | 18.86 | 36.32 | 3.638 | 3.299 | 70.22 | 57.2 |
| 2.2 | -1.96 | -2.12 | 7.93 | 17.09 | 19.47 | 37.62 | 3.608 | 3.426 | 76.40 | 56.5 |
| 2.3 | -1.34 | -2.07 | 1.33 | 18.26 | 20.57 | 35.94 | 3.481 | 3.579 | 83.44 | 57.3 |
| 2.4 | -2.15 | -3.24 | -3.62 | 19.22 | 21.25 | 32.21 | 3.272 | 3.702 | 90.06 | 58.6 |
| 2.5 | -3.65 | -4.78 | -6.62 | 19.18 | 20.94 | 27.73 | 3.013 | 3.754 | 95.12 | 59.8 |
| 2.6 | -4.87 | -5.96 | -7.93 | 18.33 | 20.15 | 23.25 | 2.762 | 3.725 | 98.17 | 60.4 |
| 2.7 | -5.68 | -7.09 | -7.76 | 17.39 | 19.39 | 19.31 | 2.556 | 3.657 | 100.09 | 60.6 |
| 2.8 | -6.50 | -8.50 | -6.51 | 16.46 | 18.29 | 16.49 | 2.382 | 3.585 | 101.73 | 60.7 |
| 2.9 | -7.37 | -9.74 | -5.06 | 15.25 | 16.49 | 15.08 | 2.223 | 3.511 | 103.21 | 60.7 |
| 3.0 | -7.96 | -10.30 | -4.23 | 13.64 | 14.30 | 14.61 | 2.067 | 3.430 | 104.31 | 61.0 |
| 3.1 | -7.94 | -10.16 | -4.06 | 11.92 | 12.20 | 14.26 | 1.922 | 3.329 | 104.59 | 61.2 |
| 3.2 | -7.45 | -9.59 | -4.12 | 10.61 | 10.46 | 13.78 | 1.808 | 3.213 | 104.20 | 60.9 |
| 3.3 | -7.00 | -8.81 | -4.28 | 9.80 | 9.11 | 13.31 | 1.726 | 3.111 | 104.05 | 60.5 |
| 3.4 | -6.84 | -7.97 | -4.65 | 9.07 | 8.12 | 12.79 | 1.647 | 3.033 | 104.52 | 60.4 |
| 3.5 | -6.68 | -7.19 | -5.15 | 8.14 | 7.41 | 11.99 | 1.552 | 2.958 | 104.92 | 60.3 |
| 3.6 | -6.25 | -6.52 | -5.49 | 7.20 | 6.88 | 10.87 | 1.453 | 2.863 | 104.48 | 59.9 |
| 3.7 | -5.66 | -5.97 | -5.45 | 6.49 | 6.44 | 9.61 | 1.367 | 2.749 | 103.11 | 59.0 |
| 3.8 | -5.10 | -5.46 | -5.01 | 6.02 | 6.03 | 8.48 | 1.303 | 2.625 | 101.11 | 57.7 |
| 3.9 | -4.65 | -4.95 | -4.35 | 5.64 | 5.66 | 7.70 | 1.267 | 2.501 | 98.86 | 55.9 |
| 4.0 | -4.26 | -4.44 | -3.72 | 5.29 | 5.41 | 7.25 | 1.252 | 2.389 | 96.85 | 54.0 |
| 4.1 | -3.89 | -4.00 | -3.20 | 4.94 | 5.25 | 6.97 | 1.248 | 2.292 | 95.25 | 52.1 |
| 4.2 | -3.49 | -3.66 | -2.74 | 4.61 | 5.13 | 6.81 | 1.250 | 2.205 | 93.86 | 50.3 |
| 4.3 | -3.05 | -3.36 | -2.39 | 4.32 | 5.01 | 6.80 | 1.263 | 2.128 | 92.75 | 48.4 |
| 4.4 | -2.59 | -3.10 | -2.25 | 4.11 | 4.89 | 6.88 | 1.280 | 2.069 | 92.28 | 46.8 |
| 4.5 | -2.13 | -2.87 | -2.29 | 3.99 | 4.79 | 6.85 | 1.289 | 2.022 | 92.24 | 45.2 |
| 4.6 | -1.69 | -2.66 | -2.35 | 3.97 | 4.67 | 6.67 | 1.291 | 1.976 | 92.12 | 43.7 |
| 4.7 | -1.30 | -2.43 | -2.36 | 4.04 | 4.52 | 6.43 | 1.297 | 1.927 | 91.78 | 42.2 |
| 4.8 | -0.99 | -2.14 | -2.35 | 4.19 | 4.43 | 6.17 | 1.310 | 1.882 | 91.56 | 40.7 |
| 4.9 | -0.81 | -1.86 | -2.28 | 4.37 | 4.44 | 5.86 | 1.325 | 1.846 | 91.67 | 39.6 |
| 5.0 | -0.71 | -1.68 | -2.09 | 4.51 | 4.52 | 5.55 | 1.340 | 1.814 | 91.95 | 38.7 |
| 5.1 | -0.66 | -1.58 | -1.79 | 4.61 | 4.57 | 5.37 | 1.359 | 1.785 | 92.29 | 37.9 |
| 5.2 | -0.60 | -1.49 | -1.52 | 4.70 | 4.61 | 5.38 | 1.385 | 1.767 | 93.12 | 37.1 |
| 5.3 | -0.59 | -1.42 | -1.40 | 4.80 | 4.66 | 5.49 | 1.410 | 1.767 | 94.92 | 36.9 |
| 5.4 | -0.63 | -1.40 | -1.43 | 4.89 | 4.72 | 5.58 | 1.422 | 1.781 | 97.46 | 37.1 |
| 5.5 | -0.73 | -1.43 | -1.53 | 4.95 | 4.77 | 5.57 | 1.417 | 1.799 | 100.27 | 37.6 |
| 5.6 | -0.88 | -1.52 | -1.63 | 4.93 | 4.77 | 5.48 | 1.395 | 1.814 | 102.96 | 38.2 |
| 5.7 | -1.00 | -1.64 | -1.72 | 4.79 | 4.68 | 5.35 | 1.360 | 1.817 | 104.97 | 38.7 |
| 5.8 | -1.01 | -1.69 | -1.78 | 4.59 | 4.52 | 5.16 | 1.321 | 1.800 | 105.80 | 38.7 |
| 5.9 | -0.93 | -1.66 | -1.75 | 4.42 | 4.35 | 4.95 | 1.295 | 1.767 | 105.66 | 38.2 |
| 6.0 | -0.79 | -1.60 | -1.65 | 4.33 | 4.23 | 4.80 | 1.286 | 1.731 | 105.28 | 37.5 |
| 6.1 | -0.63 | -1.53 | -1.55 | 4.31 | 4.12 | 4.76 | 1.290 | 1.703 | 105.28 | 36.7 |
| 6.2 | -0.49 | -1.42 | -1.53 | 4.38 | 4.02 | 4.75 | 1.300 | 1.686 | 105.92 | 36.2 |
| 6.3 | -0.43 | -1.28 | -1.58 | 4.50 | 3.98 | 4.72 | 1.311 | 1.678 | 107.14 | 35.8 |
| 6.4 | -0.42 | -1.17 | -1.65 | 4.63 | 4.03 | 4.65 | 1.320 | 1.680 | 108.97 | 35.8 |
| 6.5 | -0.48 | -1.14 | -1.72 | 4.78 | 4.11 | 4.53 | 1.323 | 1.692 | 111.47 | 36.2 |
| 6.6 | -0.64 | -1.19 | -1.75 | 4.89 | 4.16 | 4.37 | 1.311 | 1.706 | 114.12 | 36.7 |
| 6.7 | -0.81 | -1.23 | -1.72 | 4.89 | 4.15 | 4.21 | 1.291 | 1.710 | 116.11 | 37.1 |
| 6.8 | -0.90 | -1.26 | -1.66 | 4.83 | 4.14 | 4.10 | 1.278 | 1.705 | 117.53 | 37.1 |
| 6.9 | -0.95 | -1.30 | -1.61 | 4.86 | 4.14 | 4.04 | 1.274 | 1.706 | 119.32 | 37.2 |
| 7.0 | -1.10 | -1.35 | -1.59 | 4.95 | 4.14 | 3.99 | 1.268 | 1.719 | 121.95 | 37.6 |
| 7.1 | -1.34 | -1.41 | -1.59 | 4.96 | 4.12 | 3.95 | 1.252 | 1.736 | 124.92 | 38.2 |
| 7.2 | -1.57 | -1.47 | -1.62 | 4.88 | 4.11 | 3.91 | 1.228 | 1.750 | 127.68 | 38.9 |
| 7.3 | -1.77 | -1.54 | -1.67 | 4.77 | 4.10 | 3.84 | 1.202 | 1.763 | 130.44 | 39.6 |
| 7.4 | -2.00 | -1.66 | -1.73 | 4.61 | 4.10 | 3.74 | 1.168 | 1.778 | 133.35 | 40.6 |
| 7.5 | -2.18 | -1.83 | -1.76 | 4.34 | 4.05 | 3.62 | 1.122 | 1.785 | 135.67 | 41.6 |
| 7.6 | -2.23 | -2.00 | -1.77 | 4.05 | 3.92 | 3.49 | 1.075 | 1.776 | 136.82 | 42.3 |
| 7.7 | -2.19 | -2.10 | -1.76 | 3.85 | 3.74 | 3.36 | 1.037 | 1.759 | 137.30 | 42.7 |
| 7.8 | -2.19 | -2.17 | -1.73 | 3.73 | 3.58 | 3.23 | 1.007 | 1.744 | 137.91 | 43.0 |
| 7.9 | -2.24 | -2.22 | -1.67 | 3.59 | 3.41 | 3.13 | 0.975 | 1.731 | 138.59 | 43.3 |
| 8.0 | -2.28 | -2.25 | -1.60 | 3.42 | 3.23 | 3.06 | 0.944 | 1.714 | 138.95 | 43.7 |
| 8.1 | -2.28 | -2.25 | -1.57 | 3.23 | 3.05 | 3.05 | 0.917 | 1.695 | 139.13 | 43.9 |
| 8.2 | -2.24 | -2.22 | -1.60 | 3.06 | 2.90 | 3.02 | 0.892 | 1.678 | 139.48 | 44.2 |
| 8.3 | -2.21 | -2.19 | -1.65 | 2.93 | 2.76 | 2.92 | 0.865 | 1.662 | 139.85 | 44.6 |
| 8.4 | -2.20 | -2.17 | -1.63 | 2.81 | 2.64 | 2.79 | 0.835 | 1.643 | 139.85 | 44.9 |
| 8.5 | -2.19 | -2.15 | -1.56 | 2.64 | 2.52 | 2.68 | 0.808 | 1.617 | 139.31 | 45.1 |
| 8.6 | -2.11 | -2.11 | -1.48 | 2.48 | 2.39 | 2.64 | 0.787 | 1.587 | 138.36 | 45.0 |
| 8.7 | -2.01 | -2.07 | -1.42 | 2.38 | 2.26 | 2.63 | 0.776 | 1.560 | 137.56 | 44.6 |
| 8.8 | -1.95 | -2.00 | -1.41 | 2.32 | 2.14 | 2.64 | 0.768 | 1.540 | 137.39 | 44.4 |
| 8.9 | -1.92 | -1.92 | -1.43 | 2.24 | 2.05 | 2.64 | 0.756 | 1.526 | 137.67 | 44.5 |
| 9.0 | -1.87 | -1.86 | -1.48 | 2.14 | 1.98 | 2.61 | 0.741 | 1.512 | 137.94 | 44.7 |
| 9.1 | -1.81 | -1.81 | -1.52 | 2.06 | 1.91 | 2.54 | 0.726 | 1.496 | 137.97 | 44.8 |
| 9.2 | -1.75 | -1.75 | -1.54 | 2.01 | 1.84 | 2.47 | 0.712 | 1.479 | 137.93 | 44.8 |
| 9.3 | -1.71 | -1.70 | -1.56 | 1.96 | 1.79 | 2.40 | 0.699 | 1.465 | 138.06 | 44.8 |
| 9.4 | -1.69 | -1.65 | -1.57 | 1.90 | 1.74 | 2.32 | 0.684 | 1.451 | 138.26 | 44.9 |
| 9.5 | -1.65 | -1.62 | -1.59 | 1.84 | 1.69 | 2.24 | 0.669 | 1.438 | 138.44 | 45.1 |
| 9.6 | -1.62 | -1.60 | -1.60 | 1.79 | 1.65 | 2.15 | 0.654 | 1.425 | 138.64 | 45.4 |
| 9.7 | -1.60 | -1.58 | -1.59 | 1.74 | 1.58 | 2.06 | 0.636 | 1.412 | 138.84 | 45.8 |
| 9.8 | -1.60 | -1.55 | -1.57 | 1.67 | 1.51 | 1.97 | 0.615 | 1.398 | 138.83 | 46.3 |
| 9.9 | -1.59 | -1.51 | -1.55 | 1.58 | 1.43 | 1.89 | 0.593 | 1.379 | 138.38 | 46.8 |
| 10.0 | -1.55 | -1.46 | -1.53 | 1.49 | 1.36 | 1.82 | 0.573 | 1.357 | 137.53 | 47.1 |
| 10.1 | -1.49 | -1.40 | -1.51 | 1.40 | 1.30 | 1.74 | 0.556 | 1.332 | 136.39 | 47.3 |
| 10.2 | -1.42 | -1.33 | -1.48 | 1.34 | 1.25 | 1.66 | 0.542 | 1.306 | 134.99 | 47.1 |
| 10.5 | -1.23 | -1.16 | -1.36 | 1.21 | 1.18 | 1.49 | 0.523 | 1.234 | 131.37 | 45.7 |
| 11.0 | -1.05 | -1.03 | -1.25 | 1.12 | 1.04 | 1.22 | 0.486 | 1.159 | 129.21 | 45.3 |
| 11.5 | -0.93 | -0.88 | -1.04 | 0.99 | 0.95 | 0.95 | 0.449 | 1.074 | 125.16 | 44.8 |
| 12.0 | -0.88 | -0.80 | -0.83 | 0.80 | 0.78 | 0.81 | 0.400 | 0.998 | 121.44 | 45.9 |
| 12.5 | -0.64 | -0.63 | -0.68 | 0.64 | 0.64 | 0.73 | 0.376 | 0.890 | 112.72 | 44.0 |
| 13.0 | -0.50 | -0.49 | -0.52 | 0.60 | 0.59 | 0.62 | 0.376 | 0.801 | 105.53 | 40.6 |
| 13.5 | -0.38 | -0.40 | -0.40 | 0.54 | 0.54 | 0.66 | 0.393 | 0.741 | 101.44 | 37.0 |
| 14.0 | -0.30 | -0.29 | -0.38 | 0.50 | 0.46 | 0.55 | 0.370 | 0.677 | 96.12 | 36.7 |
| 14.5 | -0.19 | -0.17 | -0.30 | 0.45 | 0.43 | 0.48 | 0.378 | 0.600 | 88.22 | 33.0 |
| 15.0 | -0.14 | -0.13 | -0.21 | 0.42 | 0.42 | 0.38 | 0.373 | 0.545 | 82.90 | 31.8 |
| 15.5 | -0.10 | -0.07 | -0.10 | 0.40 | 0.38 | 0.34 | 0.380 | 0.488 | 76.74 | 29.2 |
| 16.0 | -0.03 | -0.04 | -0.04 | 0.28 | 0.30 | 0.31 | 0.362 | 0.409 | 66.26 | 28.4 |
| 16.5 | 0.06 | 0.06 | 0.04 | 0.27 | 0.26 | 0.26 | 0.400 | 0.329 | 55.04 | 22.6 |
| 17.0 | 0.10 | 0.11 | 0.11 | 0.25 | 0.24 | 0.21 | 0.429 | 0.273 | 47.08 | 19.0 |
| 17.5 | 0.16 | 0.18 | 0.19 | 0.18 | 0.18 | 0.19 | 0.464 | 0.198 | 35.18 | 15.0 |
| 18.0 | 0.25 | 0.26 | 0.27 | 0.15 | 0.15 | 0.17 | 0.532 | 0.151 | 27.49 | 10.2 |
| 18.5 | 0.34 | 0.34 | 0.34 | 0.15 | 0.15 | 0.18 | 0.601 | 0.134 | 25.09 | 6.9 |
| 19.0 | 0.39 | 0.39 | 0.38 | 0.17 | 0.16 | 0.20 | 0.638 | 0.140 | 26.99 | 5.6 |
| 19.5 | 0.44 | 0.44 | 0.43 | 0.18 | 0.17 | 0.19 | 0.674 | 0.133 | 26.33 | 4.4 |
| 20.0 | 0.48 | 0.48 | 0.47 | 0.17 | 0.16 | 0.17 | 0.699 | 0.119 | 24.21 | 3.6 |
| 20.5 | 0.53 | 0.53 | 0.54 | 0.17 | 0.17 | 0.19 | 0.741 | 0.119 | 24.74 | 2.7 |

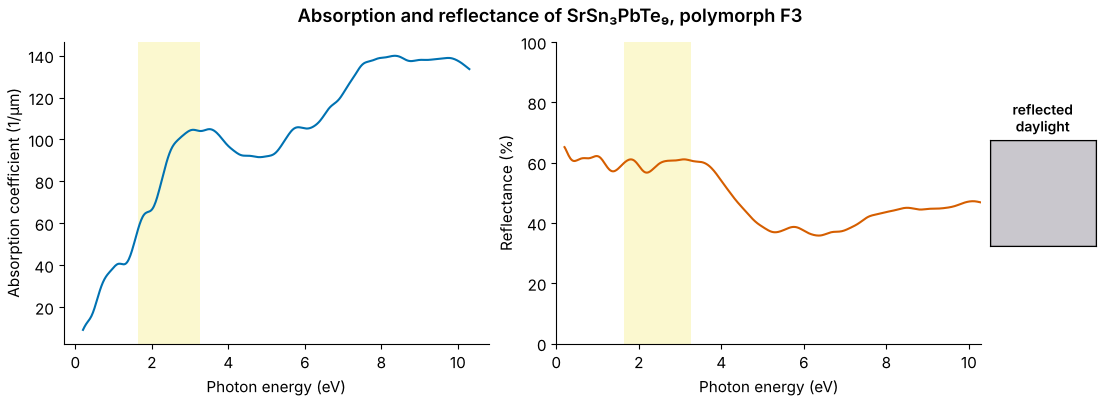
Ordering F3-301 (P1). The absorption coefficient of the mean permittivity (left), and the reflectance face on as a mean over polarisations, smoothed by 0.05 eV (middle). Yellow marks the visible range. The square is the colour of reflected daylight.

Reflected daylight has the CIELAB coordinates L* 81, a* 2, b* -3, which is light grey.

#### Energy loss and films

A fast electron loses energy in proportion to −Im(1/ε), which peaks at a plasmon, where ε₁ passes through zero. A peak at which ε₁ stays far from zero comes from transitions between bands, and the main plasmon can lie above the range shown. Local fields, which are left out, move such peaks.

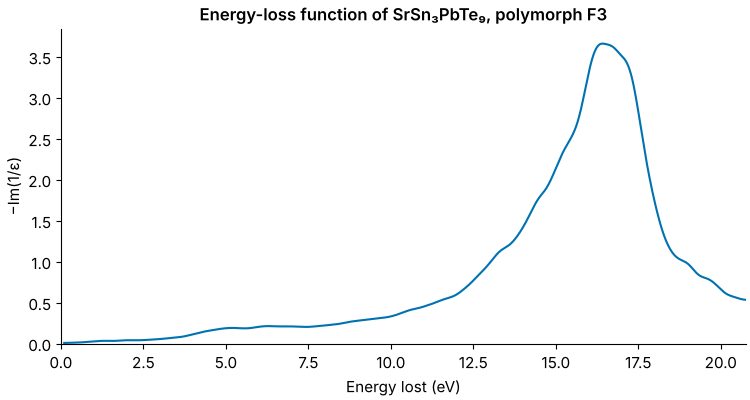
Ordering F3-301 (P1). The loss function of the mean permittivity, as fast electrons would see it at small angles, smoothed by 0.1 eV.

| Peak (eV) | −Im(1/ε) | ε₁ there | ε₂ there |
| --- | --- | --- | --- |
| 16.42 | 3.66 | 0.04 | 0.27 |

A free-standing film of thickness d passes the share |(1 − r²) e^(iδ) / (1 − r² e^(2iδ))|² of the light, with r = (√ε − 1)/(√ε + 1) and δ = 2π √ε d/λ. The table gives it in %, for the mean permittivity.

| Wavelength (nm) | 5 nm | 20 nm | 50 nm |
| --- | --- | --- | --- |
| 193 | 52.6 | 11.2 | 0.5 |
| 248 | 57.3 | 15.0 | 1.1 |
| 355 | 47.3 | 8.6 | 0.4 |
| 405 | 41.1 | 6.8 | 0.3 |
| 486 | 33.9 | 5.5 | 0.3 |
| 589 | 37.1 | 7.8 | 1.1 |
| 656 | 39.2 | 8.6 | 1.3 |
| 1064 | 48.5 | 13.4 | 3.5 |
| 1550 | 45.9 | 11.9 | 3.2 |
| 2500 | 53.5 | 15.6 | 4.7 |

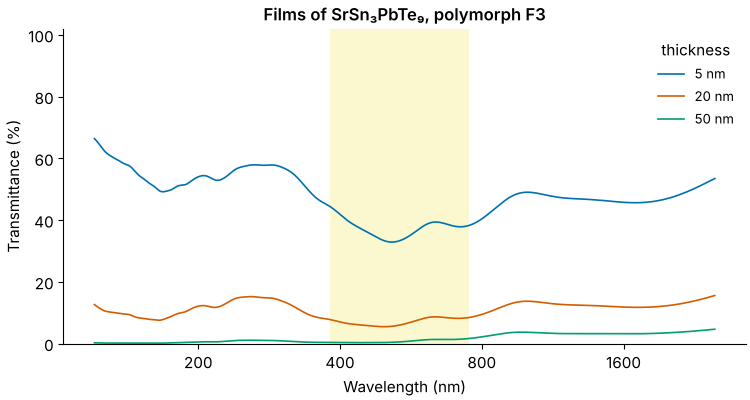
Ordering F3-301 (P1). The transmittance of free-standing films of fine grains. Yellow marks the visible range.

#### Error bars

Each value was found again on each mesh alone. Its error bar is their standard deviation. The meshes are close to each other, and all have the same count along a₂ and a₃, so that covers only part of the sampling's error, and not the smearing, the functional or the assumed damping.

|  | Value | 4×2×2 | 5×2×2 | 6×2×2 | ± |
| --- | --- | --- | --- | --- | --- |
| Plasma edge along x, where ε₁ first rises through zero (eV) | 0.18 | 0.15 | 0.29 | 0.19 | 0.07 |
| Plasma energy of the free electrons, as a root mean square (eV) | 1.14 | 1.34 | 1.00 | 1.06 | 0.18 |
| Least principal plasma energy (eV) | 0.19 | 0.08 | 0.20 | 0.23 | 0.08 |
| Greatest principal plasma energy (eV) | 1.95 | 2.32 | 1.67 | 1.81 | 0.34 |
| Reflectance at 193 nm (%) | 35.9 | 38.4 | 34.0 | 35.6 | 2.2 |
| Reflectance at 450 nm (%) | 60.7 | 64.4 | 58.4 | 58.8 | 3.3 |
| Reflectance at 589 nm (%) | 57.1 | 65.1 | 53.6 | 56.0 | 6.1 |
| Reflectance at 1550 nm (%) | 61.4 | 68.1 | 48.9 | 55.3 | 9.8 |

### Means over the orderings

The weights are scaled to add to one: 0.725, 0.270 and 0.005. The spread is the weighted standard deviation, and the error bar is the weighted mean of the orderings' own.

|  | F3-1 (P1) | F3-48 (P1) | F3-301 (P1) | Weighted mean | Spread |
| --- | --- | --- | --- | --- | --- |
| Plasma energy of the free electrons, as a root mean square (eV) | 1.62 | 0.97 | 1.14 | 1.44 | 0.29 |
| Least principal plasma energy (eV) | 0.56 | 0.27 | 0.19 | 0.48 | 0.13 |
| Greatest principal plasma energy (eV) | 2.00 | 1.61 | 1.95 | 1.90 | 0.18 |
| Plasma edge along x, where ε₁ first rises through zero (eV) | 0.26 | 0.16 | 0.18 | 0.24 ± 0.04 | 0.04 |
| Reflectance at 193 nm (%) | 35.0 | 36.3 | 35.9 | 35.4 ± 1.2 | 0.6 |
| Reflectance at 450 nm (%) | 57.7 | 59.6 | 60.7 | 58.2 ± 0.8 | 0.9 |
| Reflectance at 589 nm (%) | 58.5 | 58.6 | 57.1 | 58.5 ± 3.8 | 0.1 |
| Reflectance at 1550 nm (%) | 54.6 | 58.0 | 61.4 | 55.6 ± 6.0 | 1.6 |

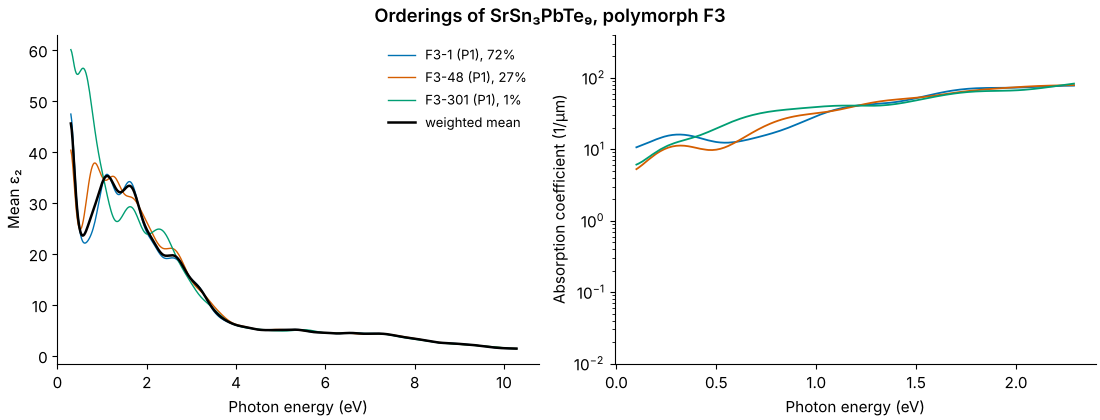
The mean ε₂ of each ordering, with the weight that it stands for at 300 K, and their weighted mean, smoothed by 0.05 eV (left), and each one's absorption near its edge (right). Any shift is each ordering's own.

### Limits

The means and the spread mix two methods: the principal plasma energies are BoltzTraP2's in F3-1 (P1) (0.564, 1.881 and 2.005 eV, from a separate interpolation of the bands), and VASP's rougher ones in F3-48 (P1) and F3-301 (P1).

The filling is smeared by 0.2 eV, which lowers the plasma energy of a band not much wider than that. The error bars don't cover it.

Along an axis with only two k-points symmetry can cancel the velocity, so VASP's plasma energy along it is probably too low, and a value near zero isn't a result.

n, k, α, the loss function and the films use the plain mean of ε, which is rough wherever ε₁ has unlike signs along the axes.



Further known sources of error: the limited number of empty bands.

## Fermi surface and conduction of SrSn3PbTe9 (F3)

The bands are VASP's, in r²SCAN, with a Hubbard U where the polymorph has one.

The values are those of state F3-1, which stands for 72% of the polymorph at 300 K. The other orderings are left out.

The cell, in Å, is the one relaxed in r²SCAN+rVV10, with 42 atoms. Tensors are in its Cartesian frame.

```
    4.4373     0.0000     0.0000
   -0.0037    13.5822     0.0000
   -0.1632    -4.4307    22.7924
```

The density was found in r²SCAN without spin polarisation or U, in VASP, with plane waves to 500 eV on a 7×3×2 mesh. The levels were then calculated on a 12×4×4 mesh, at 100 distinct points, and BoltzTraP2's Fourier series carried them to a 125×45×21 one. All that took 17751 s on 60 CPUs (Intel Xeon). These are the levels of the 8 bands that come nearest to the Fermi level, in eV from VASP's value of it, at the 100 points where one is nearest.

| k | Band 181 | Band 182 | Band 183 | Band 184 | Band 185 | Band 186 | Band 187 | Band 188 |
| --- | --- | --- | --- | --- | --- | --- | --- | --- |
| (0.167, 0.5, 0) | −0.361 | −0.355 | −0.015 | −0.001 | 0.523 | 0.656 | 0.689 | 0.734 |
| (−0.25, 0.25, 0) | −0.422 | −0.391 | −0.184 | 0.002 | 0.629 | 0.905 | 0.975 | 1.012 |
| (0.417, 0.25, 0.5) | −0.315 | −0.239 | −0.152 | −0.002 | 0.564 | 0.816 | 0.860 | 0.960 |
| (0.083, 0.25, 0.25) | −0.217 | −0.189 | 0.003 | 0.054 | 0.348 | 0.384 | 0.703 | 0.945 |
| (0.25, 0.25, 0) | −0.434 | −0.399 | −0.195 | −0.005 | 0.615 | 0.881 | 0.975 | 1.040 |
| (−0.417, 0.25, 0.25) | −0.321 | −0.241 | −0.150 | −0.006 | 0.616 | 0.822 | 0.866 | 0.983 |
| (−0.083, 0.25, 0.25) | −0.213 | −0.193 | 0.006 | 0.061 | 0.318 | 0.393 | 0.703 | 0.958 |
| (−0.25, −0.25, 0.25) | −0.434 | −0.401 | −0.244 | −0.008 | 0.642 | 0.897 | 0.978 | 1.026 |
| (0.167, 0.5, 0.25) | −0.384 | −0.356 | −0.078 | 0.014 | 0.632 | 0.656 | 0.685 | 0.733 |
| (−0.417, 0.25, 0.5) | −0.314 | −0.237 | −0.164 | −0.015 | 0.568 | 0.788 | 0.865 | 0.931 |
| (−0.167, 0.5, 0.25) | −0.381 | −0.353 | −0.080 | 0.016 | 0.553 | 0.653 | 0.691 | 0.734 |
| (0.25, 0.5, 0.5) | −0.220 | −0.193 | −0.034 | −0.017 | 0.704 | 0.998 | 1.061 | 1.292 |
| (0.167, 0.25, 0) | −0.375 | −0.228 | −0.180 | 0.020 | 0.395 | 0.528 | 0.653 | 0.977 |
| (0.083, 0.25, 0) | −0.208 | −0.187 | −0.022 | 0.049 | 0.339 | 0.383 | 0.698 | 0.915 |
| (−0.083, 0.25, 0) | −0.218 | −0.186 | −0.023 | 0.051 | 0.337 | 0.394 | 0.697 | 0.929 |
| (0.25, 0.5, 0) | −0.218 | −0.191 | 0.024 | 0.039 | 0.635 | 0.956 | 1.049 | 1.289 |
| (0.25, −0.25, 0.25) | −0.438 | −0.398 | −0.234 | −0.024 | 0.666 | 0.934 | 0.983 | 1.021 |
| (0.083, 0.25, 0.5) | −0.237 | −0.194 | −0.024 | 0.035 | 0.335 | 0.384 | 0.748 | 0.989 |
| (0.5, 0.5, 0.25) | −0.060 | −0.025 | 0.056 | 0.083 | 0.498 | 0.595 | 0.634 | 0.670 |
| (0.167, −0.25, 0.25) | −0.371 | −0.244 | −0.182 | −0.025 | 0.416 | 0.517 | 0.739 | 1.027 |
| (0.5, 0.5, 0.5) | −0.059 | −0.025 | 0.049 | 0.084 | 0.460 | 0.561 | 0.629 | 0.637 |
| (0.5, 0.5, 0) | −0.061 | −0.026 | 0.071 | 0.078 | 0.551 | 0.613 | 0.633 | 0.678 |
| (0.417, 0.25, 0.25) | −0.312 | −0.242 | −0.160 | −0.026 | 0.633 | 0.844 | 0.873 | 0.991 |
| (−0.167, 0.25, 0.5) | −0.377 | −0.322 | −0.180 | 0.026 | 0.425 | 0.517 | 0.730 | 1.024 |
| (−0.083, 0.25, 0.5) | −0.235 | −0.198 | −0.026 | 0.030 | 0.316 | 0.393 | 0.738 | 0.985 |
| (0.083, −0.25, 0.25) | −0.240 | −0.190 | −0.059 | 0.028 | 0.334 | 0.394 | 0.734 | 0.957 |
| (0.083, 0.5, 0) | −0.281 | −0.246 | −0.137 | −0.030 | 0.343 | 0.380 | 0.449 | 0.463 |
| (−0.167, −0.25, 0.25) | −0.358 | −0.255 | −0.183 | −0.030 | 0.409 | 0.529 | 0.712 | 1.006 |
| (−0.333, 0.25, 0.5) | −0.243 | −0.145 | −0.085 | 0.030 | 0.606 | 0.720 | 0.758 | 0.959 |
| (0.333, 0.25, 0.25) | −0.234 | −0.140 | −0.080 | 0.031 | 0.636 | 0.747 | 0.749 | 1.013 |
| (0.167, 0.25, 0.5) | −0.367 | −0.332 | −0.187 | 0.031 | 0.421 | 0.528 | 0.731 | 1.025 |
| (−0.167, 0.25, 0) | −0.374 | −0.223 | −0.180 | 0.033 | 0.423 | 0.517 | 0.666 | 0.969 |
| (−0.417, −0.25, 0.25) | −0.330 | −0.242 | −0.136 | −0.040 | 0.574 | 0.804 | 0.858 | 0.980 |
| (−0.083, −0.25, 0.25) | −0.227 | −0.195 | −0.053 | 0.041 | 0.325 | 0.384 | 0.746 | 0.953 |
| (0.333, 0.25, 0.5) | −0.235 | −0.143 | −0.088 | 0.045 | 0.612 | 0.747 | 0.752 | 0.964 |
| (−0.25, 0, 0.25) | −0.296 | −0.216 | −0.138 | −0.046 | 0.496 | 0.519 | 0.631 | 0.667 |
| (0.333, −0.25, 0.25) | −0.243 | −0.143 | −0.084 | 0.046 | 0.622 | 0.716 | 0.758 | 0.982 |
| (0.417, 0, 0.25) | −0.705 | −0.486 | 0.048 | 0.287 | 0.652 | 0.955 | 0.978 | 1.070 |
| (0.25, 0, 0.5) | −0.293 | −0.263 | −0.142 | −0.048 | 0.495 | 0.518 | 0.640 | 0.680 |
| (0.5, 0, 0.5) | −0.740 | −0.049 | 0.098 | 0.374 | 0.622 | 0.900 | 0.964 | 0.976 |
| (0.25, 0.5, 0.25) | −0.221 | −0.191 | −0.050 | 0.053 | 0.691 | 0.989 | 1.043 | 1.294 |
| (−0.25, 0.5, 0.25) | −0.217 | −0.191 | −0.050 | 0.062 | 0.649 | 0.966 | 1.062 | 1.288 |
| (0.417, 0, 0.5) | −0.703 | −0.473 | 0.050 | 0.326 | 0.620 | 0.922 | 0.977 | 1.047 |
| (0.25, 0, 0) | −0.298 | −0.172 | −0.135 | −0.051 | 0.476 | 0.515 | 0.633 | 0.671 |
| (−0.417, 0.25, 0) | −0.329 | −0.247 | −0.138 | −0.052 | 0.635 | 0.827 | 0.867 | 0.998 |
| (0.167, 0.5, 0.5) | −0.385 | −0.369 | −0.068 | −0.052 | 0.636 | 0.653 | 0.694 | 0.734 |
| (−0.25, 0.25, 0.25) | −0.442 | −0.415 | −0.129 | −0.053 | 0.615 | 0.912 | 0.975 | 1.046 |
| (0.25, 0, 0.25) | −0.294 | −0.212 | −0.145 | −0.054 | 0.475 | 0.514 | 0.639 | 0.686 |
| (−0.333, 0.25, 0.25) | −0.232 | −0.147 | −0.080 | 0.055 | 0.610 | 0.721 | 0.758 | 0.979 |
| (−0.083, 0.5, 0.25) | −0.290 | −0.238 | −0.161 | −0.055 | 0.342 | 0.379 | 0.449 | 0.464 |
| (0.417, 0, 0) | −0.707 | −0.499 | 0.056 | 0.262 | 0.672 | 0.966 | 0.979 | 1.072 |
| (0, 0, 0) | −0.354 | −0.320 | 0.057 | 0.082 | 0.228 | 0.262 | 0.269 | 0.304 |
| (0.333, 0.25, 0) | −0.239 | −0.138 | −0.075 | 0.057 | 0.629 | 0.737 | 0.747 | 0.988 |
| (0.417, −0.25, 0.25) | −0.324 | −0.244 | −0.152 | −0.057 | 0.591 | 0.788 | 0.866 | 0.971 |
| (0.333, 0, 0) | −0.529 | −0.422 | −0.234 | 0.059 | 0.617 | 0.946 | 0.980 | 1.021 |
| (−0.417, 0, 0.25) | −0.717 | −0.487 | 0.059 | 0.301 | 0.643 | 0.933 | 0.969 | 1.064 |
| (0.083, 0.5, 0.25) | −0.286 | −0.244 | −0.157 | −0.059 | 0.341 | 0.380 | 0.450 | 0.463 |
| (0, 0, 0.25) | −0.355 | −0.301 | 0.061 | 0.094 | 0.209 | 0.259 | 0.268 | 0.294 |
| (0.417, 0.25, 0) | −0.324 | −0.248 | −0.145 | −0.062 | 0.648 | 0.839 | 0.862 | 1.003 |
| (0.333, 0, 0.25) | −0.538 | −0.433 | −0.266 | 0.062 | 0.622 | 0.963 | 0.979 | 1.020 |
| (0.5, 0, 0.25) | −0.716 | −0.063 | 0.095 | 0.358 | 0.648 | 0.930 | 0.973 | 0.986 |
| (0.25, 0.25, 0.25) | −0.448 | −0.418 | −0.140 | −0.065 | 0.649 | 0.909 | 0.977 | 1.037 |
| (0.25, 0.25, 0.5) | −0.452 | −0.409 | −0.192 | −0.070 | 0.669 | 0.928 | 0.981 | 1.028 |
| (0, 0.5, 0.5) | −0.440 | 0.070 | 0.234 | 0.504 | 0.739 | 0.923 | 0.934 | 1.001 |
| (−0.333, 0.25, 0) | −0.234 | −0.145 | −0.080 | 0.071 | 0.630 | 0.717 | 0.758 | 0.991 |
| (0.083, 0, 0.25) | −0.125 | −0.109 | 0.075 | 0.129 | 0.693 | 0.828 | 0.848 | 0.880 |
| (0, 0, 0.5) | −0.336 | −0.300 | 0.075 | 0.090 | 0.205 | 0.255 | 0.265 | 0.281 |
| (−0.25, 0.25, 0.5) | −0.456 | −0.419 | −0.183 | −0.076 | 0.659 | 0.935 | 0.982 | 1.041 |
| (0.083, 0, 0) | −0.125 | −0.111 | 0.077 | 0.121 | 0.685 | 0.829 | 0.847 | 0.881 |
| (0.5, 0, 0) | −0.714 | −0.077 | 0.093 | 0.342 | 0.676 | 0.966 | 0.978 | 0.987 |
| (−0.333, −0.25, 0.25) | −0.240 | −0.141 | −0.084 | 0.077 | 0.599 | 0.743 | 0.748 | 0.951 |
| (−0.083, 0, 0.25) | −0.127 | −0.112 | 0.082 | 0.138 | 0.689 | 0.834 | 0.842 | 0.878 |
| (0.167, 0.25, 0.25) | −0.378 | −0.304 | −0.185 | 0.084 | 0.410 | 0.528 | 0.678 | 0.981 |
| (0, 0.5, 0.25) | −0.348 | 0.084 | 0.236 | 0.516 | 0.723 | 0.898 | 0.936 | 1.000 |
| (−0.167, 0.25, 0.25) | −0.371 | −0.308 | −0.180 | 0.086 | 0.431 | 0.518 | 0.659 | 0.967 |
| (0.083, 0.5, 0.5) | −0.341 | −0.258 | −0.183 | −0.086 | 0.344 | 0.377 | 0.450 | 0.463 |
| (0.333, 0, 0.5) | −0.543 | −0.455 | −0.271 | 0.089 | 0.606 | 0.952 | 0.976 | 1.013 |
| (−0.333, 0, 0.25) | −0.531 | −0.442 | −0.248 | 0.096 | 0.600 | 0.939 | 0.969 | 1.011 |
| (0.083, 0, 0.5) | −0.129 | −0.110 | 0.097 | 0.135 | 0.693 | 0.829 | 0.843 | 0.879 |
| (−0.167, 0, 0.25) | −0.359 | −0.317 | −0.154 | −0.099 | 0.679 | 0.975 | 1.002 | 1.070 |
| (0, 0.5, 0) | −0.371 | 0.101 | 0.237 | 0.529 | 0.700 | 0.872 | 0.933 | 0.999 |
| (0.167, 0, 0.5) | −0.387 | −0.329 | −0.128 | −0.110 | 0.692 | 0.992 | 1.019 | 1.068 |
| (0.167, 0, 0.25) | −0.356 | −0.323 | −0.156 | −0.114 | 0.682 | 0.943 | 1.022 | 1.069 |
| (0.5, 0.25, 0.5) | −0.685 | −0.353 | −0.246 | −0.124 | 0.555 | 0.869 | 0.989 | 1.155 |
| (−0.333, 0.5, 0.25) | −0.440 | −0.387 | −0.195 | −0.127 | 0.604 | 0.964 | 1.044 | 1.235 |
| (0.167, 0, 0) | −0.318 | −0.303 | −0.149 | −0.128 | 0.669 | 0.934 | 0.990 | 1.069 |
| (0.5, 0.25, 0.25) | −0.684 | −0.355 | −0.246 | −0.140 | 0.630 | 0.965 | 1.026 | 1.157 |
| (0, 0.25, 0.25) | −0.364 | −0.142 | 0.156 | 0.333 | 0.432 | 0.459 | 0.659 | 0.724 |
| (0.333, 0.5, 0) | −0.444 | −0.389 | −0.165 | −0.144 | 0.636 | 1.004 | 1.042 | 1.235 |
| (0.333, 0.5, 0.25) | −0.442 | −0.378 | −0.205 | −0.152 | 0.637 | 0.994 | 1.013 | 1.239 |
| (0, 0.25, 0) | −0.363 | −0.182 | 0.153 | 0.334 | 0.435 | 0.478 | 0.683 | 0.720 |
| (0, −0.25, 0.25) | −0.377 | −0.225 | 0.162 | 0.340 | 0.418 | 0.442 | 0.699 | 0.725 |
| (0, 0.25, 0.5) | −0.377 | −0.185 | 0.165 | 0.343 | 0.395 | 0.441 | 0.675 | 0.725 |
| (0.333, 0.5, 0.5) | −0.432 | −0.381 | −0.201 | −0.166 | 0.608 | 0.945 | 1.022 | 1.238 |
| (0.5, −0.25, 0.25) | −0.671 | −0.365 | −0.268 | −0.175 | 0.583 | 0.873 | 1.048 | 1.162 |
| (0.5, 0.25, 0) | −0.683 | −0.368 | −0.267 | −0.190 | 0.657 | 0.975 | 1.090 | 1.165 |
| (0.417, 0.5, 0) | −0.418 | −0.401 | −0.308 | −0.282 | 0.649 | 0.962 | 0.989 | 1.044 |
| (−0.417, 0.5, 0.25) | −0.416 | −0.384 | −0.309 | −0.284 | 0.576 | 0.896 | 0.973 | 1.045 |
| (0.417, 0.5, 0.5) | −0.401 | −0.388 | −0.323 | −0.294 | 0.535 | 0.849 | 0.916 | 1.041 |
| (0.417, 0.5, 0.25) | −0.413 | −0.379 | −0.338 | −0.296 | 0.600 | 0.909 | 0.956 | 1.041 |

For the density VASP printed:

```
       N       E                     dE             d eps       ncg     rms          rms(c)
DAV:   1    -0.129199351370E+04   -0.12920E+04   -0.14186E+02 19500   0.564E+01    0.374E+01
DAV:   2    -0.218973250773E+04   -0.89774E+03   -0.54241E+03 19725   0.160E+02    0.980E+02
DAV:   3    -0.226017721033E+04   -0.70445E+02   -0.22079E+03 20100   0.198E+02    0.205E+02
DAV:   4    -0.104868831217E+04    0.12115E+04   -0.95495E+02 20850   0.317E+02    0.160E+02
DAV:   5    -0.112873788574E+04   -0.80050E+02   -0.54409E+02 19785   0.610E+01    0.397E+01
DAV:   6    -0.113491778510E+04   -0.61799E+01   -0.18175E+02 21030   0.330E+01    0.256E+01
DAV:   7    -0.115086788157E+04   -0.15950E+02   -0.12495E+02 21120   0.366E+01    0.218E+01
DAV:   8    -0.115649509640E+04   -0.56272E+01   -0.39882E+01 20475   0.150E+01    0.195E+01
DAV:   9    -0.115806885542E+04   -0.15738E+01   -0.10083E+01 19905   0.953E+00    0.170E+01
DAV:  10    -0.115833158539E+04   -0.26273E+00   -0.53789E+00 18870   0.769E+00    0.113E+01
DAV:  11    -0.115768737472E+04    0.64421E+00   -0.27133E+00 20145   0.534E+00    0.118E+01
DAV:  12    -0.115743243656E+04    0.25494E+00   -0.61869E-01 20565   0.251E+00    0.106E+01
DAV:  13    -0.115745712934E+04   -0.24693E-01   -0.13155E-01 19545   0.130E+00    0.106E+01
DAV:  14    -0.115727725096E+04    0.17988E+00   -0.32043E-02 19560   0.771E-01    0.103E+01
DAV:  15    -0.115654598998E+04    0.73126E+00   -0.23867E-01 19815   0.171E+00    0.891E+00
DAV:  16    -0.115578052711E+04    0.76546E+00   -0.95772E-01 19980   0.261E+00    0.795E+00
DAV:  17    -0.115581561353E+04   -0.35086E-01   -0.30797E-01 20085   0.161E+00    0.794E+00
DAV:  18    -0.115577677200E+04    0.38842E-01   -0.19617E-02 16200   0.106E+00    0.797E+00
DAV:  19    -0.115577930240E+04   -0.25304E-02   -0.60810E-03 15885   0.338E-01    0.801E+00
DAV:  20    -0.115579267088E+04   -0.13368E-01   -0.95168E-04 11835   0.290E-01    0.808E+00
DAV:  21    -0.115579457220E+04   -0.19013E-02   -0.20369E-04  9930   0.113E-01    0.805E+00
DAV:  22    -0.115578417368E+04    0.10399E-01   -0.18481E-03 16290   0.267E-01    0.833E+00
DAV:  23    -0.115583595985E+04   -0.51786E-01   -0.14370E-02 17415   0.799E-01    0.921E+00
DAV:  24    -0.115566430434E+04    0.17166E+00   -0.32625E-01 18225   0.297E+00    0.742E+00
DAV:  25    -0.115556764071E+04    0.96664E-01   -0.34822E-01 19965   0.178E+00    0.699E+00
DAV:  26    -0.115557344060E+04   -0.57999E-02   -0.87845E-02 18840   0.777E-01    0.726E+00
DAV:  27    -0.115557342883E+04    0.11768E-04   -0.86071E-03 17280   0.463E-01    0.707E+00
DAV:  28    -0.115557173503E+04    0.16938E-02   -0.37196E-03 15735   0.280E-01    0.703E+00
DAV:  29    -0.115557276916E+04   -0.10341E-02   -0.14940E-02 17865   0.449E-01    0.683E+00
DAV:  30    -0.115556899925E+04    0.37699E-02   -0.88518E-03 17445   0.345E-01    0.685E+00
DAV:  31    -0.115556921823E+04   -0.21898E-03   -0.40042E-03 17055   0.196E-01    0.691E+00
DAV:  32    -0.115556881416E+04    0.40407E-03   -0.10738E-03 14895   0.168E-01    0.678E+00
DAV:  33    -0.115556955919E+04   -0.74503E-03   -0.13206E-03 15540   0.240E-01    0.688E+00
DAV:  34    -0.115557144420E+04   -0.18850E-02   -0.22897E-03 17610   0.171E-01    0.699E+00
DAV:  35    -0.115557167741E+04   -0.23321E-03   -0.12003E-03 14220   0.103E-01    0.698E+00
DAV:  36    -0.115557152778E+04    0.14963E-03   -0.26956E-05  7530   0.588E-02    0.698E+00
DAV:  37    -0.115557142495E+04    0.10283E-03   -0.17586E-05  7485   0.817E-02    0.695E+00
DAV:  38    -0.115557174731E+04   -0.32235E-03   -0.10538E-04  7665   0.122E-01    0.682E+00
DAV:  39    -0.115557251919E+04   -0.77189E-03   -0.15544E-04  8895   0.138E-01    0.677E+00
DAV:  40    -0.115557288927E+04   -0.37008E-03   -0.12290E-04  7590   0.115E-01    0.679E+00
DAV:  41    -0.115557337849E+04   -0.48921E-03   -0.13856E-04  7650   0.137E-01    0.680E+00
DAV:  42    -0.115557379140E+04   -0.41291E-03   -0.32394E-04  8370   0.131E-01    0.674E+00
DAV:  43    -0.115557369333E+04    0.98065E-04   -0.23773E-04  8325   0.117E-01    0.666E+00
DAV:  44    -0.115557345896E+04    0.23437E-03   -0.73200E-05  7305   0.919E-02    0.661E+00
DAV:  45    -0.115557356296E+04   -0.10400E-03   -0.19379E-04  8850   0.981E-02    0.654E+00
DAV:  46    -0.115557390985E+04   -0.34688E-03   -0.73469E-05  7725   0.101E-01    0.652E+00
DAV:  47    -0.115558583615E+04   -0.11926E-01   -0.48894E-02 18285   0.107E+00    0.591E+00
DAV:  48    -0.115558569556E+04    0.14059E-03   -0.10796E-02 17130   0.324E-01    0.592E+00
DAV:  49    -0.115558593276E+04   -0.23720E-03   -0.40079E-04 12885   0.165E-01    0.591E+00
DAV:  50    -0.115558585801E+04    0.74742E-04   -0.83552E-05  8595   0.975E-02    0.592E+00
DAV:  51    -0.115558474331E+04    0.11147E-02   -0.56999E-03 17280   0.356E-01    0.624E+00
DAV:  52    -0.115558366568E+04    0.10776E-02   -0.36317E-02 17250   0.102E+00    0.636E+00
DAV:  53    -0.115558437221E+04   -0.70653E-03   -0.23722E-02 19140   0.114E+00    0.625E+00
DAV:  54    -0.115558022643E+04    0.41458E-02   -0.70815E-03 19725   0.475E-01    0.625E+00
DAV:  55    -0.115557501799E+04    0.52084E-02   -0.22214E-03 17235   0.256E-01    0.603E+00
DAV:  56    -0.115557301675E+04    0.20012E-02   -0.32332E-03 15615   0.229E-01    0.594E+00
DAV:  57    -0.115566507362E+04   -0.92057E-01   -0.48774E-01 18000   0.475E+00    0.698E+00
DAV:  58    -0.115565192425E+04    0.13149E-01   -0.33268E-01 17940   0.569E+00    0.821E+00
DAV:  59    -0.115561476305E+04    0.37161E-01   -0.15375E-01 19170   0.279E+00    0.794E+00
DAV:  60    -0.115562632623E+04   -0.11563E-01   -0.11624E-01 18075   0.290E+00    0.789E+00
DAV:  61    -0.115566713374E+04   -0.40808E-01   -0.65868E-02 19650   0.156E+00    0.863E+00
DAV:  62    -0.115562474303E+04    0.42391E-01   -0.31145E-02 18900   0.150E+00    0.702E+00
DAV:  63    -0.115562713652E+04   -0.23935E-02   -0.98894E-03 19500   0.615E-01    0.671E+00
DAV:  64    -0.115562163646E+04    0.55001E-02   -0.36037E-03 18105   0.436E-01    0.655E+00
DAV:  65    -0.115560100037E+04    0.20636E-01   -0.80874E-03 18480   0.858E-01    0.598E+00
DAV:  66    -0.115558704019E+04    0.13960E-01   -0.10487E-02 19050   0.874E-01    0.534E+00
DAV:  67    -0.115557153506E+04    0.15505E-01   -0.24209E-02 18300   0.203E+00    0.499E+00
DAV:  68    -0.115556023068E+04    0.11304E-01   -0.29636E-02 17940   0.161E+00    0.372E+00
DAV:  69    -0.115556323366E+04   -0.30030E-02   -0.47429E-03 19035   0.830E-01    0.331E+00
DAV:  70    -0.115556331840E+04   -0.84747E-04   -0.42473E-03 19725   0.699E-01    0.303E+00
DAV:  71    -0.115555908211E+04    0.42363E-02   -0.27815E-03 18975   0.285E-01    0.263E+00
DAV:  72    -0.115555999198E+04   -0.90987E-03   -0.10073E-03 13740   0.409E-01    0.248E+00
DAV:  73    -0.115555848590E+04    0.15061E-02   -0.15518E-03 15915   0.357E-01    0.199E+00
DAV:  74    -0.115555662297E+04    0.18629E-02   -0.12816E-03 15180   0.527E-01    0.150E+00
DAV:  75    -0.115555506852E+04    0.15544E-02   -0.23856E-03 16350   0.334E-01    0.105E+00
DAV:  76    -0.115555482377E+04    0.24475E-03   -0.28688E-04  9345   0.222E-01    0.864E-01
DAV:  77    -0.115555413465E+04    0.68912E-03   -0.34223E-03 17100   0.324E-01    0.228E-01
DAV:  78    -0.115555417464E+04   -0.39985E-04   -0.34457E-04 11010   0.132E-01    0.166E-01
DAV:  79    -0.115555417608E+04   -0.14432E-05   -0.67035E-05  6360   0.927E-02
   1 F= -.11555542E+04 E0= -.11555262E+04  d E =-.558762E-01
```

### The Fermi surface

Counting the electrons on the fine mesh at 300 K puts the Fermi level −42 meV from VASP's. The sheets are:

| Band | Share of the zone filled | States per eV and cell | Speed (10⁶ m/s) | Width (eV) |
| --- | --- | --- | --- | --- |
| 182 | 0.973 | 0.738 | 0.41 | 0.60 |
| 183 | 0.706 | 4.23 | 0.36 | 0.57 |
| 184 | 0.322 | 6.10 | 0.34 | 0.82 |

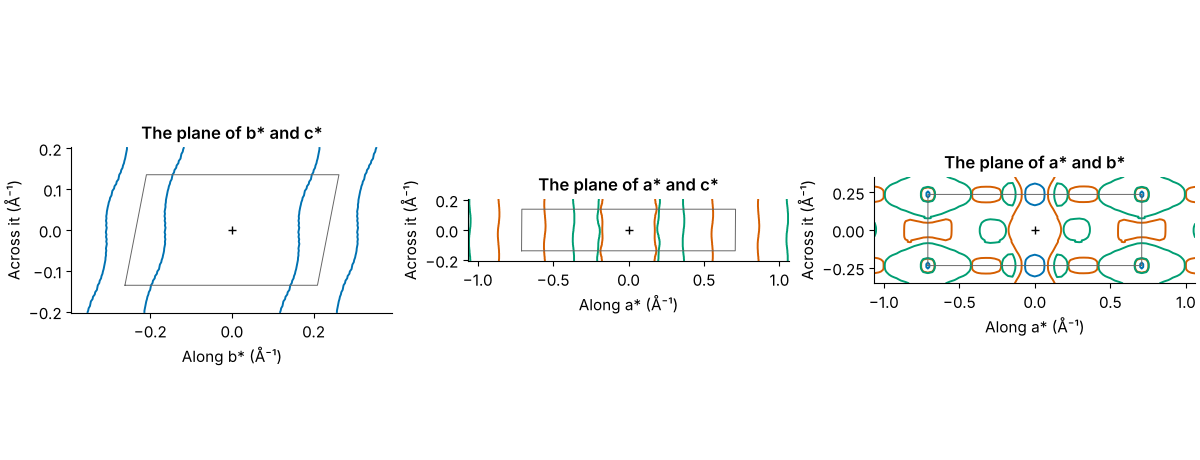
The Fermi surface of SrSn3PbTe9 (F3), cut by three planes through Γ, which the cross marks. The grey outline is one cell of the reciprocal lattice, whose a*, b* and c* lie along the Cartesian directions (1.00, 0.00, 0.01), (0.00, 0.98, 0.19) and (0.00, 0.00, 1.00). Colours tell the bands apart.

### Conduction

With one time τ between collisions, σ/τ = e² ∑ vv (−∂f/∂E) over a unit volume. At 300 K, in 10¹⁹ S/(m s), it is:

```
    7.232     0.027     0.030
    0.027     8.211     0.062
    0.030     0.062     0.651
```

Each principal value gives a plasma energy ħ√(σ/τε₀). With one free path λ instead, σ/λ is the same sum with each term over its speed. In 10¹⁴ S/m² it is:

```
    1.869     0.007     0.009
    0.007     1.907     0.009
    0.009     0.009     0.270
```

3 bands cross the Fermi level, with 0.27 states per eV and atom and a root mean square speed of 0.35×10⁶ m/s. The unscreened plasma energies along the principal axes are 0.56, 1.9 and 2.0 eV. The product of the resistivity and the free path is 74×10⁻¹⁶ Ω m², the inverse of the mean σ/λ, which is for grains side by side.

| T (K) | Fermi level (meV) | States per eV and atom | σ/τ (S/(m s)) | σ/τ on the coarser mesh | S (μV/K) | S on the coarser mesh |
| --- | --- | --- | --- | --- | --- | --- |
| 300 | −42 | 0.266 | 5.36×10¹⁹ | 2.29×10¹⁹ | +13.3 | +14.0 |
| 600 | −33 | 0.261 | 5.05×10¹⁹ | 2.22×10¹⁹ | +31.8 | +20.8 |
| 900 | −19 | 0.248 | 4.77×10¹⁹ | 2.12×10¹⁹ | +41.3 | +20.6 |

### Limits

With the bands that adjoin them, those at the Fermi level span at least 2.3 eV. A large cell folds its bands, so one band's width doesn't show that the electrons are localised. Two bands touch within 0.1 eV of the Fermi level. The Fourier series rounds that crossing, which tends to make the density of states too high and the speeds too low. Spin–orbit coupling, which is strong on Pb, may split bands and reshape the sheets. A mesh twice as coarse, on the same density, changes the mean σ/τ by 57%, and a Fourier series smooths the places where bands cross. Spin–orbit coupling is left out. The time between collisions wasn't calculated, since that needs the coupling to phonons, so no resistivity is predicted. One time for all carriers often gives a metal's Seebeck coefficient the wrong sign.
